# Simulated properties of KY6AgAuBr21, polymorph F2 (part 4 of 5)

The nominal charges in KY6AgAuBr21 are K +1, Y +3, Ag +1, Au +1 and Br -1. A structure search gave the polymorphs and their orderings their names. “The learned potential” is the interatomic potential of that search. PET-MAD and PET-OMat are open learned potentials, and are named wherever they're used. Our DFT code, like VASP, is a plane-wave DFT code. These logs supplement a report on the compound, whose other calculations supply the inputs that aren't derived here.

F2-1, one ordering of polymorph F2, as relaxed in r²SCAN+rVV10 with no U, in fractional coordinates:
P1; a 10.933, b 12.224, c 15.737, α 82.0, β 83.6, γ 75.7
K 0.104 0.067 0.061
K 0.887 0.259 0.259
Y 0.224 0.357 0.136
Y 0.782 0.302 0.529
Y 0.364 0.255 0.892
Y 0.643 0.399 0.767
Y 0.211 0.688 0.475
Y 0.787 0.644 0.849
Y 0.359 0.600 0.231
Y 0.641 0.724 0.091
Y 0.213 0.007 0.801
Y 0.774 0.966 0.179
Y 0.355 0.926 0.562
Y 0.633 0.065 0.426
Ag 0.961 0.874 0.929
Ag 0.093 0.406 0.363
Au 0.998 0.504 0.514
Au 0.992 0.659 0.652
Br 0.820 0.856 0.801
Br 0.982 0.099 0.880
Br 0.031 0.533 0.784
Br 0.205 0.791 0.863
Br 0.749 0.080 0.573
Br 0.881 0.309 0.682
Br 0.342 0.373 0.286
Br 0.456 0.260 0.052
Br 0.642 0.297 0.388
Br 0.544 0.390 0.611
Br 0.268 0.574 0.079
Br 0.125 0.336 0.983
Br 0.394 0.474 0.835
Br 0.614 0.179 0.826
Br 0.807 0.172 0.102
Br 0.993 0.475 0.210
Br 0.001 0.849 0.105
Br 0.186 0.156 0.219
Br 0.758 0.417 0.909
Br 0.879 0.634 0.011
Br 0.330 0.703 0.618
Br 0.450 0.608 0.388
Br 0.667 0.621 0.706
Br 0.547 0.714 0.936
Br 0.243 0.907 0.415
Br 0.119 0.679 0.316
Br 0.389 0.813 0.160
Br 0.608 0.510 0.166
Br 0.786 0.533 0.468
Br 0.960 0.797 0.525
Br 0.014 0.223 0.443
Br 0.223 0.455 0.536
Br 0.731 0.750 0.244
Br 0.873 0.990 0.334
Br 0.355 0.026 0.938
Br 0.456 0.933 0.714
Br 0.657 0.947 0.035
Br 0.541 0.064 0.268
Br 0.248 0.236 0.750
Br 0.118 0.013 0.643
Br 0.386 0.143 0.495
Br 0.603 0.848 0.487
K has 6 Br at 3.10–3.40 Å; Y has 6 Br at 2.71–2.90 Å; Ag has 3 or 4 Br at 2.70–2.81 Å; Au has 2 Br at 2.42–2.44 Å.
By those neighbours, the K polyhedra share edges with one another and form isolated groups; the Y polyhedra share edges with one another and form chains; no two Ag share an anion; no two Au share an anion. All the bonds between cations and anions together form sheets.

F2-2, an ordering of polymorph F2, as relaxed in r²SCAN+rVV10 with no U, in fractional coordinates:
P1; a 10.908, b 12.232, c 15.801, α 82.3, β 83.5, γ 75.8
K 0.934 0.878 0.931
K 0.092 0.086 0.053
Y 0.216 0.350 0.141
Y 0.788 0.307 0.517
Y 0.367 0.259 0.894
Y 0.644 0.393 0.758
Y 0.209 0.683 0.479
Y 0.774 0.637 0.847
Y 0.354 0.597 0.233
Y 0.635 0.726 0.095
Y 0.223 0.018 0.795
Y 0.780 0.967 0.190
Y 0.356 0.928 0.558
Y 0.635 0.070 0.427
Ag 0.936 0.213 0.268
Ag 0.080 0.428 0.358
Au 0.997 0.504 0.518
Au 0.989 0.657 0.655
Br 0.797 0.845 0.778
Br 0.991 0.117 0.870
Br 0.023 0.529 0.786
Br 0.213 0.804 0.854
Br 0.754 0.087 0.570
Br 0.884 0.311 0.672
Br 0.336 0.369 0.288
Br 0.454 0.266 0.054
Br 0.667 0.292 0.371
Br 0.548 0.386 0.602
Br 0.243 0.573 0.088
Br 0.125 0.342 0.982
Br 0.397 0.475 0.831
Br 0.615 0.176 0.825
Br 0.810 0.184 0.135
Br 0.969 0.439 0.210
Br 0.012 0.862 0.123
Br 0.198 0.138 0.215
Br 0.750 0.412 0.905
Br 0.872 0.635 0.008
Br 0.330 0.706 0.618
Br 0.448 0.603 0.389
Br 0.659 0.616 0.703
Br 0.540 0.718 0.940
Br 0.243 0.901 0.414
Br 0.113 0.668 0.321
Br 0.386 0.811 0.165
Br 0.600 0.512 0.162
Br 0.787 0.539 0.465
Br 0.961 0.795 0.530
Br 0.021 0.226 0.430
Br 0.223 0.452 0.541
Br 0.737 0.747 0.244
Br 0.878 0.981 0.345
Br 0.355 0.032 0.938
Br 0.462 0.940 0.706
Br 0.659 0.952 0.045
Br 0.541 0.060 0.272
Br 0.260 0.244 0.747
Br 0.121 0.022 0.638
Br 0.387 0.147 0.493
Br 0.605 0.851 0.484
K has 6 Br at 3.10–3.30 Å; Y has 6 Br at 2.68–2.88 Å; Ag has 4 or 6 Br at 2.72–3.19 Å; Au has 2 Br at 2.42–2.45 Å.
By those neighbours, the K polyhedra share edges with one another and form isolated groups; the Y polyhedra share edges with one another and form chains; the Ag polyhedra share edges with one another and form isolated groups; no two Au share an anion. All the bonds between cations and anions together form sheets.

A calculation below may use another cell or other axes, or relax the structure again.

## Thermal expansion and heat capacity of polymorph F2

The phonons here are calculated in the learned interatomic potential that was used for the structure search.

A harmonic crystal doesn't expand. A real one does because its frequencies change with strain, so that straining it can lower the phonons' free energy at the cost of some elastic energy. Two routes are taken. The first expands to first order about the static structure, which gives every direction. The second finds the least of the free energy over several volumes, which also gives the bulk modulus against temperature, but it keeps the static shape of the cell at each volume. Neither includes the change of frequency that the phonons' own amplitudes bring.

Polymorph F2 is an ensemble of orderings. The values are for ordering F2-1 (P1, 60 atoms) and ordering F2-2 (P1, 60 atoms), which stand for 68% and 32% of its weight at 300 K, each for itself and for any uncalculated orderings that are assigned to it. Its values are their averages with those weights, scaled to add up to one, at every temperature, and a spread is their weighted standard deviation. Each is a periodic ordering, so disorder within a crystal isn't included.

### Ordering F2-1

The ordering (P1, 60 atoms) was taken from DFT and relaxed again in the learned potential, since phonons need a structure at rest in the forces that are used. Its volume went from 33.523 to 33.379 Å³ per atom, a change of −0.4%, and the furthest that an atom moved within the cell was 0.126 Å. The conventional cell is then a = 10.928, b = 12.209 and c = 15.725 Å, with α = 82.1°, β = 83.9° and γ = 75.1°.

The force constants come from moving each of the 60 atoms of the primitive cell by ±0.02 Å along three axes, in a supercell of 1200 atoms whose shortest repeat is 36.7 Å. On a mesh of 8×6×6 wave vectors, which avoids Γ, the frequencies reach 7.68 THz and average 3.35 THz. As interpolated, the lowest is imaginary, at 0.05i THz, and the 0.02% of the modes that are imaginary or under 0.1 THz are left out of every sum.

The softest interpolated modes were calculated again in supercells that hold their wave vectors, which are given in the conventional cell's reciprocal axes.

| q | Atoms in the supercell | Lowest mode as interpolated (THz) | Calculated directly (THz) |
| --- | --- | --- | --- |
| (−1/11, 1/11, −1/11) | 660 | 0.07i | 0.11 |

The mesh's modes are spread as follows, per atom of the crystal. Each mode is divided among the elements by their shares of its kinetic energy.

| Frequency (THz) | All | K | Br | Y | Ag | Au |
| --- | --- | --- | --- | --- | --- | --- |
| 0.00 to 0.26 | 0.0047 | 0.0001 | 0.0031 | 0.0010 | 0.0002 | 0.0004 |
| 0.26 to 0.51 | 0.0495 | 0.0012 | 0.0301 | 0.0078 | 0.0051 | 0.0053 |
| 0.51 to 0.77 | 0.1411 | 0.0053 | 0.0865 | 0.0170 | 0.0138 | 0.0185 |
| 0.77 to 1.02 | 0.1581 | 0.0049 | 0.0999 | 0.0218 | 0.0176 | 0.0140 |
| 1.02 to 1.28 | 0.1545 | 0.0023 | 0.1058 | 0.0247 | 0.0122 | 0.0095 |
| 1.28 to 1.54 | 0.2340 | 0.0026 | 0.1729 | 0.0350 | 0.0073 | 0.0162 |
| 1.54 to 1.79 | 0.1956 | 0.0024 | 0.1562 | 0.0232 | 0.0049 | 0.0088 |
| 1.79 to 2.05 | 0.1389 | 0.0024 | 0.1168 | 0.0136 | 0.0027 | 0.0034 |
| 2.05 to 2.30 | 0.1374 | 0.0028 | 0.1149 | 0.0159 | 0.0018 | 0.0021 |
| 2.30 to 2.56 | 0.0869 | 0.0016 | 0.0700 | 0.0139 | 0.0008 | 0.0006 |
| 2.56 to 2.82 | 0.1080 | 0.0017 | 0.0779 | 0.0172 | 0.0062 | 0.0050 |
| 2.82 to 3.07 | 0.1431 | 0.0024 | 0.1063 | 0.0259 | 0.0070 | 0.0014 |
| 3.07 to 3.33 | 0.0147 | 0.0001 | 0.0109 | 0.0030 | 0.0006 | 0.0001 |
| 3.33 to 3.58 | 0.0333 | 0.0145 | 0.0176 | 0.0004 | 0.0008 | 0.0000 |
| 3.58 to 3.84 | 0.1062 | 0.0013 | 0.0944 | 0.0021 | 0.0083 | 0.0000 |
| 3.84 to 4.10 | 0.2122 | 0.0009 | 0.2030 | 0.0046 | 0.0034 | 0.0003 |
| 4.10 to 4.35 | 0.1316 | 0.0013 | 0.1252 | 0.0026 | 0.0024 | 0.0002 |
| 4.35 to 4.61 | 0.0333 | 0.0112 | 0.0182 | 0.0009 | 0.0029 | 0.0001 |
| 4.61 to 4.86 | 0.1993 | 0.0249 | 0.1660 | 0.0079 | 0.0005 | 0.0001 |
| 4.86 to 5.12 | 0.1007 | 0.0118 | 0.0648 | 0.0237 | 0.0003 | 0.0000 |
| 5.12 to 5.38 | 0.0185 | 0.0002 | 0.0089 | 0.0093 | 0.0000 | 0.0001 |
| 5.38 to 5.63 | 0.0873 | 0.0010 | 0.0398 | 0.0462 | 0.0002 | 0.0002 |
| 5.63 to 5.89 | 0.0802 | 0.0012 | 0.0352 | 0.0435 | 0.0003 | 0.0000 |
| 5.89 to 6.14 | 0.0603 | 0.0004 | 0.0375 | 0.0222 | 0.0001 | 0.0001 |
| 6.14 to 6.40 | 0.0851 | 0.0005 | 0.0357 | 0.0486 | 0.0001 | 0.0001 |
| 6.40 to 6.66 | 0.0899 | 0.0004 | 0.0308 | 0.0585 | 0.0001 | 0.0001 |
| 6.66 to 6.91 | 0.0840 | 0.0003 | 0.0268 | 0.0567 | 0.0001 | 0.0001 |
| 6.91 to 7.17 | 0.0517 | 0.0002 | 0.0170 | 0.0340 | 0.0000 | 0.0005 |
| 7.17 to 7.42 | 0.0279 | 0.0001 | 0.0105 | 0.0152 | 0.0000 | 0.0020 |
| 7.42 to 7.68 | 0.0317 | 0.0000 | 0.0173 | 0.0038 | 0.0000 | 0.0107 |

#### Heat capacity and entropy

With x = hν/kT, a mode adds k·x²eˣ/(eˣ − 1)² to the heat capacity, k[x/(eˣ − 1) − ln(1 − e⁻ˣ)] to the entropy, and hν/2 + kT ln(1 − e⁻ˣ) to the free energy. These are averaged over the mesh, and given per atom. The mean square frequency is 15.15 THz², which corresponds to a Debye temperature of (h/k)·√(5⟨ν²⟩/3) = 241 K.

| T (K) | Free energy (meV) | Energy (meV) | Entropy (k) | Cv (k) | Cv (J/(g K)) |
| --- | --- | --- | --- | --- | --- |
| 0 | 20.75 | 20.75 | 0.0000 | 0.0000 | 0.0000 |
| 30 | 20.16 | 21.81 | 0.6384 | 0.9566 | 0.0934 |
| 40 | 19.47 | 22.77 | 0.9572 | 1.2675 | 0.1237 |
| 50 | 18.51 | 23.98 | 1.2698 | 1.5371 | 0.1500 |
| 75 | 14.97 | 27.88 | 1.9962 | 2.0419 | 0.1993 |
| 100 | 9.97 | 32.64 | 2.6299 | 2.3527 | 0.2297 |
| 125 | 3.71 | 37.93 | 3.1770 | 2.5431 | 0.2482 |
| 150 | −3.66 | 43.55 | 3.6522 | 2.6639 | 0.2600 |
| 200 | −21.16 | 55.35 | 4.4394 | 2.7990 | 0.2732 |
| 250 | −41.70 | 67.57 | 5.0721 | 2.8674 | 0.2799 |
| 300 | −64.72 | 80.02 | 5.5986 | 2.9062 | 0.2837 |
| 350 | −89.83 | 92.60 | 6.0486 | 2.9303 | 0.2860 |
| 400 | −116.76 | 105.26 | 6.4410 | 2.9462 | 0.2876 |
| 450 | −145.27 | 117.98 | 6.7886 | 2.9572 | 0.2887 |
| 500 | −175.21 | 130.74 | 7.1007 | 2.9651 | 0.2894 |
| 600 | −238.80 | 156.34 | 7.6423 | 2.9755 | 0.2904 |
| 700 | −306.68 | 182.01 | 8.1015 | 2.9819 | 0.2911 |
| 800 | −378.25 | 207.72 | 8.4999 | 2.9860 | 0.2915 |
| 900 | −453.04 | 233.47 | 8.8518 | 2.9888 | 0.2917 |
| 1000 | −530.70 | 259.23 | 9.1668 | 2.9908 | 0.2919 |

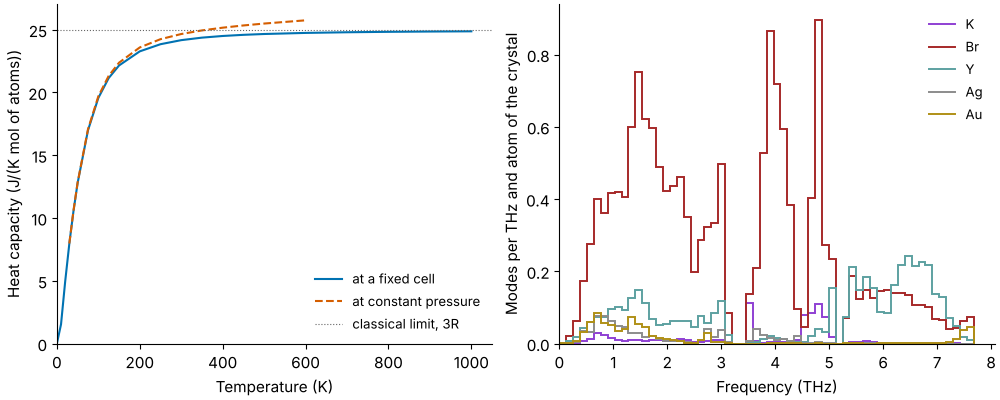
The lattice's heat capacity in ordering F2-1 (left), and the density of the phonons from which it comes, divided among the elements by their shares of each mode's kinetic energy (right). The curve at constant pressure ends before the strain from warming passes 1.7% in the mean or 3% in one direction.

#### Stiffness

The cell was strained by ±0.6% in each of the six Voigt directions, with shears as engineering strains, and its atoms were relaxed each time. x, y and z are the Cartesian axes in which the conventional cell's unit vectors are a = (1.000, 0.001, 0.000), b = (0.256, 0.967, 0.000), c = (0.106, 0.114, 0.988). Stresses are in GPa, and positive in tension.

| Strain | xx | yy | zz | yz | xz | xy | Energy (meV/atom) | Largest shift (Å) |
| --- | --- | --- | --- | --- | --- | --- | --- | --- |
| +xx | 0.096 | 0.052 | 0.050 | 0.002 | −0.004 | 0.018 | 0.064 | 0.030 |
| −xx | −0.103 | −0.053 | −0.053 | −0.001 | 0.002 | −0.018 | 0.067 | 0.030 |
| +yy | 0.051 | 0.105 | 0.054 | 0.019 | 0.007 | 0.008 | 0.070 | 0.022 |
| −yy | −0.054 | −0.113 | −0.056 | −0.019 | −0.007 | −0.005 | 0.073 | 0.021 |
| +zz | 0.050 | 0.053 | 0.125 | 0.020 | −0.011 | 0.007 | 0.079 | 0.032 |
| −zz | −0.053 | −0.057 | −0.132 | −0.020 | 0.011 | −0.007 | 0.085 | 0.030 |
| +yz | 0.001 | 0.019 | 0.019 | 0.041 | 0.000 | 0.009 | 0.029 | 0.013 |
| −yz | −0.002 | −0.019 | −0.021 | −0.040 | 0.000 | −0.010 | 0.028 | 0.014 |
| +xz | −0.003 | 0.007 | −0.012 | 0.000 | 0.033 | −0.002 | 0.024 | 0.014 |
| −xz | 0.003 | −0.007 | 0.011 | 0.000 | −0.033 | 0.002 | 0.024 | 0.014 |
| +xy | 0.018 | 0.006 | 0.006 | 0.010 | −0.003 | 0.040 | 0.028 | 0.016 |
| −xy | −0.018 | −0.007 | −0.007 | −0.010 | 0.002 | −0.040 | 0.028 | 0.016 |

Each column of the stiffness is the difference between two such stresses over 0.012. So C₁₁ = (0.096 − (−0.103))/0.012 = 16.5 GPa. Making the matrix symmetric and giving it the relaxed structure's symmetry changes no entry by more than 0.1 GPa.

| C (GPa) | xx | yy | zz | yz | xz | xy |
| --- | --- | --- | --- | --- | --- | --- |
| xx | 16.5 | 8.8 | 8.6 | 0.3 | −0.5 | 3.0 |
| yy | 8.8 | 18.2 | 9.2 | 3.2 | 1.1 | 1.1 |
| zz | 8.6 | 9.2 | 21.4 | 3.3 | −1.9 | 1.1 |
| yz | 0.3 | 3.2 | 3.3 | 6.7 | 0.0 | 1.6 |
| xz | −0.5 | 1.1 | −1.9 | 0.0 | 5.5 | −0.4 |
| xy | 3.0 | 1.1 | 1.1 | 1.6 | −0.4 | 6.6 |

Its least eigenvalue is 3.6 GPa, so it resists every strain. Its inverse is the compliance S, and one over the sum of S's upper left nine entries is the static bulk modulus under even pressure, 11.1 GPa.

#### Grüneisen parameters

The force constants were calculated again in each of the twelve strained cells. A mode with eigenvector e and angular frequency ω then has γᵢ = −⟨e|∂D/∂εᵢ|e⟩/(2ω²) = −∂ln ω/∂εᵢ, where D is the dynamical matrix, and its volume parameter is the mean of γ along x, y and z. The optical modes at Γ are these. Modes within 0.005 THz share their mean. No separate long-range electric term is added to the phonons, so the splitting of longitudinal from transverse optical modes is missing at Γ and rough near it.

| Mode | THz | Mostly | γ xx | γ yy | γ zz | γ volume |
| --- | --- | --- | --- | --- | --- | --- |
| 4 | 0.47 | Br 53% | 1.78 | 1.65 | 5.05 | 2.83 |
| 5 | 0.55 | Br 66% | 0.75 | 1.86 | 4.51 | 2.37 |
| 6 | 0.58 | Br 63% | 1.05 | 1.88 | 3.04 | 1.99 |
| 7 | 0.60 | Br 62% | 0.81 | 1.70 | 3.20 | 1.90 |
| 8 | 0.65 | Br 68% | 2.71 | 2.74 | 1.51 | 2.32 |
| 9 | 0.68 | Br 48% | 0.65 | 0.61 | 2.98 | 1.41 |
| 10 | 0.72 | Br 58% | 2.57 | 1.74 | 3.33 | 2.55 |
| 11 | 0.75 | Br 62% | 1.09 | 1.09 | 2.59 | 1.59 |
| 12 | 0.75 | Br 63% | 1.09 | 1.09 | 2.59 | 1.59 |
| 13 | 0.78 | Br 64% | 1.20 | 2.01 | 1.85 | 1.69 |
| 14 | 0.81 | Br 70% | 1.34 | 3.14 | 0.78 | 1.75 |
| 15 | 0.83 | Br 61% | 1.72 | 1.28 | 2.38 | 1.79 |
| 16 | 0.86 | Br 61% | 1.72 | 1.86 | 2.08 | 1.88 |
| 17 | 0.90 | Br 55% | 1.25 | 2.33 | 2.23 | 1.94 |
| 18 | 0.91 | Br 59% | 1.20 | 1.53 | 1.61 | 1.44 |
| 19 | 0.95 | Br 64% | 2.01 | 1.99 | 0.72 | 1.57 |
| 20 | 1.01 | Br 70% | 0.97 | 1.30 | 1.67 | 1.31 |
| 21 | 1.07 | Br 75% | 1.05 | 2.42 | 1.30 | 1.59 |
| 22 | 1.09 | Br 62% | 1.17 | 2.03 | 1.37 | 1.52 |
| 23 | 1.10 | Br 66% | 1.17 | 2.03 | 1.37 | 1.52 |
| 24 | 1.13 | Br 72% | 1.01 | 1.65 | 1.08 | 1.25 |
| 25 | 1.16 | Br 74% | 1.34 | 1.26 | 1.08 | 1.23 |
| 26 | 1.17 | Br 74% | 1.10 | 1.81 | 0.72 | 1.21 |
| 27 | 1.20 | Br 62% | 1.04 | 1.04 | 1.40 | 1.16 |
| 28 | 1.21 | Br 72% | 1.42 | 1.96 | 1.79 | 1.72 |
| 29 | 1.24 | Br 64% | 0.51 | 0.61 | 1.34 | 0.82 |
| 30 | 1.26 | Br 70% | 0.94 | 0.58 | 0.55 | 0.69 |
| 31 | 1.28 | Br 47% | 0.74 | 0.45 | 0.72 | 0.64 |
| 32 | 1.33 | Br 71% | 0.83 | 0.73 | 0.40 | 0.65 |
| 33 | 1.34 | Br 47% | 0.80 | 0.31 | 1.19 | 0.77 |
| 34 | 1.36 | Br 78% | 1.01 | 0.75 | 1.24 | 1.00 |
| 35 | 1.37 | Br 74% | 0.88 | 0.95 | 1.00 | 0.94 |
| 36 | 1.39 | Br 67% | 0.58 | 0.52 | 1.12 | 0.74 |
| 37 | 1.42 | Br 85% | 1.23 | 0.82 | 1.12 | 1.06 |
| 38 | 1.43 | Br 86% | 1.41 | 1.09 | 1.59 | 1.36 |
| 39 | 1.44 | Br 76% | 0.88 | 0.48 | 1.10 | 0.82 |
| 40 | 1.44 | Br 66% | 0.88 | 0.48 | 1.10 | 0.82 |
| 41 | 1.48 | Br 78% | 0.82 | 1.05 | 1.19 | 1.02 |
| 42 | 1.49 | Br 77% | 0.85 | 0.75 | 1.36 | 0.99 |
| 43 | 1.52 | Br 74% | 0.89 | 0.61 | 1.09 | 0.86 |
| 44 | 1.52 | Br 84% | 0.89 | 0.61 | 1.09 | 0.86 |
| 45 | 1.54 | Br 74% | 0.85 | 0.94 | 0.57 | 0.78 |
| 46 | 1.55 | Br 67% | 0.81 | 0.83 | 0.87 | 0.84 |
| 47 | 1.56 | Br 68% | 0.73 | 0.53 | 1.24 | 0.83 |
| 48 | 1.62 | Br 85% | 0.80 | 1.06 | 0.98 | 0.95 |
| 49 | 1.63 | Br 84% | 0.82 | 0.93 | 1.26 | 1.00 |
| 50 | 1.64 | Br 79% | 0.84 | 0.93 | 0.81 | 0.86 |
| 51 | 1.65 | Br 84% | 0.63 | 1.14 | 0.89 | 0.89 |
| 52 | 1.65 | Br 76% | 0.59 | 0.68 | 0.94 | 0.73 |
| 53 | 1.68 | Br 74% | 0.91 | 0.89 | 1.21 | 1.00 |
| 54 | 1.69 | Br 86% | 1.25 | 1.15 | 1.26 | 1.22 |
| 55 | 1.71 | Br 84% | 0.80 | 0.81 | 1.37 | 0.99 |
| 56 | 1.74 | Br 90% | 1.33 | 1.38 | 1.11 | 1.27 |
| 57 | 1.77 | Br 84% | 0.70 | 0.94 | 0.95 | 0.86 |
| 58 | 1.78 | Br 81% | 0.93 | 0.79 | 1.06 | 0.93 |
| 59 | 1.79 | Br 85% | 0.60 | 0.71 | 0.69 | 0.67 |
| 60 | 1.84 | Br 92% | 1.00 | 1.29 | 1.34 | 1.21 |
| 61 | 1.92 | Br 83% | 0.88 | 0.69 | 0.69 | 0.75 |
| 62 | 1.94 | Br 89% | 1.66 | 1.48 | 0.81 | 1.32 |
| 63 | 1.98 | Br 82% | 0.99 | 0.88 | 0.52 | 0.80 |
| 64 | 2.02 | Br 83% | 0.89 | 0.73 | 0.56 | 0.72 |
| 65 | 2.05 | Br 79% | 0.77 | 0.69 | 0.23 | 0.56 |
| 66 | 2.10 | Br 82% | 0.42 | 0.78 | 0.63 | 0.61 |
| 67 | 2.13 | Br 87% | 0.89 | 0.88 | 0.57 | 0.78 |
| 68 | 2.15 | Br 85% | 0.82 | 0.70 | 0.30 | 0.60 |
| 69 | 2.17 | Br 79% | 0.64 | 1.02 | 0.48 | 0.71 |
| 70 | 2.20 | Br 84% | 0.57 | 0.92 | 0.89 | 0.79 |
| 71 | 2.22 | Br 83% | 0.65 | 0.88 | 0.87 | 0.80 |
| 72 | 2.23 | Br 83% | 0.50 | 0.29 | 0.50 | 0.43 |
| 73 | 2.29 | Br 88% | 0.76 | 1.05 | 0.99 | 0.94 |
| 74 | 2.33 | Br 86% | 0.40 | 0.82 | 0.78 | 0.67 |
| 75 | 2.36 | Br 84% | 0.61 | 1.04 | 0.42 | 0.69 |
| 76 | 2.42 | Br 76% | 0.40 | 0.91 | 0.57 | 0.63 |
| 77 | 2.45 | Br 81% | 0.53 | 0.90 | 0.62 | 0.69 |
| 78 | 2.55 | Br 73% | 0.49 | 0.49 | 0.58 | 0.52 |
| 79 | 2.58 | Br 76% | 0.51 | 0.56 | 0.65 | 0.57 |
| 80 | 2.62 | Br 78% | 0.55 | 0.44 | 0.57 | 0.52 |
| 81 | 2.66 | Br 70% | 0.65 | 0.72 | 0.76 | 0.71 |
| 82 | 2.71 | Br 79% | 0.78 | 0.37 | 0.60 | 0.59 |
| 83 | 2.75 | Br 51% | 0.39 | 0.36 | 1.00 | 0.58 |
| 84 | 2.78 | Br 78% | 0.99 | 0.56 | 0.70 | 0.75 |
| 85 | 2.82 | Br 73% | 0.58 | 0.61 | 0.90 | 0.70 |
| 86 | 2.86 | Br 69% | 0.47 | 0.43 | 0.67 | 0.52 |
| 87 | 2.88 | Br 82% | 0.68 | 0.52 | 0.50 | 0.57 |
| 88 | 2.93 | Br 74% | 0.32 | 0.61 | 0.30 | 0.41 |
| 89 | 2.97 | Br 72% | 0.98 | 0.68 | 0.82 | 0.83 |
| 90 | 3.00 | Br 74% | 0.51 | 0.59 | 0.39 | 0.50 |
| 91 | 3.03 | Br 77% | 0.37 | 0.35 | 0.34 | 0.35 |
| 92 | 3.03 | Br 76% | 0.81 | 0.57 | 0.90 | 0.76 |
| 93 | 3.06 | Br 73% | 0.66 | 0.42 | 0.71 | 0.60 |
| 94 | 3.08 | Br 74% | 0.66 | 0.38 | 0.59 | 0.54 |
| 95 | 3.48 | Br 53% | 2.05 | 1.27 | 0.76 | 1.36 |
| 96 | 3.53 | Br 52% | 1.62 | 1.10 | 0.65 | 1.13 |
| 97 | 3.67 | Br 72% | −0.02 | 0.63 | 0.34 | 0.31 |
| 98 | 3.69 | Br 87% | −0.13 | 0.43 | 0.44 | 0.25 |
| 99 | 3.75 | Br 90% | 0.54 | 0.38 | 0.60 | 0.51 |
| 100 | 3.77 | Br 89% | 0.29 | 0.32 | 0.53 | 0.38 |
| 101 | 3.81 | Br 96% | 0.34 | 0.41 | 0.45 | 0.40 |
| 102 | 3.81 | Br 95% | 0.34 | 0.41 | 0.45 | 0.40 |
| 103 | 3.85 | Br 96% | 0.27 | 0.43 | 0.47 | 0.39 |
| 104 | 3.85 | Br 95% | 0.27 | 0.43 | 0.47 | 0.39 |
| 105 | 3.87 | Br 95% | 0.22 | 0.40 | 0.22 | 0.28 |
| 106 | 3.89 | Br 95% | 0.22 | 0.42 | 0.35 | 0.33 |
| 107 | 3.91 | Br 96% | 0.41 | 0.42 | 0.51 | 0.44 |
| 108 | 3.94 | Br 96% | 0.41 | 0.50 | 0.42 | 0.44 |
| 109 | 3.94 | Br 95% | 0.41 | 0.50 | 0.42 | 0.44 |
| 110 | 3.95 | Br 98% | 0.41 | 0.51 | 0.57 | 0.49 |
| 111 | 3.99 | Br 93% | 0.62 | 0.66 | 0.56 | 0.61 |
| 112 | 4.00 | Br 96% | 0.38 | 0.53 | 0.56 | 0.49 |
| 113 | 4.03 | Br 96% | 0.31 | 0.53 | 0.53 | 0.45 |
| 114 | 4.06 | Br 96% | 0.38 | 0.48 | 0.49 | 0.45 |
| 115 | 4.08 | Br 94% | 0.44 | 0.49 | 0.58 | 0.50 |
| 116 | 4.12 | Br 95% | 0.51 | 0.61 | 0.70 | 0.61 |
| 117 | 4.13 | Br 94% | 0.53 | 0.57 | 0.68 | 0.59 |
| 118 | 4.15 | Br 95% | 0.44 | 0.56 | 0.59 | 0.53 |
| 119 | 4.17 | Br 95% | 0.50 | 0.59 | 0.64 | 0.58 |
| 120 | 4.21 | Br 95% | 0.39 | 0.40 | 0.62 | 0.47 |
| 121 | 4.25 | Br 96% | 0.47 | 0.55 | 0.66 | 0.56 |
| 122 | 4.26 | Br 97% | 0.47 | 0.55 | 0.55 | 0.52 |
| 123 | 4.31 | Br 98% | 0.59 | 0.52 | 0.68 | 0.60 |
| 124 | 4.41 | Br 72% | 0.83 | 0.52 | 0.52 | 0.63 |
| 125 | 4.51 | K 62% | 1.60 | 1.04 | 0.84 | 1.16 |
| 126 | 4.64 | Br 64% | 1.07 | 0.69 | 0.72 | 0.83 |
| 127 | 4.67 | Br 75% | 0.77 | 0.65 | 0.64 | 0.69 |
| 128 | 4.71 | Br 84% | 0.55 | 0.48 | 0.53 | 0.52 |
| 129 | 4.73 | Br 91% | 0.39 | 0.41 | 0.38 | 0.39 |
| 130 | 4.75 | Br 86% | 0.44 | 0.50 | 0.53 | 0.49 |
| 131 | 4.76 | Br 86% | 0.47 | 0.51 | 0.53 | 0.50 |
| 132 | 4.78 | Br 92% | 0.35 | 0.45 | 0.42 | 0.41 |
| 133 | 4.79 | Br 93% | 0.48 | 0.46 | 0.48 | 0.47 |
| 134 | 4.81 | Br 89% | 0.50 | 0.43 | 0.53 | 0.48 |
| 135 | 4.83 | Br 80% | 0.64 | 0.61 | 0.61 | 0.62 |
| 136 | 4.84 | Br 90% | 0.35 | 0.43 | 0.43 | 0.40 |
| 137 | 4.85 | Br 66% | 0.90 | 0.73 | 0.72 | 0.78 |
| 138 | 4.89 | Br 93% | 0.46 | 0.37 | 0.57 | 0.47 |
| 139 | 4.92 | Br 59% | 0.74 | 0.76 | 0.81 | 0.77 |
| 140 | 4.99 | Br 66% | 0.56 | 0.61 | 0.68 | 0.62 |
| 141 | 5.02 | Br 61% | 0.48 | 0.50 | 0.63 | 0.54 |
| 142 | 5.05 | Br 52% | 0.41 | 0.55 | 0.58 | 0.51 |
| 143 | 5.10 | Br 58% | 0.53 | 0.47 | 0.44 | 0.48 |
| 144 | 5.29 | Y 51% | 0.21 | 0.60 | 0.27 | 0.36 |
| 145 | 5.37 | Y 52% | 0.24 | 0.40 | 0.35 | 0.33 |
| 146 | 5.42 | Y 53% | 0.34 | 0.38 | 0.39 | 0.37 |
| 147 | 5.44 | Y 53% | 0.33 | 0.34 | 0.51 | 0.39 |
| 148 | 5.49 | Y 52% | 0.31 | 0.43 | 0.39 | 0.38 |
| 149 | 5.56 | Y 55% | 0.28 | 0.43 | 0.57 | 0.43 |
| 150 | 5.62 | Y 56% | 0.43 | 0.47 | 0.35 | 0.42 |
| 151 | 5.64 | Y 53% | 0.32 | 0.42 | 0.59 | 0.44 |
| 152 | 5.67 | Y 53% | 0.28 | 0.37 | 0.40 | 0.35 |
| 153 | 5.79 | Y 54% | 0.33 | 0.51 | 0.64 | 0.49 |
| 154 | 5.83 | Y 53% | 0.41 | 0.37 | 0.62 | 0.47 |
| 155 | 5.84 | Y 52% | 0.36 | 0.32 | 0.40 | 0.36 |
| 156 | 5.97 | Br 59% | 0.36 | 0.26 | 0.32 | 0.31 |
| 157 | 6.00 | Br 67% | 0.45 | 0.26 | 0.25 | 0.32 |
| 158 | 6.13 | Br 81% | 0.32 | 0.25 | 0.37 | 0.31 |
| 159 | 6.15 | Y 56% | 0.29 | 0.31 | 0.30 | 0.30 |
| 160 | 6.26 | Y 53% | 0.35 | 0.33 | 0.45 | 0.38 |
| 161 | 6.30 | Y 59% | 0.38 | 0.39 | 0.39 | 0.39 |
| 162 | 6.36 | Y 63% | 0.34 | 0.34 | 0.48 | 0.39 |
| 163 | 6.41 | Y 66% | 0.27 | 0.32 | 0.30 | 0.30 |
| 164 | 6.47 | Y 64% | 0.31 | 0.30 | 0.39 | 0.33 |
| 165 | 6.50 | Y 60% | 0.32 | 0.30 | 0.38 | 0.33 |
| 166 | 6.51 | Y 66% | 0.21 | 0.25 | 0.46 | 0.31 |
| 167 | 6.54 | Y 66% | 0.33 | 0.34 | 0.30 | 0.32 |
| 168 | 6.60 | Y 65% | 0.17 | 0.34 | 0.40 | 0.30 |
| 169 | 6.63 | Y 67% | 0.27 | 0.43 | 0.32 | 0.34 |
| 170 | 6.64 | Y 68% | 0.38 | 0.29 | 0.42 | 0.36 |
| 171 | 6.70 | Y 65% | 0.19 | 0.25 | 0.46 | 0.30 |
| 172 | 6.80 | Y 67% | 0.28 | 0.31 | 0.50 | 0.36 |
| 173 | 6.87 | Y 67% | 0.25 | 0.25 | 0.36 | 0.29 |
| 174 | 6.88 | Y 68% | 0.28 | 0.28 | 0.48 | 0.35 |
| 175 | 6.92 | Y 69% | 0.31 | 0.38 | 0.56 | 0.42 |
| 176 | 6.99 | Y 66% | 0.28 | 0.33 | 0.36 | 0.32 |
| 177 | 7.06 | Y 67% | 0.40 | 0.37 | 0.44 | 0.40 |
| 178 | 7.17 | Y 68% | 0.30 | 0.39 | 0.33 | 0.34 |
| 179 | 7.41 | Br 57% | 0.53 | 0.04 | −0.04 | 0.18 |
| 180 | 7.61 | Br 58% | 0.34 | 0.25 | 0.66 | 0.42 |

Over the whole mesh, with the branches numbered by frequency at each wave vector:

| Branch | Range (THz) | Mean γ | Its standard deviation | Heat capacity at 300 K (k) | Mostly |
| --- | --- | --- | --- | --- | --- |
| 1 | 0.05i to 0.47 | 2.95 | 1.72 | 0.972 | Br 64% |
| 2 | 0.11 to 0.50 | 2.32 | 0.83 | 1.000 | Br 61% |
| 3 | 0.21 to 0.54 | 2.54 | 0.58 | 1.000 | Br 60% |
| 4 | 0.43 to 0.58 | 2.68 | 0.49 | 0.999 | Br 61% |
| 5 | 0.50 to 0.62 | 2.47 | 0.51 | 0.999 | Br 62% |
| 6 | 0.54 to 0.66 | 2.37 | 0.51 | 0.999 | Br 63% |
| 7 | 0.59 to 0.68 | 2.23 | 0.43 | 0.999 | Br 63% |
| 8 | 0.62 to 0.71 | 2.10 | 0.38 | 0.999 | Br 63% |
| 9 | 0.65 to 0.73 | 2.10 | 0.35 | 0.999 | Br 60% |
| 10 | 0.68 to 0.76 | 2.01 | 0.35 | 0.999 | Br 59% |
| 11 | 0.70 to 0.78 | 1.84 | 0.36 | 0.999 | Br 59% |
| 12 | 0.73 to 0.80 | 1.71 | 0.34 | 0.999 | Br 59% |
| 13 | 0.75 to 0.83 | 1.71 | 0.31 | 0.999 | Br 60% |
| 14 | 0.77 to 0.86 | 1.73 | 0.36 | 0.999 | Br 61% |
| 15 | 0.80 to 0.88 | 1.80 | 0.26 | 0.998 | Br 62% |
| 16 | 0.83 to 0.90 | 1.72 | 0.30 | 0.998 | Br 62% |
| 17 | 0.88 to 0.93 | 1.74 | 0.27 | 0.998 | Br 63% |
| 18 | 0.90 to 0.96 | 1.72 | 0.30 | 0.998 | Br 64% |
| 19 | 0.93 to 1.01 | 1.61 | 0.27 | 0.998 | Br 64% |
| 20 | 0.94 to 1.02 | 1.54 | 0.25 | 0.998 | Br 66% |
| 21 | 0.97 to 1.06 | 1.51 | 0.21 | 0.998 | Br 66% |
| 22 | 0.99 to 1.08 | 1.53 | 0.21 | 0.998 | Br 68% |
| 23 | 1.02 to 1.11 | 1.51 | 0.21 | 0.998 | Br 68% |
| 24 | 1.04 to 1.14 | 1.42 | 0.20 | 0.998 | Br 69% |
| 25 | 1.07 to 1.15 | 1.35 | 0.20 | 0.997 | Br 68% |
| 26 | 1.09 to 1.18 | 1.35 | 0.19 | 0.997 | Br 69% |
| 27 | 1.12 to 1.21 | 1.23 | 0.19 | 0.997 | Br 68% |
| 28 | 1.17 to 1.22 | 1.13 | 0.18 | 0.997 | Br 69% |
| 29 | 1.18 to 1.27 | 1.05 | 0.18 | 0.997 | Br 69% |
| 30 | 1.22 to 1.28 | 0.89 | 0.12 | 0.997 | Br 67% |
| 31 | 1.25 to 1.32 | 0.90 | 0.12 | 0.997 | Br 68% |
| 32 | 1.28 to 1.34 | 0.91 | 0.13 | 0.996 | Br 69% |
| 33 | 1.30 to 1.35 | 0.89 | 0.14 | 0.996 | Br 70% |
| 34 | 1.31 to 1.37 | 0.91 | 0.12 | 0.996 | Br 73% |
| 35 | 1.34 to 1.39 | 0.91 | 0.13 | 0.996 | Br 73% |
| 36 | 1.35 to 1.40 | 0.88 | 0.13 | 0.996 | Br 73% |
| 37 | 1.39 to 1.42 | 0.93 | 0.12 | 0.996 | Br 75% |
| 38 | 1.40 to 1.43 | 0.92 | 0.14 | 0.996 | Br 78% |
| 39 | 1.42 to 1.45 | 0.90 | 0.11 | 0.996 | Br 76% |
| 40 | 1.43 to 1.47 | 0.88 | 0.12 | 0.996 | Br 76% |
| 41 | 1.45 to 1.48 | 0.88 | 0.09 | 0.995 | Br 76% |
| 42 | 1.47 to 1.50 | 0.88 | 0.11 | 0.995 | Br 75% |
| 43 | 1.48 to 1.52 | 0.86 | 0.12 | 0.995 | Br 75% |
| 44 | 1.50 to 1.53 | 0.83 | 0.11 | 0.995 | Br 75% |
| 45 | 1.52 to 1.56 | 0.78 | 0.12 | 0.995 | Br 74% |
| 46 | 1.54 to 1.58 | 0.83 | 0.14 | 0.995 | Br 76% |
| 47 | 1.55 to 1.60 | 0.90 | 0.10 | 0.995 | Br 79% |
| 48 | 1.58 to 1.62 | 0.94 | 0.12 | 0.995 | Br 80% |
| 49 | 1.60 to 1.64 | 0.87 | 0.10 | 0.994 | Br 75% |
| 50 | 1.61 to 1.67 | 0.88 | 0.12 | 0.994 | Br 77% |
| 51 | 1.63 to 1.69 | 0.87 | 0.11 | 0.994 | Br 76% |
| 52 | 1.65 to 1.70 | 1.01 | 0.10 | 0.994 | Br 82% |
| 53 | 1.67 to 1.72 | 1.04 | 0.09 | 0.994 | Br 83% |
| 54 | 1.69 to 1.76 | 1.05 | 0.11 | 0.994 | Br 84% |
| 55 | 1.71 to 1.78 | 1.00 | 0.13 | 0.993 | Br 84% |
| 56 | 1.74 to 1.80 | 1.02 | 0.14 | 0.993 | Br 85% |
| 57 | 1.76 to 1.83 | 0.95 | 0.14 | 0.993 | Br 83% |
| 58 | 1.78 to 1.86 | 0.97 | 0.12 | 0.993 | Br 84% |
| 59 | 1.79 to 1.88 | 0.97 | 0.13 | 0.993 | Br 85% |
| 60 | 1.82 to 1.92 | 0.95 | 0.14 | 0.993 | Br 85% |
| 61 | 1.89 to 1.95 | 0.95 | 0.18 | 0.992 | Br 85% |
| 62 | 1.92 to 1.96 | 0.91 | 0.16 | 0.992 | Br 84% |
| 63 | 1.95 to 2.00 | 0.80 | 0.10 | 0.992 | Br 83% |
| 64 | 1.98 to 2.04 | 0.71 | 0.14 | 0.991 | Br 83% |
| 65 | 2.02 to 2.06 | 0.73 | 0.14 | 0.991 | Br 83% |
| 66 | 2.04 to 2.10 | 0.73 | 0.09 | 0.991 | Br 83% |
| 67 | 2.06 to 2.15 | 0.74 | 0.12 | 0.991 | Br 83% |
| 68 | 2.09 to 2.18 | 0.75 | 0.12 | 0.990 | Br 83% |
| 69 | 2.13 to 2.20 | 0.65 | 0.09 | 0.990 | Br 84% |
| 70 | 2.18 to 2.23 | 0.68 | 0.08 | 0.990 | Br 84% |
| 71 | 2.21 to 2.25 | 0.69 | 0.09 | 0.989 | Br 84% |
| 72 | 2.23 to 2.28 | 0.76 | 0.08 | 0.989 | Br 84% |
| 73 | 2.27 to 2.33 | 0.72 | 0.09 | 0.989 | Br 85% |
| 74 | 2.31 to 2.36 | 0.64 | 0.06 | 0.988 | Br 82% |
| 75 | 2.35 to 2.40 | 0.66 | 0.07 | 0.988 | Br 82% |
| 76 | 2.37 to 2.43 | 0.67 | 0.09 | 0.988 | Br 80% |
| 77 | 2.41 to 2.47 | 0.73 | 0.06 | 0.987 | Br 82% |
| 78 | 2.46 to 2.55 | 0.61 | 0.06 | 0.987 | Br 76% |
| 79 | 2.55 to 2.60 | 0.55 | 0.09 | 0.986 | Br 77% |
| 80 | 2.58 to 2.65 | 0.48 | 0.08 | 0.986 | Br 76% |
| 81 | 2.62 to 2.69 | 0.54 | 0.07 | 0.985 | Br 70% |
| 82 | 2.68 to 2.75 | 0.58 | 0.07 | 0.984 | Br 69% |
| 83 | 2.74 to 2.79 | 0.63 | 0.07 | 0.984 | Br 66% |
| 84 | 2.76 to 2.81 | 0.75 | 0.11 | 0.984 | Br 72% |
| 85 | 2.80 to 2.85 | 0.75 | 0.14 | 0.983 | Br 76% |
| 86 | 2.83 to 2.88 | 0.53 | 0.07 | 0.983 | Br 74% |
| 87 | 2.86 to 2.92 | 0.49 | 0.09 | 0.982 | Br 74% |
| 88 | 2.91 to 2.95 | 0.50 | 0.08 | 0.982 | Br 74% |
| 89 | 2.93 to 2.99 | 0.57 | 0.12 | 0.981 | Br 73% |
| 90 | 2.97 to 3.01 | 0.48 | 0.08 | 0.981 | Br 74% |
| 91 | 3.00 to 3.03 | 0.51 | 0.10 | 0.981 | Br 74% |
| 92 | 3.02 to 3.05 | 0.68 | 0.11 | 0.981 | Br 76% |
| 93 | 3.04 to 3.07 | 0.68 | 0.10 | 0.980 | Br 75% |
| 94 | 3.06 to 3.11 | 0.56 | 0.11 | 0.980 | Br 74% |
| 95 | 3.48 to 3.49 | 1.37 | 0.01 | 0.974 | Br 54% |
| 96 | 3.54 to 3.56 | 1.18 | 0.02 | 0.974 | Br 51% |
| 97 | 3.66 to 3.68 | 0.28 | 0.03 | 0.972 | Br 72% |
| 98 | 3.68 to 3.71 | 0.30 | 0.04 | 0.971 | Br 89% |
| 99 | 3.74 to 3.76 | 0.49 | 0.02 | 0.971 | Br 89% |
| 100 | 3.77 to 3.79 | 0.37 | 0.03 | 0.970 | Br 90% |
| 101 | 3.80 to 3.82 | 0.41 | 0.03 | 0.970 | Br 96% |
| 102 | 3.81 to 3.83 | 0.40 | 0.03 | 0.969 | Br 95% |
| 103 | 3.83 to 3.86 | 0.36 | 0.04 | 0.969 | Br 95% |
| 104 | 3.85 to 3.87 | 0.37 | 0.04 | 0.969 | Br 95% |
| 105 | 3.87 to 3.89 | 0.34 | 0.04 | 0.969 | Br 95% |
| 106 | 3.89 to 3.91 | 0.37 | 0.03 | 0.968 | Br 96% |
| 107 | 3.91 to 3.93 | 0.43 | 0.04 | 0.968 | Br 95% |
| 108 | 3.92 to 3.94 | 0.45 | 0.03 | 0.968 | Br 96% |
| 109 | 3.94 to 3.96 | 0.47 | 0.03 | 0.967 | Br 95% |
| 110 | 3.95 to 3.98 | 0.50 | 0.03 | 0.967 | Br 96% |
| 111 | 3.98 to 4.00 | 0.52 | 0.03 | 0.967 | Br 96% |
| 112 | 4.00 to 4.03 | 0.49 | 0.03 | 0.966 | Br 96% |
| 113 | 4.02 to 4.05 | 0.46 | 0.03 | 0.966 | Br 96% |
| 114 | 4.04 to 4.07 | 0.50 | 0.03 | 0.966 | Br 96% |
| 115 | 4.07 to 4.10 | 0.52 | 0.03 | 0.965 | Br 96% |
| 116 | 4.09 to 4.12 | 0.55 | 0.03 | 0.965 | Br 95% |
| 117 | 4.11 to 4.14 | 0.53 | 0.04 | 0.964 | Br 95% |
| 118 | 4.13 to 4.18 | 0.56 | 0.03 | 0.964 | Br 95% |
| 119 | 4.16 to 4.21 | 0.56 | 0.03 | 0.963 | Br 95% |
| 120 | 4.19 to 4.23 | 0.56 | 0.04 | 0.963 | Br 95% |
| 121 | 4.23 to 4.27 | 0.57 | 0.02 | 0.962 | Br 95% |
| 122 | 4.26 to 4.30 | 0.55 | 0.03 | 0.962 | Br 96% |
| 123 | 4.29 to 4.33 | 0.60 | 0.03 | 0.961 | Br 95% |
| 124 | 4.40 to 4.42 | 0.62 | 0.03 | 0.960 | Br 74% |
| 125 | 4.51 to 4.56 | 1.13 | 0.03 | 0.957 | K 61% |
| 126 | 4.63 to 4.65 | 0.85 | 0.02 | 0.955 | Br 60% |
| 127 | 4.67 to 4.69 | 0.63 | 0.04 | 0.955 | Br 80% |
| 128 | 4.69 to 4.72 | 0.46 | 0.05 | 0.954 | Br 87% |
| 129 | 4.72 to 4.74 | 0.45 | 0.04 | 0.954 | Br 89% |
| 130 | 4.74 to 4.76 | 0.55 | 0.05 | 0.953 | Br 82% |
| 131 | 4.76 to 4.78 | 0.45 | 0.03 | 0.953 | Br 89% |
| 132 | 4.77 to 4.79 | 0.45 | 0.03 | 0.953 | Br 91% |
| 133 | 4.78 to 4.81 | 0.46 | 0.04 | 0.952 | Br 89% |
| 134 | 4.81 to 4.83 | 0.47 | 0.04 | 0.952 | Br 90% |
| 135 | 4.82 to 4.84 | 0.50 | 0.05 | 0.952 | Br 86% |
| 136 | 4.83 to 4.85 | 0.47 | 0.06 | 0.951 | Br 89% |
| 137 | 4.84 to 4.87 | 0.82 | 0.07 | 0.951 | Br 66% |
| 138 | 4.88 to 4.90 | 0.49 | 0.03 | 0.951 | Br 89% |
| 139 | 4.91 to 4.94 | 0.73 | 0.04 | 0.950 | Br 60% |
| 140 | 4.98 to 5.00 | 0.65 | 0.03 | 0.949 | Br 64% |
| 141 | 5.00 to 5.03 | 0.52 | 0.02 | 0.948 | Br 61% |
| 142 | 5.04 to 5.06 | 0.52 | 0.01 | 0.947 | Br 53% |
| 143 | 5.09 to 5.11 | 0.48 | 0.01 | 0.946 | Br 58% |
| 144 | 5.28 to 5.35 | 0.35 | 0.02 | 0.942 | Y 50% |
| 145 | 5.35 to 5.42 | 0.34 | 0.02 | 0.940 | Y 51% |
| 146 | 5.42 to 5.46 | 0.39 | 0.02 | 0.939 | Y 53% |
| 147 | 5.44 to 5.49 | 0.38 | 0.02 | 0.939 | Y 54% |
| 148 | 5.49 to 5.58 | 0.37 | 0.04 | 0.937 | Y 53% |
| 149 | 5.55 to 5.61 | 0.42 | 0.04 | 0.936 | Y 53% |
| 150 | 5.58 to 5.68 | 0.38 | 0.04 | 0.935 | Y 54% |
| 151 | 5.64 to 5.73 | 0.42 | 0.04 | 0.934 | Y 54% |
| 152 | 5.67 to 5.77 | 0.45 | 0.04 | 0.933 | Y 54% |
| 153 | 5.74 to 5.82 | 0.45 | 0.04 | 0.932 | Y 54% |
| 154 | 5.79 to 5.90 | 0.41 | 0.05 | 0.930 | Y 55% |
| 155 | 5.85 to 5.97 | 0.34 | 0.06 | 0.929 | Br 50% |
| 156 | 5.96 to 6.04 | 0.30 | 0.04 | 0.927 | Br 70% |
| 157 | 6.00 to 6.12 | 0.35 | 0.03 | 0.925 | Br 55% |
| 158 | 6.11 to 6.19 | 0.33 | 0.02 | 0.923 | Br 69% |
| 159 | 6.15 to 6.24 | 0.36 | 0.04 | 0.922 | Y 53% |
| 160 | 6.19 to 6.29 | 0.37 | 0.04 | 0.921 | Y 55% |
| 161 | 6.25 to 6.35 | 0.36 | 0.03 | 0.920 | Y 58% |
| 162 | 6.30 to 6.41 | 0.33 | 0.02 | 0.918 | Y 61% |
| 163 | 6.32 to 6.43 | 0.32 | 0.02 | 0.917 | Y 63% |
| 164 | 6.37 to 6.46 | 0.33 | 0.02 | 0.917 | Y 64% |
| 165 | 6.41 to 6.55 | 0.33 | 0.03 | 0.915 | Y 64% |
| 166 | 6.47 to 6.58 | 0.33 | 0.02 | 0.914 | Y 65% |
| 167 | 6.52 to 6.62 | 0.33 | 0.02 | 0.913 | Y 66% |
| 168 | 6.56 to 6.68 | 0.34 | 0.02 | 0.912 | Y 66% |
| 169 | 6.60 to 6.73 | 0.34 | 0.02 | 0.910 | Y 67% |
| 170 | 6.65 to 6.76 | 0.35 | 0.03 | 0.909 | Y 68% |
| 171 | 6.70 to 6.80 | 0.35 | 0.03 | 0.908 | Y 68% |
| 172 | 6.78 to 6.87 | 0.36 | 0.03 | 0.906 | Y 68% |
| 173 | 6.83 to 6.92 | 0.34 | 0.03 | 0.905 | Y 67% |
| 174 | 6.87 to 7.01 | 0.35 | 0.02 | 0.904 | Y 66% |
| 175 | 6.91 to 7.08 | 0.35 | 0.02 | 0.901 | Y 66% |
| 176 | 6.97 to 7.19 | 0.34 | 0.02 | 0.900 | Y 65% |
| 177 | 7.05 to 7.27 | 0.34 | 0.02 | 0.897 | Y 63% |
| 178 | 7.15 to 7.43 | 0.34 | 0.03 | 0.893 | Y 57% |
| 179 | 7.41 to 7.51 | 0.21 | 0.03 | 0.890 | Br 54% |
| 180 | 7.61 to 7.68 | 0.43 | 0.01 | 0.885 | Br 56% |

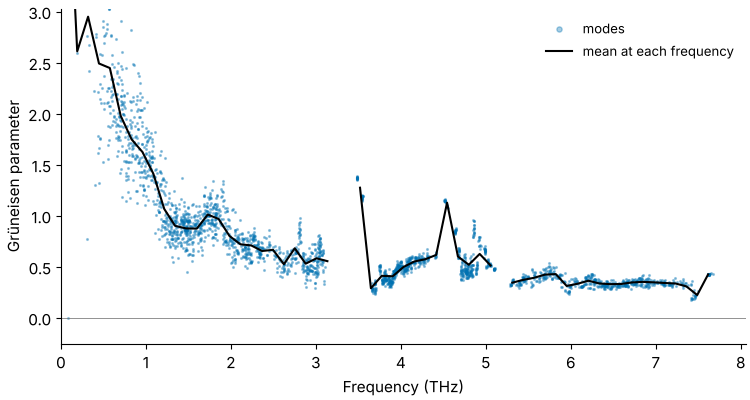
The volume Grüneisen parameters of 2,500 modes of ordering F2-1 picked at random from the mesh, of which 16 lie outside the plot. A positive one softens as the crystal swells. Modes with a negative one hold 0.0% of the heat capacity at 300 K.

#### Expansion to first order

Warming at a fixed cell builds up a thermal pressure, positive in compression, whose slope with temperature is Σ c·γᵢ/V over the modes, where c is a mode's heat capacity. Letting the cell yield turns that into α = S·Σ c·γ/V. At 300 K, Cv = 2.9062 k per atom and V = 33.379 Å³ per atom, so Cv/V = 1.2021 MPa/K.

| Direction | γ, weighted by heat capacity | Thermal pressure's slope (MPa/K) | α (10⁻⁶/K) |
| --- | --- | --- | --- |
| xx | 0.763 | 0.917 | 31.14 |
| yy | 0.785 | 0.944 | 22.42 |
| zz | 0.879 | 1.056 | 30.12 |
| yz | 0.101 | 0.122 | −5.09 |
| xz | 0.035 | 0.042 | 15.06 |
| xy | 0.032 | 0.038 | −14.69 |

The first three add up to a volume coefficient of 83.7×10⁻⁶/K, and the shears are engineering strains. The tensor's principal values are 18.0, 24.7, 41.0×10⁻⁶/K. Zero-point motion alone swells the static cell by 0.45% in volume. The heat capacity at constant pressure adds T·V·α·C·α, which is 0.0587 k per atom at 300 K.

| T (K) | γ = αBV/Cv | α along a (10⁻⁶/K) | along b | along c | α volume | Volume over the static one (%) | Cp (J/(K mol of atoms)) |
| --- | --- | --- | --- | --- | --- | --- | --- |
| 30 | 1.266 | 17.67 | 5.88 | 18.22 | 45.29 | 0.523 | 7.968 |
| 40 | 1.128 | 20.54 | 8.57 | 20.79 | 53.45 | 0.573 | 10.565 |
| 50 | 1.036 | 22.69 | 10.68 | 22.72 | 59.53 | 0.630 | 12.822 |
| 75 | 0.909 | 26.15 | 14.20 | 25.92 | 69.36 | 0.792 | 17.061 |
| 100 | 0.850 | 28.05 | 16.15 | 27.75 | 74.77 | 0.973 | 19.691 |
| 125 | 0.820 | 29.15 | 17.29 | 28.84 | 77.93 | 1.164 | 21.321 |
| 150 | 0.802 | 29.82 | 17.99 | 29.51 | 79.87 | 1.362 | 22.371 |
| 200 | 0.784 | 30.56 | 18.75 | 30.26 | 82.01 | 1.767 | 23.584 |
| 250 | 0.775 | 30.93 | 19.14 | 30.64 | 83.07 | 2.180 | 24.242 |
| 300 | 0.770 | 31.13 | 19.35 | 30.85 | 83.67 | 2.597 | 24.652 |
| 350 | 0.767 | 31.26 | 19.48 | 30.98 | 84.04 | 3.016 | 24.939 |
| 400 | 0.765 | 31.34 | 19.57 | 31.07 | 84.29 | 3.437 | 25.157 |
| 450 | 0.764 | 31.40 | 19.63 | 31.13 | 84.45 | 3.859 | 25.334 |
| 500 | 0.763 | 31.44 | 19.68 | 31.17 | 84.58 | 4.282 | 25.485 |
| 600 | 0.762 | 31.50 | 19.73 | 31.23 | 84.74 | 5.128 | 25.742 |

Under 30 K the mesh is too coarse for the few modes that count. By 700 K the strain from warming has passed 1.7% in the mean or 3% in one direction, and a theory of first order gives no value.

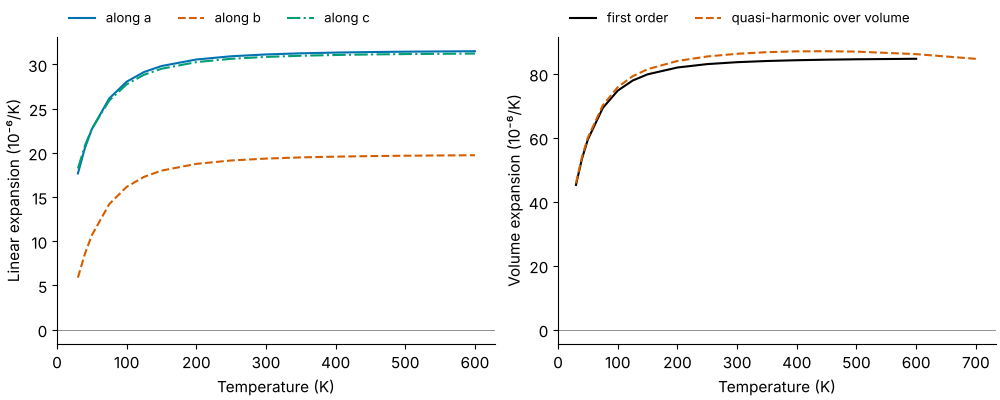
The coefficients of thermal expansion of ordering F2-1, along the conventional cell's axes to first order (left) and of its volume (right). The first-order curves end before the strain from warming passes 1.7% in the mean or 3% in one direction. The quasi-harmonic curve ends where its least free energy leaves the volumes in the fit, or at 1,000 K.

#### The quasi-harmonic approximation over volume

At each of these volumes the cell's shape and the atoms were relaxed in the static potential, and the phonons were calculated again. Energies are in meV per atom, the static one being measured from the static minimum.

| Change (%) | Volume (Å³/atom) | Static energy | Static pressure (GPa) | Lowest mode (THz) | Mean (THz) | Phonons' free energy at 0 K | 300 K | 600 K | 900 K | In the fit |
| --- | --- | --- | --- | --- | --- | --- | --- | --- | --- | --- |
| −3.5 | 32.211 | 1.59 | 0.461 | 0.04 | 3.411 | 21.16 | −62.51 | −234.44 | −446.53 | yes |
| −2.0 | 32.711 | 0.49 | 0.244 | 0.01i | 3.381 | 20.97 | −63.51 | −236.42 | −449.49 | yes |
| −1.0 | 33.045 | 0.12 | 0.116 | 0.04i | 3.363 | 20.86 | −64.11 | −237.61 | −451.26 | yes |
| 0.0 | 33.379 | 0.00 | 0.000 | 0.05i | 3.345 | 20.75 | −64.72 | −238.80 | −453.04 | yes |
| 1.0 | 33.713 | 0.11 | −0.105 | 0.06i | 3.329 | 20.65 | −65.28 | −239.90 | −454.68 | yes |
| 2.0 | 34.047 | 0.43 | −0.200 | 0.07i | 3.314 | 20.56 | −65.84 | −241.01 | −456.34 | yes |
| 3.5 | 34.547 | 1.25 | −0.323 | 0.08i | 3.292 | 20.42 | −66.74 | −242.78 | −458.99 | yes |
| 5.0 | 35.048 | 2.43 | −0.424 | 0.15i | 3.274 | 20.31 | −67.41 | −244.10 | −460.96 | yes |
| 7.0 | 35.716 | 4.42 | −0.528 | 0.21i | 3.253 | 20.18 | −68.32 | −245.87 | −463.60 | yes |
| 9.5 | 36.550 | 7.42 | −0.618 | 0.27i | 3.232 | 20.05 | −69.24 | −247.68 | −466.27 | no |

Modes that are imaginary or under 0.1 THz are left out of the sums, and take their entropy with them. So the fit uses the longest run of volumes round the static one in which a real lowest mode keeps a third of its frequency, the share that is left out changes by under 0.05%, the cell relaxed, and the results lie on smooth curves.

The static energy is fitted by a third-order Birch–Murnaghan curve, which gives the calculated pressures within 0.01 GPa, and the phonons' free energy by a parabola, which misses it at 300 K by at most 0.071 meV per atom. Their sum F is least at the equilibrium volume. There B = V·∂²F/∂V², α = (∂s/∂V)/B with s the entropy, and Cp = Cv + T·V·B·α².

| T (K) | Volume (Å³/atom) | B (GPa) | α volume (10⁻⁶/K) | The same to first order | Cp (J/(K mol of atoms)) |
| --- | --- | --- | --- | --- | --- |
| 0 | 33.5277 | 10.9 | 0.0 | 0.0 | 0.000 |
| 50 | 33.5873 | 10.7 | 60.1 | 59.5 | 12.856 |
| 75 | 33.6425 | 10.6 | 70.2 | 69.4 | 17.093 |
| 100 | 33.7038 | 10.5 | 75.9 | 74.8 | 19.717 |
| 125 | 33.7695 | 10.3 | 79.3 | 77.9 | 21.340 |
| 150 | 33.8370 | 10.2 | 81.5 | 79.9 | 22.382 |
| 200 | 33.9781 | 10.0 | 84.1 | 82.0 | 23.581 |
| 250 | 34.1226 | 9.8 | 85.5 | 83.1 | 24.223 |
| 300 | 34.2690 | 9.5 | 86.3 | 83.7 | 24.616 |
| 350 | 34.4179 | 9.3 | 86.8 | 84.0 | 24.884 |
| 400 | 34.5678 | 9.1 | 87.1 | 84.3 | 25.080 |
| 450 | 34.7185 | 8.9 | 87.1 | 84.5 | 25.232 |
| 500 | 34.8700 | 8.8 | 87.0 | 84.6 | 25.354 |
| 600 | 35.1741 | 8.5 | 86.2 | 84.7 | 25.539 |
| 700 | 35.4755 | 8.2 | 84.7 | none | 25.671 |

By 800 K the least free energy has left the volumes in the fit, and no value is given.

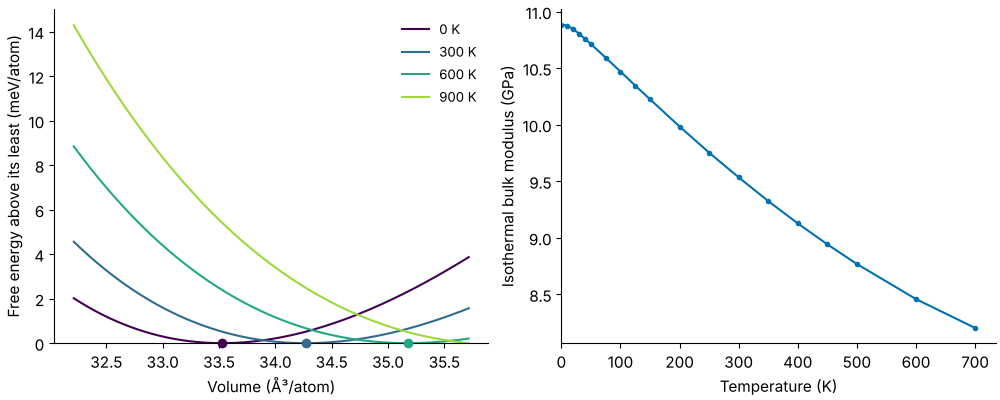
The fitted quasi-harmonic free energy of ordering F2-1 against volume, each curve measured from its own lowest value, with a dot on each minimum that lies inside the range (left). The bulk modulus is the curvature at the minimum (right).

#### Error bars

The first-order calculation was repeated with a supercell of 540 atoms, a mesh of 6×6×4 and strains of ±1.0%. Its lowest mode is 0.28i THz. At 300 K the two runs give the following.

| Run | α along a (10⁻⁶/K) | along b | along c | α volume | γ = αBV/Cv | Static B (GPa) | Cp (J/(K mol of atoms)) | Entropy (J/(K mol of atoms)) |
| --- | --- | --- | --- | --- | --- | --- | --- | --- |
| Main | 31.13 | 19.35 | 30.85 | 83.67 | 0.77 | 11.06 | 24.65 | 46.55 |
| Repeated | 27.25 | 21.69 | 32.19 | 83.15 | 0.77 | 11.10 | 24.62 | 46.44 |

The fit over volume was repeated without an outer volume.

| Fit | B (GPa) | α volume (10⁻⁶/K) |
| --- | --- | --- |
| All volumes | 9.53 | 86.30 |
| Without the smallest | 9.55 | 86.22 |
| Without the largest | 9.44 | 88.16 |

The potential was tested against r²SCAN+rVV10 in a cell of 60 atoms of ordering F2-1, at rest and with every atom moved at random by about 0.06 Å along each axis, one way and then the opposite way. The part of the forces that changes sign is harmonic, and the part that keeps its sign is anharmonic.

| Part | DFT's rms force (eV/Å) | The potential's over DFT's, by least squares | Rms miss |
| --- | --- | --- | --- |
| Harmonic | 0.4535 | 1.01 | 2% |
| Anharmonic | 0.0918 | 1.01 | 2% |

Scaling each set of constants to match DFT gives a further row. The expansion goes as the cubic constants over the square of the harmonic ones, γ as their plain ratio, B as the harmonic ones, and the entropy as −1.5R times their logarithm.

| Value | Source | Arithmetic | Change |
| --- | --- | --- | --- |
| Volume expansion, first order (10⁻⁶/K) | supercell, mesh and strain | 83.15 − 83.67 | −0.52 |
| Volume expansion, first order (10⁻⁶/K) | the two theories | 86.30 − 83.67 | 2.63 |
| Volume expansion, first order (10⁻⁶/K) | the overall force ratio to DFT | 83.67 × (1.01²/1.01 − 1) | 0.84 |
| Volume expansion, quasi-harmonic over volume (10⁻⁶/K) | the two theories | 83.67 − 86.30 | −2.63 |
| Volume expansion, quasi-harmonic over volume (10⁻⁶/K) | the fit's range | 88.16 − 86.30 | 1.86 |
| Volume expansion, quasi-harmonic over volume (10⁻⁶/K) | the overall force ratio to DFT | 86.30 × (1.01²/1.01 − 1) | 0.86 |
| Grüneisen parameter, αBV/Cv | supercell, mesh and strain | 0.77 − 0.77 | 0.00 |
| Grüneisen parameter, αBV/Cv | the two theories | 2.63 × 0.0092, which is BV/Cv in 10⁶ K | 0.02 |
| Grüneisen parameter, αBV/Cv | the overall force ratio to DFT | 0.77 × (1.01/1.01 − 1) | 0.00 |
| Cp (J/(K mol of atoms)) | supercell, mesh and strain | 24.62 − 24.65 | −0.03 |
| Cp (J/(K mol of atoms)) | the expansion's bar | 2 × 2.81/83.67 × 0.49, which is Cp − Cv | 0.03 |
| Vibrational entropy (J/(K mol of atoms)) | supercell, mesh and strain | 46.44 − 46.55 | −0.11 |
| Vibrational entropy (J/(K mol of atoms)) | the overall force ratio to DFT | 1.5R × ln 1.01 | 0.12 |
| Static bulk modulus (GPa) | supercell, mesh and strain | 11.10 − 11.06 | 0.04 |
| Static bulk modulus (GPa) | the overall force ratio to DFT | 11.06 × (1/1.01 − 1) | −0.11 |
| Bulk modulus, quasi-harmonic over volume (GPa) | the fit's range | 9.44 − 9.53 | −0.09 |
| Bulk modulus, quasi-harmonic over volume (GPa) | the overall force ratio to DFT | 9.53 × (1/1.01 − 1) | −0.09 |

A value's bar is the root of the sum of the squares of its changes, and at least one in the last place that is printed.

### Ordering F2-2

The ordering (P1, 60 atoms) was taken from DFT and relaxed again in the learned potential, since phonons need a structure at rest in the forces that are used. Its volume went from 33.636 to 33.490 Å³ per atom, a change of −0.4%, and the furthest that an atom moved within the cell was 0.153 Å. The conventional cell is then a = 10.884, b = 12.198 and c = 15.834 Å, with α = 82.5°, β = 83.7° and γ = 75.3°.

The force constants come from moving each of the 60 atoms of the primitive cell by ±0.02 Å along three axes, in a supercell of 1200 atoms whose shortest repeat is 36.6 Å. On a mesh of 8×6×6 wave vectors, which avoids Γ, the frequencies reach 7.70 THz and average 3.34 THz. As interpolated, the lowest is imaginary, at 0.04i THz, and the 0.02% of the modes that are imaginary or under 0.1 THz are left out of every sum.

The softest interpolated modes were calculated again in supercells that hold their wave vectors, which are given in the conventional cell's reciprocal axes.

| q | Atoms in the supercell | Lowest mode as interpolated (THz) | Calculated directly (THz) |
| --- | --- | --- | --- |
| (−1/14, 1/14, −1/14) | 840 | 0.06i | 0.09 |

The mesh's modes are spread as follows, per atom of the crystal. Each mode is divided among the elements by their shares of its kinetic energy.

| Frequency (THz) | All | K | Br | Y | Ag | Au |
| --- | --- | --- | --- | --- | --- | --- |
| 0.00 to 0.26 | 0.0178 | 0.0028 | 0.0121 | 0.0017 | 0.0006 | 0.0007 |
| 0.26 to 0.51 | 0.0600 | 0.0033 | 0.0354 | 0.0075 | 0.0093 | 0.0044 |
| 0.51 to 0.77 | 0.1322 | 0.0030 | 0.0803 | 0.0171 | 0.0170 | 0.0148 |
| 0.77 to 1.03 | 0.1536 | 0.0023 | 0.0988 | 0.0231 | 0.0130 | 0.0165 |
| 1.03 to 1.28 | 0.1552 | 0.0017 | 0.1040 | 0.0253 | 0.0138 | 0.0105 |
| 1.28 to 1.54 | 0.2296 | 0.0022 | 0.1694 | 0.0348 | 0.0075 | 0.0157 |
| 1.54 to 1.80 | 0.1861 | 0.0023 | 0.1474 | 0.0221 | 0.0036 | 0.0106 |
| 1.80 to 2.05 | 0.1348 | 0.0020 | 0.1137 | 0.0134 | 0.0022 | 0.0036 |
| 2.05 to 2.31 | 0.1359 | 0.0023 | 0.1143 | 0.0156 | 0.0018 | 0.0018 |
| 2.31 to 2.57 | 0.1119 | 0.0011 | 0.0934 | 0.0147 | 0.0021 | 0.0006 |
| 2.57 to 2.82 | 0.1098 | 0.0007 | 0.0839 | 0.0166 | 0.0048 | 0.0038 |
| 2.82 to 3.08 | 0.1231 | 0.0007 | 0.0929 | 0.0255 | 0.0028 | 0.0013 |
| 3.08 to 3.34 | 0.0227 | 0.0000 | 0.0175 | 0.0027 | 0.0020 | 0.0005 |
| 3.34 to 3.59 | 0.0271 | 0.0003 | 0.0211 | 0.0005 | 0.0048 | 0.0004 |
| 3.59 to 3.85 | 0.0971 | 0.0141 | 0.0769 | 0.0013 | 0.0046 | 0.0003 |
| 3.85 to 4.11 | 0.2359 | 0.0063 | 0.2197 | 0.0042 | 0.0053 | 0.0004 |
| 4.11 to 4.36 | 0.1337 | 0.0012 | 0.1261 | 0.0027 | 0.0035 | 0.0003 |
| 4.36 to 4.62 | 0.0167 | 0.0107 | 0.0056 | 0.0003 | 0.0000 | 0.0000 |
| 4.62 to 4.88 | 0.2000 | 0.0214 | 0.1710 | 0.0073 | 0.0002 | 0.0001 |
| 4.88 to 5.13 | 0.1000 | 0.0160 | 0.0593 | 0.0246 | 0.0001 | 0.0000 |
| 5.13 to 5.39 | 0.0390 | 0.0006 | 0.0182 | 0.0201 | 0.0001 | 0.0002 |
| 5.39 to 5.65 | 0.0918 | 0.0016 | 0.0410 | 0.0487 | 0.0004 | 0.0001 |
| 5.65 to 5.90 | 0.0645 | 0.0012 | 0.0283 | 0.0348 | 0.0002 | 0.0000 |
| 5.90 to 6.16 | 0.0534 | 0.0005 | 0.0309 | 0.0218 | 0.0001 | 0.0001 |
| 6.16 to 6.42 | 0.0914 | 0.0007 | 0.0394 | 0.0510 | 0.0001 | 0.0002 |
| 6.42 to 6.67 | 0.0854 | 0.0004 | 0.0287 | 0.0560 | 0.0001 | 0.0001 |
| 6.67 to 6.93 | 0.0814 | 0.0004 | 0.0257 | 0.0549 | 0.0001 | 0.0002 |
| 6.93 to 7.19 | 0.0458 | 0.0002 | 0.0152 | 0.0300 | 0.0000 | 0.0004 |
| 7.19 to 7.44 | 0.0399 | 0.0001 | 0.0165 | 0.0187 | 0.0000 | 0.0046 |
| 7.44 to 7.70 | 0.0241 | 0.0000 | 0.0132 | 0.0030 | 0.0000 | 0.0079 |

#### Heat capacity and entropy

With x = hν/kT, a mode adds k·x²eˣ/(eˣ − 1)² to the heat capacity, k[x/(eˣ − 1) − ln(1 − e⁻ˣ)] to the entropy, and hν/2 + kT ln(1 − e⁻ˣ) to the free energy. These are averaged over the mesh, and given per atom. The mean square frequency is 15.10 THz², which corresponds to a Debye temperature of (h/k)·√(5⟨ν²⟩/3) = 241 K.

| T (K) | Free energy (meV) | Energy (meV) | Entropy (k) | Cv (k) | Cv (J/(g K)) |
| --- | --- | --- | --- | --- | --- |
| 0 | 20.69 | 20.69 | 0.0000 | 0.0000 | 0.0000 |
| 30 | 20.05 | 21.77 | 0.6664 | 0.9609 | 0.0938 |
| 40 | 19.33 | 22.73 | 0.9863 | 1.2708 | 0.1240 |
| 50 | 18.35 | 23.95 | 1.2995 | 1.5400 | 0.1503 |
| 75 | 14.75 | 27.85 | 2.0270 | 2.0440 | 0.1995 |
| 100 | 9.68 | 32.62 | 2.6612 | 2.3542 | 0.2298 |
| 125 | 3.35 | 37.91 | 3.2086 | 2.5441 | 0.2483 |
| 150 | −4.09 | 43.53 | 3.6839 | 2.6646 | 0.2601 |
| 200 | −21.73 | 55.34 | 4.4713 | 2.7993 | 0.2732 |
| 250 | −42.40 | 67.56 | 5.1040 | 2.8675 | 0.2799 |
| 300 | −65.56 | 80.00 | 5.6306 | 2.9063 | 0.2837 |
| 350 | −90.81 | 92.58 | 6.0805 | 2.9303 | 0.2860 |
| 400 | −117.87 | 105.24 | 6.4729 | 2.9461 | 0.2876 |
| 450 | −146.53 | 117.96 | 6.8206 | 2.9571 | 0.2886 |
| 500 | −176.60 | 130.72 | 7.1326 | 2.9650 | 0.2894 |
| 600 | −240.46 | 156.32 | 7.6742 | 2.9754 | 0.2904 |
| 700 | −308.62 | 181.99 | 8.1333 | 2.9817 | 0.2910 |
| 800 | −380.47 | 207.70 | 8.5318 | 2.9858 | 0.2915 |
| 900 | −455.53 | 233.45 | 8.8836 | 2.9886 | 0.2917 |
| 1000 | −533.47 | 259.21 | 9.1986 | 2.9906 | 0.2919 |

#### Stiffness

The cell was strained by ±0.6% in each of the six Voigt directions, with shears as engineering strains, and its atoms were relaxed each time. x, y and z are the Cartesian axes in which the conventional cell's unit vectors are a = (1.000, −0.001, −0.001), b = (0.255, 0.967, −0.001), c = (0.110, 0.108, 0.988). Stresses are in GPa, and positive in tension.

| Strain | xx | yy | zz | yz | xz | xy | Energy (meV/atom) | Largest shift (Å) |
| --- | --- | --- | --- | --- | --- | --- | --- | --- |
| +xx | 0.092 | 0.049 | 0.053 | 0.000 | −0.005 | 0.013 | 0.062 | 0.037 |
| −xx | −0.101 | −0.051 | −0.056 | 0.001 | 0.005 | −0.012 | 0.063 | 0.033 |
| +yy | 0.048 | 0.102 | 0.058 | 0.016 | 0.004 | 0.005 | 0.069 | 0.033 |
| −yy | −0.052 | −0.111 | −0.061 | −0.016 | −0.003 | −0.002 | 0.069 | 0.040 |
| +zz | 0.055 | 0.060 | 0.108 | 0.022 | −0.002 | 0.014 | 0.068 | 0.137 |
| −zz | −0.055 | −0.060 | −0.116 | −0.021 | 0.004 | −0.011 | 0.072 | 0.105 |
| +yz | −0.001 | 0.016 | 0.019 | 0.039 | 0.000 | 0.009 | 0.028 | 0.018 |
| −yz | 0.000 | −0.017 | −0.022 | −0.038 | 0.000 | −0.009 | 0.028 | 0.020 |
| +xz | −0.005 | 0.004 | −0.004 | 0.000 | 0.028 | −0.007 | 0.021 | 0.060 |
| −xz | 0.005 | −0.002 | 0.001 | 0.001 | −0.026 | 0.009 | 0.020 | 0.082 |
| +xy | 0.012 | 0.004 | 0.011 | 0.008 | −0.007 | 0.036 | 0.026 | 0.045 |
| −xy | −0.012 | −0.004 | −0.015 | −0.008 | 0.009 | −0.034 | 0.025 | 0.067 |

Each column of the stiffness is the difference between two such stresses over 0.012. So C₁₁ = (0.092 − (−0.101))/0.012 = 16.1 GPa. Making the matrix symmetric and giving it the relaxed structure's symmetry changes no entry by more than 0.1 GPa.

| C (GPa) | xx | yy | zz | yz | xz | xy |
| --- | --- | --- | --- | --- | --- | --- |
| xx | 16.1 | 8.4 | 9.1 | −0.1 | −0.9 | 2.1 |
| yy | 8.4 | 17.7 | 10.0 | 2.7 | 0.5 | 0.6 |
| zz | 9.1 | 10.0 | 18.7 | 3.5 | −0.4 | 2.1 |
| yz | −0.1 | 2.7 | 3.5 | 6.4 | 0.0 | 1.4 |
| xz | −0.9 | 0.5 | −0.4 | 0.0 | 4.5 | −1.3 |
| xy | 2.1 | 0.6 | 2.1 | 1.4 | −1.3 | 5.8 |

Its least eigenvalue is 3.4 GPa, so it resists every strain. Its inverse is the compliance S, and one over the sum of S's upper left nine entries is the static bulk modulus under even pressure, 11.0 GPa.

#### Grüneisen parameters

The force constants were calculated again in each of the twelve strained cells. A mode with eigenvector e and angular frequency ω then has γᵢ = −⟨e|∂D/∂εᵢ|e⟩/(2ω²) = −∂ln ω/∂εᵢ, where D is the dynamical matrix, and its volume parameter is the mean of γ along x, y and z. The optical modes at Γ are these. Modes within 0.005 THz share their mean. No separate long-range electric term is added to the phonons, so the splitting of longitudinal from transverse optical modes is missing at Γ and rough near it.

| Mode | THz | Mostly | γ xx | γ yy | γ zz | γ volume |
| --- | --- | --- | --- | --- | --- | --- |
| 4 | 0.32 | Br 69% | −9.69 | −11.76 | 12.93 | −2.84 |
| 5 | 0.44 | Br 49% | 2.35 | 2.86 | 1.56 | 2.26 |
| 6 | 0.46 | Br 65% | −0.37 | −0.49 | −0.45 | −0.43 |
| 7 | 0.54 | Br 58% | 0.99 | 0.85 | 0.55 | 0.80 |
| 8 | 0.59 | Br 65% | 1.87 | 0.80 | 3.13 | 1.93 |
| 9 | 0.62 | Br 58% | 1.34 | 1.99 | 6.02 | 3.12 |
| 10 | 0.66 | Br 57% | 3.03 | 2.90 | 3.02 | 2.98 |
| 11 | 0.70 | Br 50% | 3.07 | 2.10 | 2.99 | 2.72 |
| 12 | 0.74 | Br 65% | 1.67 | 2.23 | 2.39 | 2.10 |
| 13 | 0.80 | Br 71% | 1.54 | 3.01 | 2.61 | 2.39 |
| 14 | 0.81 | Br 64% | 1.47 | 3.22 | 1.87 | 2.19 |
| 15 | 0.81 | Br 64% | 1.64 | 3.31 | 2.71 | 2.55 |
| 16 | 0.85 | Br 60% | 2.37 | 1.92 | 2.56 | 2.28 |
| 17 | 0.87 | Br 67% | 0.75 | 1.62 | 2.10 | 1.49 |
| 18 | 0.90 | Br 65% | 2.30 | 1.60 | 0.17 | 1.36 |
| 19 | 0.96 | Br 58% | 2.74 | 1.82 | 1.05 | 1.87 |
| 20 | 0.99 | Br 56% | 2.72 | 2.31 | 0.45 | 1.83 |
| 21 | 1.01 | Br 67% | 1.07 | 2.29 | 2.76 | 2.04 |
| 22 | 1.04 | Br 73% | 1.32 | 2.59 | 1.55 | 1.82 |
| 23 | 1.08 | Br 66% | 1.26 | 1.86 | 1.29 | 1.47 |
| 24 | 1.12 | Br 71% | 1.31 | 1.25 | 1.93 | 1.50 |
| 25 | 1.15 | Br 72% | 1.57 | 2.01 | 0.98 | 1.52 |
| 26 | 1.16 | Br 75% | 1.34 | 1.69 | 0.90 | 1.31 |
| 27 | 1.17 | Br 63% | 1.84 | 1.61 | 2.76 | 2.07 |
| 28 | 1.22 | Br 69% | 1.35 | 1.12 | 1.81 | 1.43 |
| 29 | 1.26 | Br 53% | 0.68 | 0.95 | 2.35 | 1.33 |
| 30 | 1.26 | Br 63% | 0.68 | 0.95 | 2.35 | 1.33 |
| 31 | 1.27 | Br 61% | 0.36 | 0.28 | 0.91 | 0.52 |
| 32 | 1.31 | Br 66% | 0.90 | 0.98 | 1.18 | 1.02 |
| 33 | 1.35 | Br 78% | 1.48 | 0.64 | 1.86 | 1.32 |
| 34 | 1.36 | Br 73% | 0.44 | 0.62 | 1.27 | 0.77 |
| 35 | 1.37 | Br 78% | 1.18 | 0.89 | 1.17 | 1.08 |
| 36 | 1.39 | Br 69% | 0.71 | 0.53 | 1.45 | 0.89 |
| 37 | 1.40 | Br 75% | 1.34 | 1.15 | 1.29 | 1.26 |
| 38 | 1.41 | Br 65% | 0.77 | 0.49 | 1.56 | 0.94 |
| 39 | 1.43 | Br 73% | 1.03 | 0.83 | 1.20 | 1.02 |
| 40 | 1.44 | Br 74% | 1.34 | 0.66 | 1.12 | 1.04 |
| 41 | 1.47 | Br 77% | 1.03 | 0.97 | 1.45 | 1.15 |
| 42 | 1.47 | Br 76% | 0.96 | 0.82 | 1.46 | 1.08 |
| 43 | 1.50 | Br 65% | 1.05 | 0.75 | 1.06 | 0.95 |
| 44 | 1.51 | Br 73% | 0.76 | 1.06 | 0.43 | 0.75 |
| 45 | 1.53 | Br 77% | 1.11 | 0.76 | 0.94 | 0.94 |
| 46 | 1.54 | Br 69% | 1.11 | 0.84 | 0.85 | 0.93 |
| 47 | 1.57 | Br 78% | 0.67 | 0.50 | 1.47 | 0.88 |
| 48 | 1.58 | Br 73% | 0.77 | 0.96 | 0.65 | 0.79 |
| 49 | 1.60 | Br 85% | 0.66 | 1.02 | 1.12 | 0.93 |
| 50 | 1.62 | Br 85% | 1.05 | 0.87 | 1.00 | 0.97 |
| 51 | 1.64 | Br 82% | 0.78 | 0.80 | 1.64 | 1.07 |
| 52 | 1.65 | Br 74% | 0.76 | 1.06 | 1.14 | 0.99 |
| 53 | 1.67 | Br 81% | 1.20 | 0.65 | 1.41 | 1.09 |
| 54 | 1.70 | Br 81% | 1.02 | 1.10 | 1.98 | 1.37 |
| 55 | 1.73 | Br 89% | 0.88 | 0.72 | 1.50 | 1.03 |
| 56 | 1.75 | Br 88% | 1.25 | 1.18 | 1.56 | 1.33 |
| 57 | 1.78 | Br 87% | 0.75 | 0.86 | 1.10 | 0.91 |
| 58 | 1.80 | Br 87% | 1.14 | 0.99 | 1.32 | 1.15 |
| 59 | 1.84 | Br 85% | 0.58 | 0.63 | 1.69 | 0.97 |
| 60 | 1.87 | Br 91% | 1.31 | 1.45 | 1.88 | 1.55 |
| 61 | 1.91 | Br 80% | 1.04 | 0.81 | 0.70 | 0.85 |
| 62 | 1.96 | Br 82% | 0.80 | 0.40 | 1.27 | 0.82 |
| 63 | 1.97 | Br 85% | 0.76 | 0.46 | 1.71 | 0.98 |
| 64 | 2.03 | Br 80% | 0.60 | 0.89 | 0.78 | 0.76 |
| 65 | 2.07 | Br 85% | 0.91 | 0.86 | 1.39 | 1.05 |
| 66 | 2.12 | Br 83% | 0.90 | 0.56 | 0.64 | 0.70 |
| 67 | 2.16 | Br 86% | 0.60 | 0.90 | 0.63 | 0.71 |
| 68 | 2.18 | Br 86% | 0.82 | 0.92 | 0.62 | 0.79 |
| 69 | 2.20 | Br 81% | 0.79 | 0.84 | 0.43 | 0.69 |
| 70 | 2.21 | Br 83% | 0.50 | 0.40 | 0.62 | 0.50 |
| 71 | 2.24 | Br 87% | 0.88 | 0.77 | 0.98 | 0.88 |
| 72 | 2.29 | Br 88% | 0.95 | 1.18 | 0.80 | 0.98 |
| 73 | 2.33 | Br 82% | 0.93 | 0.80 | 1.84 | 1.19 |
| 74 | 2.37 | Br 84% | 0.67 | 0.65 | 1.63 | 0.98 |
| 75 | 2.41 | Br 83% | 1.15 | 1.10 | 0.81 | 1.02 |
| 76 | 2.42 | Br 87% | 1.22 | 1.04 | 0.57 | 0.94 |
| 77 | 2.47 | Br 87% | 1.03 | 0.85 | 0.34 | 0.74 |
| 78 | 2.48 | Br 85% | 0.92 | 1.10 | 0.55 | 0.86 |
| 79 | 2.54 | Br 77% | 0.78 | 0.81 | 0.27 | 0.62 |
| 80 | 2.61 | Br 76% | 0.60 | 0.62 | 0.08 | 0.43 |
| 81 | 2.64 | Br 77% | 0.39 | 0.49 | 0.46 | 0.45 |
| 82 | 2.69 | Br 73% | 0.66 | 0.50 | 1.39 | 0.85 |
| 83 | 2.73 | Br 72% | 0.40 | 0.47 | 0.90 | 0.59 |
| 84 | 2.74 | Br 82% | 0.60 | 0.69 | 0.38 | 0.56 |
| 85 | 2.78 | Br 77% | 0.42 | 0.44 | 0.86 | 0.58 |
| 86 | 2.83 | Br 68% | 0.62 | 0.57 | 0.61 | 0.60 |
| 87 | 2.84 | Br 73% | 0.57 | 0.75 | 0.33 | 0.55 |
| 88 | 2.90 | Br 84% | 0.74 | 0.68 | 1.22 | 0.88 |
| 89 | 2.95 | Br 74% | 0.37 | 0.66 | 0.35 | 0.46 |
| 90 | 2.98 | Br 79% | 0.36 | 0.64 | 0.84 | 0.61 |
| 91 | 3.03 | Br 75% | 0.32 | 0.21 | 0.39 | 0.31 |
| 92 | 3.03 | Br 70% | 0.32 | 0.21 | 0.39 | 0.31 |
| 93 | 3.05 | Br 79% | 0.56 | 0.57 | 0.73 | 0.62 |
| 94 | 3.08 | Br 73% | 0.47 | 0.40 | 0.67 | 0.51 |
| 95 | 3.32 | Br 83% | 0.88 | 0.74 | 0.26 | 0.62 |
| 96 | 3.48 | Br 75% | 0.64 | 0.81 | 1.27 | 0.90 |
| 97 | 3.69 | Br 49% | 1.24 | 1.01 | 0.57 | 0.94 |
| 98 | 3.76 | Br 79% | 0.40 | 0.47 | 0.80 | 0.56 |
| 99 | 3.79 | Br 89% | 0.72 | 0.59 | 1.02 | 0.77 |
| 100 | 3.81 | Br 77% | 1.23 | 0.81 | 0.92 | 0.99 |
| 101 | 3.82 | Br 93% | 0.39 | 0.50 | 0.20 | 0.36 |
| 102 | 3.85 | Br 84% | 0.25 | 0.50 | 0.28 | 0.35 |
| 103 | 3.85 | Br 84% | 0.25 | 0.50 | 0.28 | 0.35 |
| 104 | 3.87 | Br 96% | 0.26 | 0.45 | 0.43 | 0.38 |
| 105 | 3.87 | Br 95% | 0.26 | 0.45 | 0.43 | 0.38 |
| 106 | 3.90 | Br 94% | 0.58 | 0.61 | 0.35 | 0.52 |
| 107 | 3.91 | Br 94% | 0.58 | 0.62 | 0.50 | 0.57 |
| 108 | 3.93 | Br 94% | 0.46 | 0.37 | 0.44 | 0.43 |
| 109 | 3.94 | Br 96% | 0.21 | 0.40 | 0.35 | 0.32 |
| 110 | 3.96 | Br 93% | 0.30 | 0.51 | 0.62 | 0.48 |
| 111 | 3.97 | Br 90% | 0.02 | 0.47 | 0.16 | 0.22 |
| 112 | 3.98 | Br 95% | 0.41 | 0.48 | 0.47 | 0.45 |
| 113 | 4.03 | Br 95% | 0.34 | 0.61 | 0.44 | 0.46 |
| 114 | 4.05 | Br 96% | 0.37 | 0.56 | 0.52 | 0.48 |
| 115 | 4.09 | Br 97% | 0.28 | 0.50 | 0.58 | 0.45 |
| 116 | 4.11 | Br 92% | 0.55 | 0.54 | 0.51 | 0.54 |
| 117 | 4.12 | Br 95% | 0.47 | 0.54 | 0.59 | 0.53 |
| 118 | 4.15 | Br 93% | 0.33 | 0.47 | 0.52 | 0.44 |
| 119 | 4.16 | Br 95% | 0.33 | 0.48 | 0.53 | 0.45 |
| 120 | 4.17 | Br 96% | 0.40 | 0.56 | 0.61 | 0.52 |
| 121 | 4.22 | Br 95% | 0.39 | 0.40 | 0.70 | 0.50 |
| 122 | 4.28 | Br 96% | 0.47 | 0.52 | 0.58 | 0.52 |
| 123 | 4.29 | Br 97% | 0.49 | 0.51 | 0.54 | 0.51 |
| 124 | 4.33 | Br 86% | 0.39 | 0.39 | 0.41 | 0.39 |
| 125 | 4.50 | K 66% | 1.85 | 1.08 | 1.93 | 1.62 |
| 126 | 4.64 | Br 78% | 0.59 | 0.52 | 0.91 | 0.68 |
| 127 | 4.67 | Br 95% | 0.11 | 0.37 | 0.37 | 0.28 |
| 128 | 4.72 | Br 78% | 0.49 | 0.57 | 0.71 | 0.59 |
| 129 | 4.74 | Br 79% | 0.70 | 0.70 | 0.58 | 0.66 |
| 130 | 4.76 | Br 79% | 0.48 | 0.54 | 0.66 | 0.56 |
| 131 | 4.77 | Br 79% | 0.50 | 0.54 | 0.67 | 0.57 |
| 132 | 4.78 | Br 94% | 0.44 | 0.47 | 0.40 | 0.44 |
| 133 | 4.79 | Br 85% | 0.49 | 0.48 | 0.53 | 0.50 |
| 134 | 4.81 | Br 82% | 0.60 | 0.57 | 0.60 | 0.59 |
| 135 | 4.82 | Br 87% | 0.34 | 0.38 | 0.65 | 0.45 |
| 136 | 4.84 | Br 97% | 0.25 | 0.31 | 0.44 | 0.33 |
| 137 | 4.85 | Br 92% | 0.30 | 0.41 | 0.53 | 0.41 |
| 138 | 4.89 | Br 87% | 0.23 | 0.33 | 0.63 | 0.39 |
| 139 | 4.94 | Br 67% | 0.82 | 0.59 | 0.74 | 0.72 |
| 140 | 4.99 | Br 54% | 0.55 | 0.62 | 0.57 | 0.58 |
| 141 | 4.99 | Br 51% | 0.55 | 0.62 | 0.57 | 0.58 |
| 142 | 5.02 | Br 56% | 0.47 | 0.58 | 0.50 | 0.52 |
| 143 | 5.10 | K 44% | 0.79 | 0.77 | 1.25 | 0.94 |
| 144 | 5.30 | Y 51% | 0.27 | 0.54 | 0.24 | 0.35 |
| 145 | 5.32 | Y 53% | 0.29 | 0.47 | 0.48 | 0.41 |
| 146 | 5.36 | Y 52% | 0.34 | 0.53 | 0.30 | 0.39 |
| 147 | 5.44 | Y 50% | 0.30 | 0.47 | 0.54 | 0.44 |
| 148 | 5.45 | Y 54% | 0.43 | 0.36 | 0.32 | 0.37 |
| 149 | 5.54 | Y 55% | 0.34 | 0.46 | 0.38 | 0.40 |
| 150 | 5.58 | Y 55% | 0.42 | 0.50 | 0.23 | 0.38 |
| 151 | 5.63 | Y 54% | 0.40 | 0.30 | 0.42 | 0.38 |
| 152 | 5.64 | Y 53% | 0.27 | 0.48 | 0.67 | 0.47 |
| 153 | 5.67 | Y 54% | 0.29 | 0.44 | 0.58 | 0.44 |
| 154 | 5.78 | Y 55% | 0.48 | 0.51 | 0.56 | 0.52 |
| 155 | 5.84 | Y 51% | 0.40 | 0.42 | 0.22 | 0.35 |
| 156 | 5.96 | Br 83% | 0.38 | 0.10 | 0.04 | 0.17 |
| 157 | 5.98 | Y 58% | 0.38 | 0.42 | 0.31 | 0.37 |
| 158 | 6.12 | Br 61% | 0.16 | 0.29 | 0.12 | 0.19 |
| 159 | 6.20 | Br 57% | 0.30 | 0.33 | 0.45 | 0.36 |
| 160 | 6.23 | Y 58% | 0.27 | 0.35 | 0.60 | 0.41 |
| 161 | 6.30 | Y 62% | 0.26 | 0.37 | 0.33 | 0.32 |
| 162 | 6.34 | Y 55% | 0.36 | 0.39 | 0.55 | 0.43 |
| 163 | 6.39 | Y 63% | 0.26 | 0.32 | 0.31 | 0.30 |
| 164 | 6.45 | Y 64% | 0.27 | 0.23 | 0.31 | 0.27 |
| 165 | 6.47 | Y 64% | 0.33 | 0.44 | 0.25 | 0.34 |
| 166 | 6.53 | Y 64% | 0.35 | 0.34 | 0.30 | 0.33 |
| 167 | 6.56 | Y 68% | 0.31 | 0.40 | 0.27 | 0.33 |
| 168 | 6.61 | Y 66% | 0.32 | 0.36 | 0.25 | 0.31 |
| 169 | 6.63 | Y 66% | 0.27 | 0.36 | 0.32 | 0.32 |
| 170 | 6.68 | Y 68% | 0.20 | 0.31 | 0.45 | 0.32 |
| 171 | 6.73 | Y 67% | 0.24 | 0.35 | 0.44 | 0.34 |
| 172 | 6.76 | Y 66% | 0.20 | 0.21 | 0.43 | 0.28 |
| 173 | 6.85 | Y 70% | 0.34 | 0.37 | 0.32 | 0.34 |
| 174 | 6.90 | Y 69% | 0.25 | 0.36 | 0.53 | 0.38 |
| 175 | 6.94 | Y 66% | 0.20 | 0.31 | 0.46 | 0.32 |
| 176 | 7.01 | Y 63% | 0.18 | 0.25 | 0.16 | 0.20 |
| 177 | 7.10 | Y 67% | 0.22 | 0.24 | 0.46 | 0.31 |
| 178 | 7.23 | Y 63% | 0.20 | 0.24 | 0.10 | 0.18 |
| 179 | 7.39 | Br 57% | 0.44 | 0.07 | −0.24 | 0.09 |
| 180 | 7.62 | Br 58% | 0.22 | 0.28 | 0.48 | 0.33 |

Over the whole mesh, with the branches numbered by frequency at each wave vector:

| Branch | Range (THz) | Mean γ | Its standard deviation | Heat capacity at 300 K (k) | Mostly |
| --- | --- | --- | --- | --- | --- |
| 1 | 0.04i to 0.30 | −4.85 | 4.70 | 0.958 | Br 68% |
| 2 | 0.11 to 0.45 | 1.95 | 1.32 | 1.000 | Br 63% |
| 3 | 0.20 to 0.50 | 1.64 | 1.33 | 1.000 | Br 58% |
| 4 | 0.31 to 0.54 | 1.92 | 1.12 | 1.000 | Br 58% |
| 5 | 0.42 to 0.57 | 1.86 | 0.59 | 0.999 | Br 59% |
| 6 | 0.45 to 0.60 | 1.86 | 0.85 | 0.999 | Br 60% |
| 7 | 0.51 to 0.64 | 2.21 | 0.68 | 0.999 | Br 62% |
| 8 | 0.56 to 0.65 | 2.32 | 0.42 | 0.999 | Br 61% |
| 9 | 0.60 to 0.70 | 2.39 | 0.49 | 0.999 | Br 59% |
| 10 | 0.64 to 0.72 | 2.38 | 0.49 | 0.999 | Br 58% |
| 11 | 0.67 to 0.75 | 2.24 | 0.49 | 0.999 | Br 61% |
| 12 | 0.69 to 0.78 | 2.21 | 0.41 | 0.999 | Br 62% |
| 13 | 0.71 to 0.81 | 2.19 | 0.33 | 0.999 | Br 63% |
| 14 | 0.76 to 0.83 | 2.15 | 0.35 | 0.999 | Br 64% |
| 15 | 0.78 to 0.87 | 2.06 | 0.37 | 0.999 | Br 63% |
| 16 | 0.81 to 0.89 | 2.07 | 0.32 | 0.998 | Br 64% |
| 17 | 0.84 to 0.91 | 1.99 | 0.29 | 0.998 | Br 65% |
| 18 | 0.88 to 0.95 | 1.98 | 0.35 | 0.998 | Br 65% |
| 19 | 0.92 to 0.98 | 1.91 | 0.24 | 0.998 | Br 64% |
| 20 | 0.94 to 1.01 | 1.83 | 0.27 | 0.998 | Br 64% |
| 21 | 0.96 to 1.04 | 1.81 | 0.22 | 0.998 | Br 67% |
| 22 | 0.97 to 1.07 | 1.71 | 0.23 | 0.998 | Br 66% |
| 23 | 1.00 to 1.09 | 1.61 | 0.23 | 0.998 | Br 65% |
| 24 | 1.02 to 1.12 | 1.56 | 0.20 | 0.998 | Br 66% |
| 25 | 1.06 to 1.14 | 1.52 | 0.19 | 0.997 | Br 66% |
| 26 | 1.08 to 1.16 | 1.49 | 0.20 | 0.997 | Br 67% |
| 27 | 1.11 to 1.18 | 1.37 | 0.20 | 0.997 | Br 66% |
| 28 | 1.15 to 1.21 | 1.30 | 0.17 | 0.997 | Br 67% |
| 29 | 1.17 to 1.25 | 1.23 | 0.17 | 0.997 | Br 67% |
| 30 | 1.20 to 1.27 | 1.13 | 0.17 | 0.997 | Br 69% |
| 31 | 1.22 to 1.30 | 1.09 | 0.16 | 0.997 | Br 69% |
| 32 | 1.26 to 1.33 | 0.98 | 0.16 | 0.996 | Br 70% |
| 33 | 1.29 to 1.35 | 1.01 | 0.18 | 0.996 | Br 72% |
| 34 | 1.31 to 1.36 | 0.98 | 0.15 | 0.996 | Br 73% |
| 35 | 1.32 to 1.37 | 0.99 | 0.15 | 0.996 | Br 74% |
| 36 | 1.34 to 1.39 | 1.09 | 0.21 | 0.996 | Br 74% |
| 37 | 1.37 to 1.40 | 1.13 | 0.20 | 0.996 | Br 75% |
| 38 | 1.38 to 1.42 | 1.04 | 0.14 | 0.996 | Br 74% |
| 39 | 1.40 to 1.43 | 1.03 | 0.13 | 0.996 | Br 73% |
| 40 | 1.42 to 1.45 | 1.02 | 0.14 | 0.996 | Br 73% |
| 41 | 1.43 to 1.48 | 1.03 | 0.15 | 0.996 | Br 73% |
| 42 | 1.46 to 1.49 | 1.05 | 0.17 | 0.995 | Br 75% |
| 43 | 1.47 to 1.51 | 1.01 | 0.15 | 0.995 | Br 76% |
| 44 | 1.49 to 1.53 | 0.97 | 0.14 | 0.995 | Br 76% |
| 45 | 1.51 to 1.55 | 0.98 | 0.14 | 0.995 | Br 75% |
| 46 | 1.53 to 1.56 | 0.95 | 0.12 | 0.995 | Br 74% |
| 47 | 1.55 to 1.59 | 0.97 | 0.12 | 0.995 | Br 75% |
| 48 | 1.57 to 1.61 | 0.97 | 0.14 | 0.995 | Br 76% |
| 49 | 1.58 to 1.63 | 0.94 | 0.15 | 0.994 | Br 75% |
| 50 | 1.61 to 1.67 | 0.96 | 0.12 | 0.994 | Br 78% |
| 51 | 1.62 to 1.69 | 1.00 | 0.12 | 0.994 | Br 80% |
| 52 | 1.64 to 1.71 | 0.91 | 0.13 | 0.994 | Br 80% |
| 53 | 1.67 to 1.74 | 0.98 | 0.14 | 0.994 | Br 81% |
| 54 | 1.68 to 1.78 | 1.05 | 0.11 | 0.994 | Br 83% |
| 55 | 1.73 to 1.79 | 1.07 | 0.11 | 0.993 | Br 85% |
| 56 | 1.75 to 1.81 | 1.12 | 0.13 | 0.993 | Br 85% |
| 57 | 1.78 to 1.84 | 1.07 | 0.13 | 0.993 | Br 84% |
| 58 | 1.80 to 1.86 | 1.12 | 0.14 | 0.993 | Br 85% |
| 59 | 1.82 to 1.88 | 0.94 | 0.12 | 0.993 | Br 85% |
| 60 | 1.85 to 1.91 | 1.00 | 0.15 | 0.992 | Br 84% |
| 61 | 1.89 to 1.94 | 0.87 | 0.14 | 0.992 | Br 83% |
| 62 | 1.92 to 1.97 | 0.86 | 0.11 | 0.992 | Br 84% |
| 63 | 1.96 to 2.04 | 0.98 | 0.13 | 0.992 | Br 85% |
| 64 | 2.00 to 2.06 | 0.87 | 0.11 | 0.991 | Br 84% |
| 65 | 2.03 to 2.08 | 0.98 | 0.22 | 0.991 | Br 84% |
| 66 | 2.07 to 2.14 | 0.84 | 0.18 | 0.991 | Br 84% |
| 67 | 2.10 to 2.17 | 0.76 | 0.13 | 0.990 | Br 84% |
| 68 | 2.11 to 2.19 | 0.74 | 0.15 | 0.990 | Br 83% |
| 69 | 2.17 to 2.23 | 0.73 | 0.13 | 0.990 | Br 83% |
| 70 | 2.20 to 2.26 | 0.77 | 0.13 | 0.989 | Br 84% |
| 71 | 2.22 to 2.29 | 0.85 | 0.10 | 0.989 | Br 86% |
| 72 | 2.25 to 2.31 | 0.96 | 0.13 | 0.989 | Br 85% |
| 73 | 2.29 to 2.34 | 0.88 | 0.15 | 0.989 | Br 83% |
| 74 | 2.33 to 2.39 | 0.89 | 0.11 | 0.988 | Br 84% |
| 75 | 2.38 to 2.44 | 0.92 | 0.16 | 0.988 | Br 84% |
| 76 | 2.41 to 2.47 | 0.84 | 0.09 | 0.987 | Br 85% |
| 77 | 2.46 to 2.50 | 0.80 | 0.06 | 0.987 | Br 83% |
| 78 | 2.47 to 2.52 | 0.86 | 0.06 | 0.987 | Br 85% |
| 79 | 2.52 to 2.58 | 0.71 | 0.09 | 0.986 | Br 81% |
| 80 | 2.54 to 2.62 | 0.56 | 0.06 | 0.986 | Br 80% |
| 81 | 2.61 to 2.65 | 0.62 | 0.10 | 0.985 | Br 80% |
| 82 | 2.64 to 2.70 | 0.55 | 0.09 | 0.985 | Br 78% |
| 83 | 2.68 to 2.73 | 0.61 | 0.07 | 0.984 | Br 72% |
| 84 | 2.72 to 2.77 | 0.59 | 0.06 | 0.984 | Br 72% |
| 85 | 2.76 to 2.81 | 0.65 | 0.07 | 0.984 | Br 77% |
| 86 | 2.78 to 2.86 | 0.56 | 0.07 | 0.983 | Br 74% |
| 87 | 2.82 to 2.90 | 0.57 | 0.13 | 0.983 | Br 75% |
| 88 | 2.89 to 2.94 | 0.56 | 0.14 | 0.982 | Br 76% |
| 89 | 2.92 to 2.97 | 0.50 | 0.09 | 0.982 | Br 75% |
| 90 | 2.96 to 2.99 | 0.57 | 0.12 | 0.981 | Br 77% |
| 91 | 2.99 to 3.03 | 0.40 | 0.09 | 0.981 | Br 75% |
| 92 | 3.01 to 3.05 | 0.45 | 0.12 | 0.981 | Br 76% |
| 93 | 3.03 to 3.08 | 0.44 | 0.09 | 0.980 | Br 75% |
| 94 | 3.08 to 3.12 | 0.56 | 0.03 | 0.980 | Br 75% |
| 95 | 3.32 to 3.36 | 0.64 | 0.02 | 0.977 | Br 83% |
| 96 | 3.48 to 3.49 | 0.92 | 0.02 | 0.974 | Br 75% |
| 97 | 3.68 to 3.70 | 0.91 | 0.06 | 0.971 | Br 52% |
| 98 | 3.75 to 3.78 | 0.61 | 0.13 | 0.970 | Br 78% |
| 99 | 3.78 to 3.79 | 0.69 | 0.09 | 0.970 | Br 90% |
| 100 | 3.79 to 3.81 | 0.88 | 0.12 | 0.970 | Br 79% |
| 101 | 3.81 to 3.83 | 0.56 | 0.12 | 0.969 | Br 87% |
| 102 | 3.84 to 3.85 | 0.37 | 0.06 | 0.969 | Br 92% |
| 103 | 3.85 to 3.86 | 0.40 | 0.07 | 0.969 | Br 93% |
| 104 | 3.86 to 3.88 | 0.36 | 0.09 | 0.969 | Br 88% |
| 105 | 3.87 to 3.89 | 0.41 | 0.08 | 0.968 | Br 92% |
| 106 | 3.89 to 3.91 | 0.42 | 0.08 | 0.968 | Br 92% |
| 107 | 3.91 to 3.94 | 0.39 | 0.10 | 0.968 | Br 91% |
| 108 | 3.93 to 3.95 | 0.38 | 0.06 | 0.968 | Br 92% |
| 109 | 3.94 to 3.97 | 0.43 | 0.05 | 0.967 | Br 94% |
| 110 | 3.96 to 3.99 | 0.44 | 0.04 | 0.967 | Br 94% |
| 111 | 3.97 to 4.00 | 0.43 | 0.05 | 0.967 | Br 93% |
| 112 | 3.99 to 4.02 | 0.42 | 0.04 | 0.967 | Br 94% |
| 113 | 4.00 to 4.04 | 0.46 | 0.03 | 0.966 | Br 95% |
| 114 | 4.02 to 4.06 | 0.47 | 0.05 | 0.966 | Br 95% |
| 115 | 4.05 to 4.10 | 0.46 | 0.03 | 0.965 | Br 95% |
| 116 | 4.08 to 4.11 | 0.46 | 0.04 | 0.965 | Br 95% |
| 117 | 4.10 to 4.14 | 0.50 | 0.02 | 0.965 | Br 95% |
| 118 | 4.12 to 4.17 | 0.50 | 0.02 | 0.964 | Br 95% |
| 119 | 4.14 to 4.20 | 0.52 | 0.03 | 0.964 | Br 95% |
| 120 | 4.18 to 4.23 | 0.49 | 0.02 | 0.963 | Br 96% |
| 121 | 4.22 to 4.25 | 0.53 | 0.03 | 0.963 | Br 96% |
| 122 | 4.26 to 4.28 | 0.53 | 0.02 | 0.962 | Br 96% |
| 123 | 4.27 to 4.31 | 0.53 | 0.04 | 0.962 | Br 95% |
| 124 | 4.32 to 4.35 | 0.42 | 0.04 | 0.961 | Br 87% |
| 125 | 4.47 to 4.52 | 1.58 | 0.02 | 0.958 | K 64% |
| 126 | 4.64 to 4.67 | 0.42 | 0.13 | 0.955 | Br 89% |
| 127 | 4.67 to 4.70 | 0.52 | 0.16 | 0.955 | Br 86% |
| 128 | 4.70 to 4.73 | 0.51 | 0.06 | 0.954 | Br 87% |
| 129 | 4.73 to 4.74 | 0.61 | 0.05 | 0.954 | Br 77% |
| 130 | 4.74 to 4.77 | 0.59 | 0.07 | 0.953 | Br 81% |
| 131 | 4.77 to 4.78 | 0.55 | 0.08 | 0.953 | Br 80% |
| 132 | 4.77 to 4.79 | 0.52 | 0.08 | 0.953 | Br 84% |
| 133 | 4.79 to 4.80 | 0.48 | 0.09 | 0.952 | Br 87% |
| 134 | 4.80 to 4.82 | 0.51 | 0.09 | 0.952 | Br 85% |
| 135 | 4.81 to 4.83 | 0.51 | 0.10 | 0.952 | Br 86% |
| 136 | 4.83 to 4.85 | 0.43 | 0.05 | 0.952 | Br 90% |
| 137 | 4.85 to 4.86 | 0.37 | 0.02 | 0.951 | Br 94% |
| 138 | 4.88 to 4.90 | 0.41 | 0.02 | 0.950 | Br 86% |
| 139 | 4.94 to 4.96 | 0.71 | 0.04 | 0.949 | Br 62% |
| 140 | 4.96 to 4.99 | 0.63 | 0.04 | 0.949 | Br 55% |
| 141 | 4.99 to 5.02 | 0.54 | 0.03 | 0.948 | Br 55% |
| 142 | 5.02 to 5.04 | 0.53 | 0.03 | 0.948 | Br 55% |
| 143 | 5.06 to 5.10 | 0.92 | 0.02 | 0.947 | K 43% |
| 144 | 5.28 to 5.32 | 0.40 | 0.04 | 0.942 | Y 50% |
| 145 | 5.31 to 5.36 | 0.42 | 0.02 | 0.941 | Y 52% |
| 146 | 5.34 to 5.44 | 0.37 | 0.03 | 0.940 | Y 52% |
| 147 | 5.43 to 5.48 | 0.42 | 0.04 | 0.939 | Y 53% |
| 148 | 5.45 to 5.55 | 0.39 | 0.04 | 0.938 | Y 53% |
| 149 | 5.51 to 5.58 | 0.38 | 0.03 | 0.937 | Y 53% |
| 150 | 5.57 to 5.61 | 0.43 | 0.04 | 0.936 | Y 53% |
| 151 | 5.60 to 5.68 | 0.45 | 0.04 | 0.935 | Y 54% |
| 152 | 5.64 to 5.75 | 0.43 | 0.04 | 0.934 | Y 55% |
| 153 | 5.67 to 5.80 | 0.41 | 0.05 | 0.932 | Y 55% |
| 154 | 5.77 to 5.87 | 0.40 | 0.05 | 0.931 | Y 55% |
| 155 | 5.80 to 5.96 | 0.31 | 0.06 | 0.929 | Br 50% |
| 156 | 5.93 to 6.04 | 0.25 | 0.05 | 0.927 | Br 68% |
| 157 | 5.99 to 6.11 | 0.32 | 0.05 | 0.925 | Br 49% |
| 158 | 6.10 to 6.19 | 0.29 | 0.06 | 0.923 | Br 56% |
| 159 | 6.14 to 6.24 | 0.35 | 0.04 | 0.922 | Br 51% |
| 160 | 6.18 to 6.29 | 0.36 | 0.03 | 0.921 | Y 53% |
| 161 | 6.24 to 6.32 | 0.36 | 0.03 | 0.920 | Y 55% |
| 162 | 6.28 to 6.37 | 0.33 | 0.03 | 0.919 | Y 60% |
| 163 | 6.32 to 6.43 | 0.34 | 0.03 | 0.918 | Y 61% |
| 164 | 6.38 to 6.45 | 0.32 | 0.02 | 0.917 | Y 64% |
| 165 | 6.42 to 6.53 | 0.31 | 0.03 | 0.915 | Y 65% |
| 166 | 6.48 to 6.59 | 0.31 | 0.03 | 0.914 | Y 65% |
| 167 | 6.52 to 6.64 | 0.32 | 0.02 | 0.913 | Y 67% |
| 168 | 6.57 to 6.68 | 0.32 | 0.02 | 0.911 | Y 67% |
| 169 | 6.64 to 6.72 | 0.32 | 0.02 | 0.910 | Y 67% |
| 170 | 6.67 to 6.76 | 0.34 | 0.02 | 0.909 | Y 68% |
| 171 | 6.73 to 6.82 | 0.32 | 0.02 | 0.908 | Y 67% |
| 172 | 6.76 to 6.86 | 0.34 | 0.02 | 0.906 | Y 69% |
| 173 | 6.83 to 6.93 | 0.32 | 0.03 | 0.905 | Y 67% |
| 174 | 6.88 to 7.00 | 0.31 | 0.03 | 0.903 | Y 66% |
| 175 | 6.94 to 7.09 | 0.30 | 0.03 | 0.901 | Y 66% |
| 176 | 7.01 to 7.21 | 0.29 | 0.04 | 0.899 | Y 65% |
| 177 | 7.10 to 7.30 | 0.22 | 0.07 | 0.896 | Y 61% |
| 178 | 7.21 to 7.42 | 0.21 | 0.06 | 0.893 | Y 54% |
| 179 | 7.39 to 7.49 | 0.14 | 0.04 | 0.890 | Br 53% |
| 180 | 7.62 to 7.70 | 0.34 | 0.01 | 0.884 | Br 56% |

#### Expansion to first order

Warming at a fixed cell builds up a thermal pressure, positive in compression, whose slope with temperature is Σ c·γᵢ/V over the modes, where c is a mode's heat capacity. Letting the cell yield turns that into α = S·Σ c·γ/V. At 300 K, Cv = 2.9063 k per atom and V = 33.490 Å³ per atom, so Cv/V = 1.1982 MPa/K.

| Direction | γ, weighted by heat capacity | Thermal pressure's slope (MPa/K) | α (10⁻⁶/K) |
| --- | --- | --- | --- |
| xx | 0.697 | 0.836 | 20.49 |
| yy | 0.669 | 0.802 | 5.46 |
| zz | 1.050 | 1.258 | 60.82 |
| yz | 0.114 | 0.136 | 0.97 |
| xz | −0.171 | −0.205 | −56.61 |
| xy | −0.125 | −0.150 | −68.94 |

The first three add up to a volume coefficient of 86.8×10⁻⁶/K, and the shears are engineering strains. The tensor's principal values are −26.1, 33.2, 79.7×10⁻⁶/K. Zero-point motion alone swells the static cell by 0.47% in volume. The heat capacity at constant pressure adds T·V·α·C·α, which is 0.0874 k per atom at 300 K.

| T (K) | γ = αBV/Cv | α along a (10⁻⁶/K) | along b | along c | α volume | Volume over the static one (%) | Cp (J/(K mol of atoms)) |
| --- | --- | --- | --- | --- | --- | --- | --- |
| 30 | 1.295 | 8.35 | −22.08 | 35.98 | 46.55 | 0.537 | 8.026 |
| 40 | 1.165 | 11.01 | −20.22 | 39.98 | 55.38 | 0.588 | 10.623 |
| 50 | 1.074 | 12.98 | −18.57 | 42.80 | 61.87 | 0.647 | 12.884 |
| 75 | 0.944 | 16.11 | −15.53 | 47.09 | 72.19 | 0.816 | 17.138 |
| 100 | 0.883 | 17.81 | −13.70 | 49.33 | 77.77 | 1.004 | 19.783 |
| 125 | 0.851 | 18.79 | −12.60 | 50.59 | 80.98 | 1.203 | 21.429 |
| 150 | 0.832 | 19.40 | −11.91 | 51.36 | 82.95 | 1.408 | 22.496 |
| 200 | 0.813 | 20.06 | −11.14 | 52.19 | 85.10 | 1.829 | 23.746 |
| 250 | 0.803 | 20.39 | −10.75 | 52.60 | 86.17 | 2.257 | 24.441 |
| 300 | 0.798 | 20.57 | −10.53 | 52.83 | 86.77 | 2.690 | 24.890 |
| 350 | 0.795 | 20.69 | −10.40 | 52.98 | 87.14 | 3.125 | 25.216 |

Under 30 K the mesh is too coarse for the few modes that count. By 400 K the strain from warming has passed 1.7% in the mean or 3% in one direction, and a theory of first order gives no value.

#### The quasi-harmonic approximation over volume

At each of these volumes the cell's shape and the atoms were relaxed in the static potential, and the phonons were calculated again. Energies are in meV per atom, the static one being measured from the static minimum.

| Change (%) | Volume (Å³/atom) | Static energy | Static pressure (GPa) | Lowest mode (THz) | Mean (THz) | Phonons' free energy at 0 K | 300 K | 600 K | 900 K | In the fit |
| --- | --- | --- | --- | --- | --- | --- | --- | --- | --- | --- |
| −3.5 | 32.317 | 1.58 | 0.459 | 0.04 | 3.406 | 21.13 | −62.99 | −235.40 | −447.96 | yes |
| −2.0 | 32.820 | 0.49 | 0.240 | 0.02 | 3.374 | 20.93 | −64.11 | −237.61 | −451.27 | yes |
| −1.0 | 33.155 | 0.12 | 0.115 | 0.02i | 3.354 | 20.81 | −64.88 | −239.13 | −453.55 | yes |
| 0.0 | 33.490 | 0.00 | 0.000 | 0.03i | 3.336 | 20.69 | −65.56 | −240.47 | −455.54 | yes |
| 1.0 | 33.825 | 0.11 | −0.105 | 0.05i | 3.319 | 20.59 | −66.14 | −241.61 | −457.24 | yes |
| 2.0 | 34.159 | 0.43 | −0.200 | 0.05i | 3.304 | 20.50 | −66.63 | −242.58 | −458.68 | yes |
| 3.5 | 34.662 | 1.26 | −0.325 | 0.15i | 3.285 | 20.38 | −67.21 | −243.71 | −460.37 | yes |
| 5.0 | 35.164 | 2.45 | −0.429 | 0.22i | 3.263 | 20.24 | −68.16 | −245.59 | −463.18 | no |
| 7.0 | 35.834 | 4.48 | −0.535 | 0.27i | 3.242 | 20.11 | −68.96 | −247.13 | −465.47 | no |
| 9.5 | 36.671 | 7.53 | −0.625 | 0.30i | 3.222 | 19.99 | −69.79 | −248.73 | −467.83 | no |

Modes that are imaginary or under 0.1 THz are left out of the sums, and take their entropy with them. So the fit uses the longest run of volumes round the static one in which a real lowest mode keeps a third of its frequency, the share that is left out changes by under 0.05%, the cell relaxed, and the results lie on smooth curves.

The static energy is fitted by a third-order Birch–Murnaghan curve, which gives the calculated pressures within 0.01 GPa, and the phonons' free energy by a parabola, which misses it at 300 K by at most 0.061 meV per atom. Their sum F is least at the equilibrium volume. There B = V·∂²F/∂V², α = (∂s/∂V)/B with s the entropy, and Cp = Cv + T·V·B·α².

| T (K) | Volume (Å³/atom) | B (GPa) | α volume (10⁻⁶/K) | The same to first order | Cp (J/(K mol of atoms)) |
| --- | --- | --- | --- | --- | --- |
| 0 | 33.6420 | 11.0 | 0.0 | 0.0 | 0.000 |
| 50 | 33.6971 | 11.2 | 55.2 | 61.9 | 12.875 |
| 75 | 33.7469 | 11.3 | 62.7 | 72.2 | 17.098 |
| 100 | 33.8014 | 11.4 | 65.5 | 77.8 | 19.705 |
| 125 | 33.8571 | 11.5 | 65.9 | 81.0 | 21.308 |
| 150 | 33.9128 | 11.7 | 65.2 | 83.0 | 22.330 |
| 200 | 34.0212 | 11.9 | 62.2 | 85.1 | 23.481 |
| 250 | 34.1238 | 12.3 | 58.4 | 86.2 | 24.069 |
| 300 | 34.2205 | 12.6 | 54.6 | 86.8 | 24.405 |
| 350 | 34.3107 | 13.0 | 50.8 | 87.1 | 24.613 |
| 400 | 34.3951 | 13.4 | 47.2 | none | 24.747 |
| 450 | 34.4730 | 13.8 | 43.9 | none | 24.838 |
| 500 | 34.5463 | 14.2 | 40.8 | none | 24.900 |

By 600 K the least free energy has left the volumes in the fit, and no value is given.

#### Error bars

The first-order calculation was repeated with a supercell of 540 atoms, a mesh of 6×6×4 and strains of ±1.0%. Its lowest mode is 0.31i THz. At 300 K the two runs give the following.

| Run | α along a (10⁻⁶/K) | along b | along c | α volume | γ = αBV/Cv | Static B (GPa) | Cp (J/(K mol of atoms)) | Entropy (J/(K mol of atoms)) |
| --- | --- | --- | --- | --- | --- | --- | --- | --- |
| Main | 20.57 | −10.53 | 52.83 | 86.77 | 0.80 | 11.02 | 24.89 | 46.82 |
| Repeated | 18.62 | −3.92 | 51.97 | 83.90 | 0.78 | 11.08 | 24.72 | 46.63 |

The fit over volume was repeated without an outer volume.

| Fit | B (GPa) | α volume (10⁻⁶/K) |
| --- | --- | --- |
| All volumes | 12.60 | 54.57 |
| Without the smallest | 13.56 | 49.25 |

The potential was tested against r²SCAN+rVV10 in a cell of 60 atoms of ordering F2-2, at rest and with every atom moved at random by about 0.06 Å along each axis, one way and then the opposite way. The part of the forces that changes sign is harmonic, and the part that keeps its sign is anharmonic.

| Part | DFT's rms force (eV/Å) | The potential's over DFT's, by least squares | Rms miss |
| --- | --- | --- | --- |
| Harmonic | 0.4524 | 1.01 | 2% |
| Anharmonic | 0.0941 | 1.01 | 3% |

Scaling each set of constants to match DFT gives a further row. The expansion goes as the cubic constants over the square of the harmonic ones, γ as their plain ratio, B as the harmonic ones, and the entropy as −1.5R times their logarithm.

| Value | Source | Arithmetic | Change |
| --- | --- | --- | --- |
| Volume expansion, first order (10⁻⁶/K) | supercell, mesh and strain | 83.90 − 86.77 | −2.87 |
| Volume expansion, first order (10⁻⁶/K) | the two theories | 54.57 − 86.77 | −32.20 |
| Volume expansion, first order (10⁻⁶/K) | the overall force ratio to DFT | 86.77 × (1.01²/1.01 − 1) | 0.87 |
| Volume expansion, quasi-harmonic over volume (10⁻⁶/K) | the two theories | 86.77 − 54.57 | 32.20 |
| Volume expansion, quasi-harmonic over volume (10⁻⁶/K) | the fit's range | 49.25 − 54.57 | −5.32 |
| Volume expansion, quasi-harmonic over volume (10⁻⁶/K) | the overall force ratio to DFT | 54.57 × (1.01²/1.01 − 1) | 0.55 |
| Grüneisen parameter, αBV/Cv | supercell, mesh and strain | 0.78 − 0.80 | −0.02 |
| Grüneisen parameter, αBV/Cv | the two theories | −32.20 × 0.0092, which is BV/Cv in 10⁶ K | −0.30 |
| Grüneisen parameter, αBV/Cv | the overall force ratio to DFT | 0.80 × (1.01/1.01 − 1) | 0.00 |
| Cp (J/(K mol of atoms)) | supercell, mesh and strain | 24.72 − 24.89 | −0.17 |
| Cp (J/(K mol of atoms)) | the expansion's bar | 2 × 32.34/138.92 × 0.73, which is Cp − Cv; 138.92 is the sum of the principal expansions without their signs | 0.34 |
| Vibrational entropy (J/(K mol of atoms)) | supercell, mesh and strain | 46.63 − 46.82 | −0.19 |
| Vibrational entropy (J/(K mol of atoms)) | the overall force ratio to DFT | 1.5R × ln 1.01 | 0.12 |
| Static bulk modulus (GPa) | supercell, mesh and strain | 11.08 − 11.02 | 0.06 |
| Static bulk modulus (GPa) | the overall force ratio to DFT | 11.02 × (1/1.01 − 1) | −0.11 |
| Bulk modulus, quasi-harmonic over volume (GPa) | the fit's range | 13.56 − 12.60 | 0.96 |
| Bulk modulus, quasi-harmonic over volume (GPa) | the overall force ratio to DFT | 12.60 × (1/1.01 − 1) | −0.12 |

A value's bar is the root of the sum of the squares of its changes, and at least one in the last place that is printed.

### The polymorph's values

| At 300 K | Value | Error bar | The bar covers | Spread among orderings |
| --- | --- | --- | --- | --- |
| Volume expansion, first order (10⁻⁶/K) | 84.7 | ±12.2 | supercell, mesh and strain; the two theories; the overall force ratio to DFT | 1.4 |
| Volume expansion, quasi-harmonic over volume (10⁻⁶/K) | 76.3 | ±12.6 | the two theories; the fit's range; the overall force ratio to DFT | 14.8 |
| Grüneisen parameter, αBV/Cv | 0.78 | ±0.11 | supercell, mesh and strain; the two theories; the overall force ratio to DFT | 0.01 |
| Cp (J/(K mol of atoms)) | 24.73 | ±0.15 | supercell, mesh and strain; the expansion's bar | 0.11 |
| Vibrational entropy (J/(K mol of atoms)) | 46.63 | ±0.18 | supercell, mesh and strain; the overall force ratio to DFT | 0.12 |
| Static bulk modulus (GPa) | 11.1 | ±0.1 | supercell, mesh and strain; the overall force ratio to DFT | 0.0 |
| Bulk modulus, quasi-harmonic over volume (GPa) | 10.5 | ±0.4 | the fit's range; the overall force ratio to DFT | 1.4 |
| Cp (J/(g K)) | 0.290 | ±0.002 | supercell, mesh and strain; the expansion's bar | 0.001 |
| Debye temperature of the hot limit, from the mean square frequency (K) | 241 | not calculated | nothing | 0 |

The linear expansion of ordering F2-1 at 300 K, to first order and in 10⁻⁶/K, is:

| Run | Along a | Along b | Along c | Least principal value | Middle | Greatest |
| --- | --- | --- | --- | --- | --- | --- |
| Main | 31.1 | 19.4 | 30.9 | 18.0 | 24.7 | 41.0 |
| Repeated with other settings | 27.3 | 21.7 | 32.2 | 18.5 | 24.4 | 40.2 |

As a test, six supercells were drawn from the harmonic phonons' own distribution of displacements, with zero-point motion. This is the rms force that the harmonic constants miss in them, as a share of the whole, at the first of 100, 300 and 600 K where it passes 40%. The test's supercell is smaller than the phonons', and has harmonic constants of its own. A large share need not shift an element's mean frequency much.

| T (K) | All atoms of ordering F2-1 | K | Br | Y | Ag | Au |
| --- | --- | --- | --- | --- | --- | --- |
| 300 | 33% | 60% | 31% | 28% | 59% | 55% |
| 600 | 46% | 53% | 44% | 38% | 61% | 75% |

| T (K) | All atoms of ordering F2-2 | K | Br | Y | Ag | Au |
| --- | --- | --- | --- | --- | --- | --- |
| 100 | 19% | 25% | 20% | 16% | 53% | 19% |
| 600 | 54% | 61% | 51% | 39% | 90% | 56% |

Each error bar is the weighted mean of the orderings' own. No bar covers anharmonicity beyond the quasi-harmonic level or the functional's error. The test against DFT enters only as overall ratios of the forces in a fixed cell, and strains nothing, so the potential's error can be far over these bars, most of all in the bulk modulus. With the force constants interpolated between the supercell's own wave vectors, ordering F2-1 has imaginary modes down to 0.07i THz, which are left out of any sum that meets them. At q = (−1/11, 1/11, −1/11) in the conventional cell's reciprocal axes, interpolation gives 0.07i THz, and a supercell that holds that wave vector gives 0.11 THz. So that mode is an artefact of the interpolation. With the force constants interpolated between the supercell's own wave vectors, ordering F2-2 has imaginary modes down to 0.06i THz, which are left out of any sum that meets them. At q = (−1/14, 1/14, −1/14) in the conventional cell's reciprocal axes, interpolation gives 0.06i THz, and a supercell that holds that wave vector gives 0.09 THz. So that mode is an artefact of the interpolation. In ordering F2-1 46% of the rms force at 600 K isn't harmonic, so its values at that temperature and above are rough. For K in ordering F2-1 60% of the rms force isn't harmonic at 300 K, so that element's motion is rough from there. In ordering F2-2 54% of the rms force at 600 K isn't harmonic, so its values at that temperature and above are rough. For Ag in ordering F2-2 53% of the rms force isn't harmonic at 100 K, so that element's motion is rough from there. No separate long-range electric term is added to the phonons, so the splitting of longitudinal from transverse optical modes is missing at Γ and rough near it. Values above room temperature assume that the phase survives.

## Thermal conductivity of the lattice of polymorph F2

The phonons here are calculated in the learned interatomic potential that was used for the structure search.

Phonons carry heat in two ways. Each mode travels as a particle until it is scattered, which gives κ = Σ c·v·v·τ/V from its heat capacity c, group velocity v and lifetime τ. Where branches lie closer together than their widths, heat also passes between them like a wave. That second part, the coherence, comes from the terms of the Green–Kubo formula that join two different branches at one wave vector, each weighted by a Lorentzian of their difference in frequency with the sum of their widths. It is negligible in simple crystals, but its share grows with temperature, and it can dominate in large or soft cells. Both need the modes' widths, and so the cubic part of the energy.

Polymorph F2 is an ensemble of orderings. The values are for ordering F2-1 (P1, 60 atoms) and ordering F2-2 (P1, 60 atoms), which stand for 68% and 32% of its weight at 300 K, each for itself and for any uncalculated orderings that are assigned to it. Its values are their averages with those weights, scaled to add up to one, at every temperature, and a spread is their weighted standard deviation. Each is a periodic ordering, so disorder within a crystal isn't included.

### Ordering F2-1

The structure (60 atoms in the primitive cell) is at rest in the potential, and its harmonic constants come from a supercell of 1200 atoms.

#### How anharmonic it is

Six supercells were drawn at each temperature from the harmonic phonons' own distribution of displacements, with zero-point motion and without modes under 0.3 THz. The measure is the rms of the force that the harmonic constants miss, over the rms of the whole force. The test's supercell is smaller than the phonons', and has harmonic constants of its own. Perturbation theory is taken here to be rough where that passes 0.4.

| T (K) | All atoms | K | Br | Y | Ag | Au |
| --- | --- | --- | --- | --- | --- | --- |
| 100 | 0.184 | 0.267 | 0.189 | 0.161 | 0.361 | 0.204 |
| 300 | 0.335 | 0.596 | 0.314 | 0.279 | 0.587 | 0.550 |
| 600 | 0.457 | 0.527 | 0.442 | 0.383 | 0.607 | 0.754 |

#### Third-order force constants

Each atom of the primitive cell was moved by ±0.03 Å along each axis, together with each atom within 6.59 Å of it, in a supercell of 120 atoms. That took 75,960 supercells. From the force F on a third atom, Φ = −[F(+,+) − F(+,−) − F(−,+) + F(−,−)]/(4h²), where h is the step. The constants were kept for the 36,108 ordered sets of three atoms, the first in the primitive cell, that all lie within that range of one another. They should not depend on the order of the three, and averaging over the orders changed them by 0.66%. They should also sum to zero over any one atom, since moving the whole crystal costs nothing. The cut-off breaks that rule slightly, and restoring it changed them by 0.98%.

#### Widths

A mode decays into two others, or merges with one, at a rate given by the golden rule, and its width is that rate over 2π. The sum runs over a mesh of 60 wave vectors, of which 31 are distinct, with tetrahedra for the conservation of energy. Natural isotopes add a width that doesn't depend on temperature. Widths here are full widths in THz, and a lifetime is τ = 1/(2π × width). These are the optical modes at Γ. The rule fails for a mode that is wider than its frequency, and overstates the isotopes' width in a flat branch. No separate long-range electric term is added to the phonons, so the splitting of longitudinal from transverse optical modes is missing at Γ and rough near it.

| Mode | THz | Width at 100 K | 300 K | 600 K | From isotopes | Lifetime at 300 K (ps) |
| --- | --- | --- | --- | --- | --- | --- |
| 4 | 0.47 | 0.0230 | 0.0711 | 0.1427 | 0.0000 | 2.24 |
| 5 | 0.55 | 0.0176 | 0.0542 | 0.1087 | 0.0000 | 2.94 |
| 6 | 0.58 | 0.0155 | 0.0477 | 0.0956 | 0.0000 | 3.34 |
| 7 | 0.60 | 0.0085 | 0.0264 | 0.0530 | 0.0000 | 6.03 |
| 8 | 0.65 | 0.0127 | 0.0394 | 0.0791 | 0.0000 | 4.04 |
| 9 | 0.68 | 0.0179 | 0.0553 | 0.1110 | 0.0000 | 2.88 |
| 10 | 0.72 | 0.0142 | 0.0442 | 0.0887 | 0.0001 | 3.60 |
| 11 | 0.75 | 0.0201 | 0.0643 | 0.1294 | 0.0000 | 2.47 |
| 12 | 0.75 | 0.0118 | 0.0373 | 0.0750 | 0.0000 | 4.26 |
| 13 | 0.78 | 0.0187 | 0.0587 | 0.1178 | 0.0000 | 2.71 |
| 14 | 0.81 | 0.0112 | 0.0350 | 0.0703 | 0.0000 | 4.54 |
| 15 | 0.83 | 0.0140 | 0.0437 | 0.0877 | 0.0000 | 3.64 |
| 16 | 0.86 | 0.0160 | 0.0500 | 0.1004 | 0.0000 | 3.18 |
| 17 | 0.90 | 0.0140 | 0.0443 | 0.0891 | 0.0001 | 3.58 |
| 18 | 0.91 | 0.0238 | 0.0744 | 0.1493 | 0.0000 | 2.14 |
| 19 | 0.95 | 0.0283 | 0.0876 | 0.1758 | 0.0001 | 1.82 |
| 20 | 1.01 | 0.0150 | 0.0473 | 0.0951 | 0.0001 | 3.36 |
| 21 | 1.07 | 0.0167 | 0.0518 | 0.1039 | 0.0001 | 3.07 |
| 22 | 1.09 | 0.0201 | 0.0640 | 0.1287 | 0.0001 | 2.49 |
| 23 | 1.10 | 0.0185 | 0.0573 | 0.1150 | 0.0001 | 2.77 |
| 24 | 1.13 | 0.0163 | 0.0510 | 0.1025 | 0.0001 | 3.12 |
| 25 | 1.16 | 0.0158 | 0.0505 | 0.1018 | 0.0001 | 3.14 |
| 26 | 1.17 | 0.0218 | 0.0681 | 0.1367 | 0.0001 | 2.34 |
| 27 | 1.20 | 0.0329 | 0.1011 | 0.2028 | 0.0001 | 1.57 |
| 28 | 1.21 | 0.0179 | 0.0552 | 0.1107 | 0.0001 | 2.88 |
| 29 | 1.24 | 0.0409 | 0.1249 | 0.2502 | 0.0001 | 1.27 |
| 30 | 1.26 | 0.0198 | 0.0614 | 0.1233 | 0.0001 | 2.59 |
| 31 | 1.28 | 0.0159 | 0.0499 | 0.1003 | 0.0001 | 3.18 |
| 32 | 1.33 | 0.0165 | 0.0520 | 0.1045 | 0.0002 | 3.05 |
| 33 | 1.34 | 0.0252 | 0.0777 | 0.1559 | 0.0001 | 2.04 |
| 34 | 1.36 | 0.0206 | 0.0635 | 0.1275 | 0.0003 | 2.49 |
| 35 | 1.37 | 0.0215 | 0.0685 | 0.1379 | 0.0001 | 2.32 |
| 36 | 1.39 | 0.0180 | 0.0567 | 0.1139 | 0.0002 | 2.80 |
| 37 | 1.42 | 0.0223 | 0.0695 | 0.1396 | 0.0004 | 2.28 |
| 38 | 1.43 | 0.0212 | 0.0665 | 0.1336 | 0.0004 | 2.38 |
| 39 | 1.44 | 0.0275 | 0.0888 | 0.1790 | 0.0003 | 1.79 |
| 40 | 1.44 | 0.0256 | 0.0819 | 0.1649 | 0.0002 | 1.94 |
| 41 | 1.48 | 0.0176 | 0.0555 | 0.1115 | 0.0006 | 2.84 |
| 42 | 1.49 | 0.0178 | 0.0558 | 0.1122 | 0.0004 | 2.83 |
| 43 | 1.52 | 0.0181 | 0.0569 | 0.1144 | 0.0004 | 2.78 |
| 44 | 1.52 | 0.0196 | 0.0620 | 0.1246 | 0.0008 | 2.54 |
| 45 | 1.54 | 0.0174 | 0.0554 | 0.1114 | 0.0003 | 2.86 |
| 46 | 1.55 | 0.0196 | 0.0612 | 0.1229 | 0.0002 | 2.60 |
| 47 | 1.56 | 0.0283 | 0.0881 | 0.1768 | 0.0002 | 1.80 |
| 48 | 1.62 | 0.0164 | 0.0515 | 0.1034 | 0.0006 | 3.06 |
| 49 | 1.63 | 0.0191 | 0.0599 | 0.1205 | 0.0005 | 2.64 |
| 50 | 1.64 | 0.0172 | 0.0538 | 0.1081 | 0.0005 | 2.93 |
| 51 | 1.65 | 0.0185 | 0.0579 | 0.1164 | 0.0004 | 2.73 |
| 52 | 1.65 | 0.0162 | 0.0511 | 0.1029 | 0.0002 | 3.10 |
| 53 | 1.68 | 0.0237 | 0.0741 | 0.1489 | 0.0004 | 2.14 |
| 54 | 1.69 | 0.0193 | 0.0607 | 0.1219 | 0.0005 | 2.60 |
| 55 | 1.71 | 0.0206 | 0.0642 | 0.1290 | 0.0004 | 2.46 |
| 56 | 1.74 | 0.0257 | 0.0799 | 0.1604 | 0.0010 | 1.97 |
| 57 | 1.77 | 0.0206 | 0.0650 | 0.1306 | 0.0004 | 2.43 |
| 58 | 1.78 | 0.0236 | 0.0738 | 0.1483 | 0.0005 | 2.14 |
| 59 | 1.79 | 0.0157 | 0.0491 | 0.0987 | 0.0004 | 3.21 |
| 60 | 1.84 | 0.0320 | 0.0996 | 0.2000 | 0.0008 | 1.59 |
| 61 | 1.92 | 0.0239 | 0.0755 | 0.1519 | 0.0005 | 2.09 |
| 62 | 1.94 | 0.0432 | 0.1350 | 0.2712 | 0.0005 | 1.17 |
| 63 | 1.98 | 0.0350 | 0.1084 | 0.2175 | 0.0007 | 1.46 |
| 64 | 2.02 | 0.0366 | 0.1133 | 0.2273 | 0.0004 | 1.40 |
| 65 | 2.05 | 0.0298 | 0.0936 | 0.1880 | 0.0010 | 1.68 |
| 66 | 2.10 | 0.0374 | 0.1160 | 0.2328 | 0.0002 | 1.37 |
| 67 | 2.13 | 0.0322 | 0.1005 | 0.2019 | 0.0008 | 1.57 |
| 68 | 2.15 | 0.0391 | 0.1220 | 0.2450 | 0.0004 | 1.30 |
| 69 | 2.17 | 0.0314 | 0.0987 | 0.1983 | 0.0009 | 1.60 |
| 70 | 2.20 | 0.0235 | 0.0735 | 0.1477 | 0.0006 | 2.15 |
| 71 | 2.22 | 0.0402 | 0.1258 | 0.2528 | 0.0002 | 1.26 |
| 72 | 2.23 | 0.0258 | 0.0819 | 0.1649 | 0.0007 | 1.93 |
| 73 | 2.29 | 0.0315 | 0.0990 | 0.1990 | 0.0011 | 1.59 |
| 74 | 2.33 | 0.0395 | 0.1249 | 0.2512 | 0.0006 | 1.27 |
| 75 | 2.36 | 0.0415 | 0.1294 | 0.2599 | 0.0002 | 1.23 |
| 76 | 2.42 | 0.0340 | 0.1061 | 0.2131 | 0.0000 | 1.50 |
| 77 | 2.45 | 0.0317 | 0.0993 | 0.1995 | 0.0012 | 1.58 |
| 78 | 2.55 | 0.0378 | 0.1178 | 0.2366 | 0.0000 | 1.35 |
| 79 | 2.58 | 0.0340 | 0.1066 | 0.2142 | 0.0003 | 1.49 |
| 80 | 2.62 | 0.0339 | 0.1059 | 0.2127 | 0.0004 | 1.50 |
| 81 | 2.66 | 0.0402 | 0.1244 | 0.2497 | 0.0007 | 1.27 |
| 82 | 2.71 | 0.0394 | 0.1206 | 0.2418 | 0.0009 | 1.31 |
| 83 | 2.75 | 0.0617 | 0.1901 | 0.3814 | 0.0006 | 0.834 |
| 84 | 2.78 | 0.0661 | 0.2043 | 0.4100 | 0.0017 | 0.773 |
| 85 | 2.82 | 0.1138 | 0.3496 | 0.7011 | 0.0016 | 0.453 |
| 86 | 2.86 | 0.0359 | 0.1117 | 0.2243 | 0.0008 | 1.41 |
| 87 | 2.88 | 0.0376 | 0.1166 | 0.2340 | 0.0002 | 1.36 |
| 88 | 2.93 | 0.0389 | 0.1198 | 0.2404 | 0.0013 | 1.31 |
| 89 | 2.97 | 0.0959 | 0.2971 | 0.5963 | 0.0025 | 0.531 |
| 90 | 3.00 | 0.0386 | 0.1197 | 0.2404 | 0.0021 | 1.31 |
| 91 | 3.03 | 0.0330 | 0.1014 | 0.2034 | 0.0005 | 1.56 |
| 92 | 3.03 | 0.1036 | 0.3188 | 0.6394 | 0.0116 | 0.482 |
| 93 | 3.06 | 0.0592 | 0.1817 | 0.3644 | 0.0030 | 0.862 |
| 94 | 3.08 | 0.0409 | 0.1274 | 0.2560 | 0.0029 | 1.22 |
| 95 | 3.48 | 0.1321 | 0.4031 | 0.8078 | 0.0012 | 0.394 |
| 96 | 3.53 | 0.1210 | 0.3664 | 0.7338 | 0.0000 | 0.434 |
| 97 | 3.67 | 0.1646 | 0.4865 | 0.9721 | 0.0635 | 0.289 |
| 98 | 3.69 | 0.0774 | 0.2321 | 0.4645 | 0.0385 | 0.588 |
| 99 | 3.75 | 0.0922 | 0.2810 | 0.5631 | 0.0110 | 0.545 |
| 100 | 3.77 | 0.1275 | 0.3730 | 0.7443 | 0.0000 | 0.427 |
| 101 | 3.81 | 0.0398 | 0.1196 | 0.2394 | 0.0095 | 1.23 |
| 102 | 3.81 | 0.0593 | 0.1784 | 0.3571 | 0.0029 | 0.878 |
| 103 | 3.85 | 0.0398 | 0.1214 | 0.2433 | 0.0033 | 1.28 |
| 104 | 3.85 | 0.0362 | 0.1092 | 0.2186 | 0.0067 | 1.37 |
| 105 | 3.87 | 0.0418 | 0.1263 | 0.2528 | 0.0000 | 1.26 |
| 106 | 3.89 | 0.0374 | 0.1135 | 0.2274 | 0.0000 | 1.40 |
| 107 | 3.91 | 0.0303 | 0.0911 | 0.1823 | 0.0054 | 1.65 |
| 108 | 3.94 | 0.0324 | 0.0990 | 0.1985 | 0.0030 | 1.56 |
| 109 | 3.94 | 0.0373 | 0.1128 | 0.2259 | 0.0017 | 1.39 |
| 110 | 3.95 | 0.0331 | 0.1014 | 0.2033 | 0.0067 | 1.47 |
| 111 | 3.99 | 0.0429 | 0.1299 | 0.2601 | 0.0136 | 1.11 |
| 112 | 4.00 | 0.0367 | 0.1129 | 0.2264 | 0.0001 | 1.41 |
| 113 | 4.03 | 0.0396 | 0.1211 | 0.2427 | 0.0007 | 1.31 |
| 114 | 4.06 | 0.0373 | 0.1137 | 0.2280 | 0.0090 | 1.30 |
| 115 | 4.08 | 0.0398 | 0.1207 | 0.2419 | 0.0051 | 1.26 |
| 116 | 4.12 | 0.0478 | 0.1443 | 0.2889 | 0.0003 | 1.10 |
| 117 | 4.13 | 0.0458 | 0.1385 | 0.2775 | 0.0038 | 1.12 |
| 118 | 4.15 | 0.0404 | 0.1229 | 0.2462 | 0.0023 | 1.27 |
| 119 | 4.17 | 0.0414 | 0.1263 | 0.2531 | 0.0019 | 1.24 |
| 120 | 4.21 | 0.0704 | 0.2093 | 0.4185 | 0.0066 | 0.737 |
| 121 | 4.25 | 0.0455 | 0.1361 | 0.2722 | 0.0055 | 1.12 |
| 122 | 4.26 | 0.0388 | 0.1175 | 0.2354 | 0.0004 | 1.35 |
| 123 | 4.31 | 0.0366 | 0.1122 | 0.2251 | 0.0144 | 1.26 |
| 124 | 4.41 | 0.1301 | 0.3769 | 0.7514 | 0.0342 | 0.387 |
| 125 | 4.51 | 0.0776 | 0.2244 | 0.4472 | 0.0000 | 0.709 |
| 126 | 4.64 | 0.0349 | 0.1012 | 0.2017 | 0.0966 | 0.805 |
| 127 | 4.67 | 0.0423 | 0.1227 | 0.2446 | 0.0111 | 1.19 |
| 128 | 4.71 | 0.0310 | 0.0911 | 0.1820 | 0.0137 | 1.52 |
| 129 | 4.73 | 0.0280 | 0.0829 | 0.1657 | 0.0394 | 1.30 |
| 130 | 4.75 | 0.0311 | 0.0909 | 0.1813 | 0.0152 | 1.50 |
| 131 | 4.76 | 0.0288 | 0.0840 | 0.1676 | 0.0115 | 1.67 |
| 132 | 4.78 | 0.0295 | 0.0860 | 0.1717 | 0.0179 | 1.53 |
| 133 | 4.79 | 0.0363 | 0.1054 | 0.2102 | 0.0115 | 1.36 |
| 134 | 4.81 | 0.0349 | 0.1016 | 0.2027 | 0.0000 | 1.57 |
| 135 | 4.83 | 0.0394 | 0.1133 | 0.2258 | 0.0334 | 1.08 |
| 136 | 4.84 | 0.0354 | 0.1040 | 0.2076 | 0.0138 | 1.35 |
| 137 | 4.85 | 0.0599 | 0.1706 | 0.3396 | 0.0232 | 0.821 |
| 138 | 4.89 | 0.0384 | 0.1120 | 0.2234 | 0.0623 | 0.913 |
| 139 | 4.92 | 0.0767 | 0.2177 | 0.4332 | 0.0195 | 0.671 |
| 140 | 4.99 | 0.0585 | 0.1673 | 0.3330 | 0.0645 | 0.687 |
| 141 | 5.02 | 0.0385 | 0.1129 | 0.2254 | 0.0103 | 1.29 |
| 142 | 5.05 | 0.0269 | 0.0821 | 0.1647 | 0.0283 | 1.44 |
| 143 | 5.10 | 0.0386 | 0.1143 | 0.2285 | 0.0484 | 0.978 |
| 144 | 5.29 | 0.0421 | 0.1243 | 0.2483 | 0.0019 | 1.26 |
| 145 | 5.37 | 0.0464 | 0.1365 | 0.2726 | 0.0005 | 1.16 |
| 146 | 5.42 | 0.0465 | 0.1348 | 0.2689 | 0.0000 | 1.18 |
| 147 | 5.44 | 0.0499 | 0.1434 | 0.2857 | 0.0032 | 1.09 |
| 148 | 5.49 | 0.0519 | 0.1495 | 0.2979 | 0.0000 | 1.06 |
| 149 | 5.56 | 0.0556 | 0.1591 | 0.3167 | 0.0009 | 0.995 |
| 150 | 5.62 | 0.0668 | 0.1880 | 0.3736 | 0.0003 | 0.845 |
| 151 | 5.64 | 0.0496 | 0.1415 | 0.2817 | 0.0007 | 1.12 |
| 152 | 5.67 | 0.0548 | 0.1556 | 0.3096 | 0.0009 | 1.02 |
| 153 | 5.79 | 0.0466 | 0.1329 | 0.2646 | 0.0015 | 1.18 |
| 154 | 5.83 | 0.0473 | 0.1339 | 0.2663 | 0.0009 | 1.18 |
| 155 | 5.84 | 0.0411 | 0.1177 | 0.2343 | 0.0009 | 1.34 |
| 156 | 5.97 | 0.0354 | 0.1019 | 0.2030 | 0.0007 | 1.55 |
| 157 | 6.00 | 0.0389 | 0.1112 | 0.2215 | 0.0136 | 1.27 |
| 158 | 6.13 | 0.0352 | 0.1070 | 0.2146 | 0.0583 | 0.963 |
| 159 | 6.15 | 0.0380 | 0.1057 | 0.2098 | 0.0007 | 1.50 |
| 160 | 6.26 | 0.0444 | 0.1244 | 0.2472 | 0.0039 | 1.24 |
| 161 | 6.30 | 0.0382 | 0.1061 | 0.2107 | 0.0015 | 1.48 |
| 162 | 6.36 | 0.0384 | 0.1045 | 0.2069 | 0.0006 | 1.51 |
| 163 | 6.41 | 0.0336 | 0.0915 | 0.1812 | 0.0006 | 1.73 |
| 164 | 6.47 | 0.0362 | 0.0984 | 0.1949 | 0.0005 | 1.61 |
| 165 | 6.50 | 0.0391 | 0.1079 | 0.2139 | 0.0009 | 1.46 |
| 166 | 6.51 | 0.0372 | 0.1006 | 0.1991 | 0.0004 | 1.57 |
| 167 | 6.54 | 0.0287 | 0.0783 | 0.1549 | 0.0006 | 2.02 |
| 168 | 6.60 | 0.0358 | 0.0968 | 0.1916 | 0.0005 | 1.63 |
| 169 | 6.63 | 0.0329 | 0.0891 | 0.1762 | 0.0007 | 1.77 |
| 170 | 6.64 | 0.0287 | 0.0779 | 0.1541 | 0.0005 | 2.03 |
| 171 | 6.70 | 0.0328 | 0.0890 | 0.1762 | 0.0004 | 1.78 |
| 172 | 6.80 | 0.0327 | 0.0880 | 0.1739 | 0.0000 | 1.81 |
| 173 | 6.87 | 0.0236 | 0.0635 | 0.1255 | 0.0005 | 2.49 |
| 174 | 6.88 | 0.0363 | 0.0971 | 0.1919 | 0.0008 | 1.63 |
| 175 | 6.92 | 0.0321 | 0.0857 | 0.1692 | 0.0005 | 1.85 |
| 176 | 6.99 | 0.0338 | 0.0913 | 0.1804 | 0.0004 | 1.74 |
| 177 | 7.06 | 0.0284 | 0.0756 | 0.1493 | 0.0007 | 2.09 |
| 178 | 7.17 | 0.0299 | 0.0794 | 0.1566 | 0.0005 | 1.99 |
| 179 | 7.41 | 0.0335 | 0.0893 | 0.1763 | 0.0005 | 1.77 |
| 180 | 7.61 | 0.0434 | 0.1151 | 0.2271 | 0.0000 | 1.38 |

Over the whole mesh at 300 K, with the branches numbered by frequency and the means weighted by heat capacity:

| Branch | Mean THz | Heat capacity (kJ/(m³ K)) | Mean speed (km/s) | Mean width (THz) | Particle conductivity (mW/(m K)) |
| --- | --- | --- | --- | --- | --- |
| 1 | 0.34 | 6.8 | 0.880 | 0.0244 | 23.9 |
| 2 | 0.40 | 6.8 | 0.773 | 0.0259 | 23.5 |
| 3 | 0.47 | 6.8 | 0.481 | 0.0416 | 8.2 |
| 4 | 0.52 | 6.9 | 0.421 | 0.0455 | 2.4 |
| 5 | 0.56 | 6.9 | 0.357 | 0.0402 | 2.1 |
| 6 | 0.60 | 6.9 | 0.358 | 0.0421 | 1.8 |
| 7 | 0.63 | 6.9 | 0.314 | 0.0410 | 1.4 |
| 8 | 0.67 | 6.9 | 0.287 | 0.0442 | 0.9 |
| 9 | 0.69 | 6.9 | 0.248 | 0.0441 | 0.7 |
| 10 | 0.72 | 6.9 | 0.231 | 0.0428 | 0.7 |
| 11 | 0.74 | 6.9 | 0.221 | 0.0472 | 0.5 |
| 12 | 0.76 | 6.9 | 0.221 | 0.0472 | 0.6 |
| 13 | 0.79 | 6.9 | 0.272 | 0.0439 | 0.8 |
| 14 | 0.81 | 6.9 | 0.259 | 0.0463 | 0.8 |
| 15 | 0.84 | 6.9 | 0.227 | 0.0494 | 0.6 |
| 16 | 0.87 | 6.9 | 0.237 | 0.0513 | 0.6 |
| 17 | 0.90 | 6.9 | 0.172 | 0.0509 | 0.3 |
| 18 | 0.93 | 6.9 | 0.212 | 0.0557 | 0.4 |
| 19 | 0.96 | 6.9 | 0.247 | 0.0592 | 0.6 |
| 20 | 0.98 | 6.9 | 0.229 | 0.0568 | 0.5 |
| 21 | 1.01 | 6.9 | 0.241 | 0.0548 | 0.5 |
| 22 | 1.03 | 6.9 | 0.247 | 0.0583 | 0.5 |
| 23 | 1.06 | 6.9 | 0.250 | 0.0595 | 0.5 |
| 24 | 1.08 | 6.9 | 0.288 | 0.0593 | 0.7 |
| 25 | 1.11 | 6.9 | 0.233 | 0.0616 | 0.4 |
| 26 | 1.14 | 6.9 | 0.268 | 0.0616 | 0.6 |
| 27 | 1.17 | 6.9 | 0.215 | 0.0670 | 0.3 |
| 28 | 1.19 | 6.9 | 0.177 | 0.0659 | 0.2 |
| 29 | 1.22 | 6.9 | 0.264 | 0.0639 | 0.7 |
| 30 | 1.25 | 6.9 | 0.166 | 0.0718 | 0.2 |
| 31 | 1.28 | 6.9 | 0.229 | 0.0691 | 0.4 |
| 32 | 1.31 | 6.9 | 0.182 | 0.0634 | 0.2 |
| 33 | 1.33 | 6.9 | 0.256 | 0.0624 | 0.5 |
| 34 | 1.34 | 6.9 | 0.169 | 0.0580 | 0.3 |
| 35 | 1.36 | 6.9 | 0.181 | 0.0578 | 0.3 |
| 36 | 1.38 | 6.9 | 0.148 | 0.0614 | 0.2 |
| 37 | 1.40 | 6.9 | 0.129 | 0.0621 | 0.1 |
| 38 | 1.42 | 6.9 | 0.120 | 0.0589 | 0.1 |
| 39 | 1.43 | 6.9 | 0.134 | 0.0688 | 0.1 |
| 40 | 1.45 | 6.9 | 0.135 | 0.0641 | 0.1 |
| 41 | 1.47 | 6.9 | 0.128 | 0.0613 | 0.1 |
| 42 | 1.48 | 6.9 | 0.097 | 0.0629 | 0.1 |
| 43 | 1.50 | 6.9 | 0.126 | 0.0672 | 0.1 |
| 44 | 1.52 | 6.9 | 0.124 | 0.0614 | 0.1 |
| 45 | 1.54 | 6.9 | 0.133 | 0.0584 | 0.1 |
| 46 | 1.55 | 6.9 | 0.141 | 0.0595 | 0.2 |
| 47 | 1.58 | 6.9 | 0.145 | 0.0608 | 0.1 |
| 48 | 1.60 | 6.9 | 0.132 | 0.0612 | 0.1 |
| 49 | 1.62 | 6.9 | 0.141 | 0.0642 | 0.2 |
| 50 | 1.64 | 6.9 | 0.174 | 0.0614 | 0.3 |
| 51 | 1.66 | 6.9 | 0.189 | 0.0661 | 0.3 |
| 52 | 1.68 | 6.9 | 0.144 | 0.0701 | 0.1 |
| 53 | 1.70 | 6.9 | 0.185 | 0.0681 | 0.3 |
| 54 | 1.73 | 6.9 | 0.190 | 0.0740 | 0.2 |
| 55 | 1.75 | 6.8 | 0.202 | 0.0788 | 0.2 |
| 56 | 1.77 | 6.8 | 0.206 | 0.0682 | 0.3 |
| 57 | 1.80 | 6.8 | 0.200 | 0.0772 | 0.3 |
| 58 | 1.82 | 6.8 | 0.235 | 0.0812 | 0.3 |
| 59 | 1.84 | 6.8 | 0.285 | 0.0829 | 0.5 |
| 60 | 1.87 | 6.8 | 0.320 | 0.0846 | 0.6 |
| 61 | 1.91 | 6.8 | 0.202 | 0.0957 | 0.2 |
| 62 | 1.95 | 6.8 | 0.177 | 0.0934 | 0.2 |
| 63 | 1.98 | 6.8 | 0.134 | 0.0964 | 0.1 |
| 64 | 2.01 | 6.8 | 0.217 | 0.0977 | 0.3 |
| 65 | 2.04 | 6.8 | 0.178 | 0.1068 | 0.1 |
| 66 | 2.07 | 6.8 | 0.226 | 0.1053 | 0.3 |
| 67 | 2.12 | 6.8 | 0.274 | 0.1034 | 0.3 |
| 68 | 2.14 | 6.8 | 0.280 | 0.1080 | 0.4 |
| 69 | 2.17 | 6.8 | 0.230 | 0.0982 | 0.3 |
| 70 | 2.20 | 6.8 | 0.180 | 0.1009 | 0.1 |
| 71 | 2.23 | 6.8 | 0.136 | 0.1073 | 0.1 |
| 72 | 2.26 | 6.8 | 0.136 | 0.1018 | 0.1 |
| 73 | 2.29 | 6.8 | 0.138 | 0.1093 | 0.1 |
| 74 | 2.34 | 6.8 | 0.155 | 0.1100 | 0.1 |
| 75 | 2.37 | 6.8 | 0.184 | 0.1163 | 0.1 |
| 76 | 2.40 | 6.8 | 0.150 | 0.1052 | 0.1 |
| 77 | 2.45 | 6.8 | 0.140 | 0.1081 | 0.1 |
| 78 | 2.50 | 6.8 | 0.260 | 0.1109 | 0.3 |
| 79 | 2.57 | 6.8 | 0.114 | 0.1126 | 0.1 |
| 80 | 2.61 | 6.8 | 0.201 | 0.1122 | 0.2 |
| 81 | 2.66 | 6.8 | 0.195 | 0.1208 | 0.1 |
| 82 | 2.71 | 6.8 | 0.158 | 0.1362 | 0.1 |
| 83 | 2.76 | 6.8 | 0.154 | 0.1728 | 0.1 |
| 84 | 2.79 | 6.8 | 0.147 | 0.2554 | 0.1 |
| 85 | 2.82 | 6.8 | 0.147 | 0.2680 | 0.1 |
| 86 | 2.85 | 6.8 | 0.146 | 0.1443 | 0.1 |
| 87 | 2.89 | 6.8 | 0.143 | 0.1377 | 0.1 |
| 88 | 2.93 | 6.8 | 0.141 | 0.1531 | 0.1 |
| 89 | 2.96 | 6.8 | 0.104 | 0.2020 | 0.0 |
| 90 | 3.00 | 6.8 | 0.082 | 0.1423 | 0.0 |
| 91 | 3.02 | 6.8 | 0.073 | 0.1460 | 0.0 |
| 92 | 3.04 | 6.8 | 0.062 | 0.2681 | 0.0 |
| 93 | 3.06 | 6.8 | 0.096 | 0.2477 | 0.0 |
| 94 | 3.08 | 6.8 | 0.126 | 0.1576 | 0.1 |
| 95 | 3.49 | 6.7 | 0.022 | 0.5090 | 0.0 |
| 96 | 3.55 | 6.7 | 0.033 | 0.4366 | 0.0 |
| 97 | 3.67 | 6.7 | 0.038 | 0.4952 | 0.0 |
| 98 | 3.70 | 6.7 | 0.045 | 0.2466 | 0.0 |
| 99 | 3.75 | 6.7 | 0.031 | 0.3157 | 0.0 |
| 100 | 3.78 | 6.7 | 0.037 | 0.3488 | 0.0 |
| 101 | 3.80 | 6.7 | 0.052 | 0.1385 | 0.0 |
| 102 | 3.82 | 6.7 | 0.061 | 0.1701 | 0.0 |
| 103 | 3.84 | 6.7 | 0.067 | 0.1682 | 0.0 |
| 104 | 3.86 | 6.7 | 0.063 | 0.1333 | 0.0 |
| 105 | 3.88 | 6.7 | 0.063 | 0.1259 | 0.0 |
| 106 | 3.90 | 6.7 | 0.066 | 0.1177 | 0.0 |
| 107 | 3.92 | 6.7 | 0.065 | 0.1158 | 0.0 |
| 108 | 3.93 | 6.7 | 0.058 | 0.1223 | 0.0 |
| 109 | 3.95 | 6.7 | 0.068 | 0.1189 | 0.0 |
| 110 | 3.97 | 6.7 | 0.078 | 0.1174 | 0.0 |
| 111 | 3.99 | 6.7 | 0.071 | 0.1155 | 0.0 |
| 112 | 4.02 | 6.7 | 0.107 | 0.1205 | 0.0 |
| 113 | 4.04 | 6.7 | 0.091 | 0.1203 | 0.0 |
| 114 | 4.06 | 6.7 | 0.084 | 0.1236 | 0.0 |
| 115 | 4.08 | 6.7 | 0.086 | 0.1272 | 0.0 |
| 116 | 4.10 | 6.7 | 0.101 | 0.1391 | 0.0 |
| 117 | 4.13 | 6.6 | 0.094 | 0.1379 | 0.0 |
| 118 | 4.15 | 6.6 | 0.125 | 0.1425 | 0.0 |
| 119 | 4.18 | 6.6 | 0.122 | 0.1388 | 0.0 |
| 120 | 4.21 | 6.6 | 0.080 | 0.1730 | 0.0 |
| 121 | 4.24 | 6.6 | 0.102 | 0.1279 | 0.0 |
| 122 | 4.28 | 6.6 | 0.104 | 0.1430 | 0.0 |
| 123 | 4.31 | 6.6 | 0.095 | 0.1399 | 0.0 |
| 124 | 4.41 | 6.6 | 0.038 | 0.4165 | 0.0 |
| 125 | 4.53 | 6.6 | 0.102 | 0.2766 | 0.0 |
| 126 | 4.64 | 6.6 | 0.032 | 0.1623 | 0.0 |
| 127 | 4.68 | 6.6 | 0.046 | 0.1167 | 0.0 |
| 128 | 4.71 | 6.6 | 0.056 | 0.0986 | 0.0 |
| 129 | 4.73 | 6.6 | 0.052 | 0.1009 | 0.0 |
| 130 | 4.75 | 6.6 | 0.043 | 0.1093 | 0.0 |
| 131 | 4.76 | 6.6 | 0.045 | 0.0993 | 0.0 |
| 132 | 4.78 | 6.6 | 0.043 | 0.1077 | 0.0 |
| 133 | 4.79 | 6.6 | 0.057 | 0.1016 | 0.0 |
| 134 | 4.82 | 6.6 | 0.039 | 0.1102 | 0.0 |
| 135 | 4.83 | 6.6 | 0.036 | 0.1237 | 0.0 |
| 136 | 4.84 | 6.6 | 0.036 | 0.1224 | 0.0 |
| 137 | 4.86 | 6.6 | 0.052 | 0.2032 | 0.0 |
| 138 | 4.89 | 6.6 | 0.024 | 0.1554 | 0.0 |
| 139 | 4.92 | 6.5 | 0.066 | 0.2169 | 0.0 |
| 140 | 4.99 | 6.5 | 0.036 | 0.2320 | 0.0 |
| 141 | 5.02 | 6.5 | 0.073 | 0.1286 | 0.0 |
| 142 | 5.05 | 6.5 | 0.042 | 0.1035 | 0.0 |
| 143 | 5.10 | 6.5 | 0.041 | 0.1403 | 0.0 |
| 144 | 5.31 | 6.5 | 0.136 | 0.1319 | 0.1 |
| 145 | 5.40 | 6.5 | 0.155 | 0.1404 | 0.1 |
| 146 | 5.44 | 6.5 | 0.095 | 0.1429 | 0.0 |
| 147 | 5.47 | 6.5 | 0.118 | 0.1449 | 0.0 |
| 148 | 5.53 | 6.5 | 0.257 | 0.1580 | 0.2 |
| 149 | 5.57 | 6.5 | 0.109 | 0.1467 | 0.0 |
| 150 | 5.64 | 6.4 | 0.210 | 0.1629 | 0.1 |
| 151 | 5.68 | 6.4 | 0.192 | 0.1528 | 0.1 |
| 152 | 5.73 | 6.4 | 0.255 | 0.1471 | 0.2 |
| 153 | 5.79 | 6.4 | 0.247 | 0.1356 | 0.2 |
| 154 | 5.85 | 6.4 | 0.288 | 0.1258 | 0.3 |
| 155 | 5.91 | 6.4 | 0.315 | 0.1114 | 0.4 |
| 156 | 5.99 | 6.4 | 0.194 | 0.1268 | 0.1 |
| 157 | 6.07 | 6.4 | 0.270 | 0.1222 | 0.3 |
| 158 | 6.14 | 6.4 | 0.144 | 0.1312 | 0.1 |
| 159 | 6.20 | 6.4 | 0.245 | 0.1110 | 0.2 |
| 160 | 6.24 | 6.3 | 0.210 | 0.1146 | 0.2 |
| 161 | 6.29 | 6.3 | 0.230 | 0.1120 | 0.2 |
| 162 | 6.34 | 6.3 | 0.266 | 0.1062 | 0.3 |
| 163 | 6.38 | 6.3 | 0.238 | 0.0973 | 0.3 |
| 164 | 6.42 | 6.3 | 0.229 | 0.0940 | 0.2 |
| 165 | 6.47 | 6.3 | 0.259 | 0.0927 | 0.3 |
| 166 | 6.51 | 6.3 | 0.254 | 0.0894 | 0.4 |
| 167 | 6.57 | 6.3 | 0.292 | 0.0837 | 0.5 |
| 168 | 6.62 | 6.3 | 0.289 | 0.0840 | 0.4 |
| 169 | 6.67 | 6.3 | 0.326 | 0.0792 | 0.6 |
| 170 | 6.72 | 6.3 | 0.241 | 0.0798 | 0.3 |
| 171 | 6.77 | 6.3 | 0.216 | 0.0799 | 0.2 |
| 172 | 6.83 | 6.2 | 0.267 | 0.0855 | 0.4 |
| 173 | 6.88 | 6.2 | 0.266 | 0.0873 | 0.4 |
| 174 | 6.93 | 6.2 | 0.367 | 0.0907 | 0.7 |
| 175 | 7.01 | 6.2 | 0.501 | 0.0855 | 1.5 |
| 176 | 7.08 | 6.2 | 0.550 | 0.0859 | 1.6 |
| 177 | 7.17 | 6.2 | 0.501 | 0.0854 | 1.2 |
| 178 | 7.32 | 6.2 | 0.633 | 0.1270 | 1.5 |
| 179 | 7.45 | 6.1 | 0.212 | 0.1147 | 0.2 |
| 180 | 7.63 | 6.1 | 0.130 | 0.1781 | 0.0 |

The heat capacity comes to 1.20 MJ/(m³ K), and the last column to 0.102 W/(m K). The mean mode moves at 0.18 km/s and has a width of 0.12 THz, against a mean spacing between branches of 7.68/180 = 0.043 THz. Weighted by the particle conductivity, the median speed is 0.95 km/s, the median lifetime 6.7 ps and the median mean free path 5.6 nm.

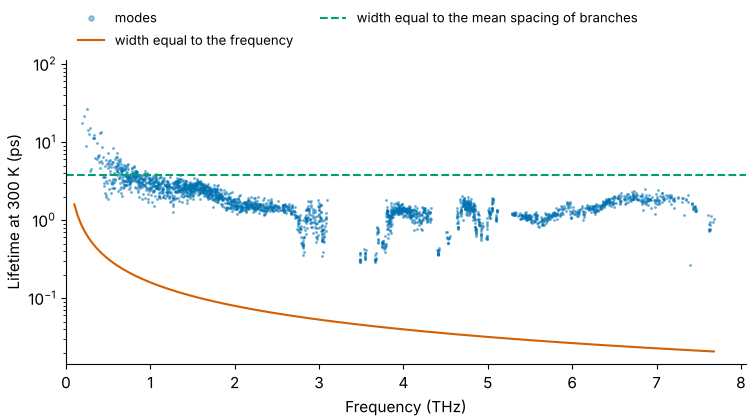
The lifetimes at 300 K of 2,500 modes of ordering F2-1, picked at random from the mesh's distinct wave vectors. Modes below the dashed line overlap their neighbours, as do some above it where branches crowd. Below the solid line a mode would hardly oscillate, and none of those drawn lies there.

#### The conductivity

Conductivities are in W/(m K). x, y and z are the Cartesian axes in which the conventional cell's unit vectors are a = (1.000, 0.001, 0.000), b = (0.256, 0.967, 0.000), c = (0.106, 0.114, 0.988).

| T (K) | xx | yy | zz | yz | xz | xy | Mean as particles | Mean between branches | Mean in total | Width ÷ frequency, capped at 100%, mean by heat capacity |
| --- | --- | --- | --- | --- | --- | --- | --- | --- | --- | --- |
| 50 | 0.575 | 0.575 | 0.719 | 0.121 | −0.111 | 0.138 | 0.558 | 0.065 | 0.623 | 0.8% |
| 100 | 0.372 | 0.377 | 0.475 | 0.099 | −0.063 | 0.098 | 0.285 | 0.123 | 0.408 | 1.5% |
| 150 | 0.317 | 0.322 | 0.405 | 0.090 | −0.049 | 0.086 | 0.196 | 0.152 | 0.348 | 2.1% |
| 200 | 0.291 | 0.294 | 0.370 | 0.084 | −0.043 | 0.081 | 0.150 | 0.168 | 0.318 | 2.8% |
| 300 | 0.264 | 0.266 | 0.332 | 0.076 | −0.037 | 0.074 | 0.102 | 0.186 | 0.287 | 4.2% |
| 400 | 0.251 | 0.252 | 0.312 | 0.071 | −0.034 | 0.071 | 0.077 | 0.195 | 0.272 | 5.6% |
| 500 | 0.245 | 0.244 | 0.300 | 0.067 | −0.032 | 0.068 | 0.062 | 0.201 | 0.263 | 6.9% |
| 600 | 0.241 | 0.239 | 0.293 | 0.063 | −0.031 | 0.066 | 0.051 | 0.206 | 0.258 | 8.3% |
| 750 | 0.239 | 0.235 | 0.286 | 0.059 | −0.029 | 0.063 | 0.041 | 0.212 | 0.254 | 10.4% |
| 900 | 0.239 | 0.234 | 0.282 | 0.055 | −0.028 | 0.061 | 0.034 | 0.218 | 0.252 | 12.5% |

At 300 K the principal values are 0.154, 0.324 and 0.383, and the terms between branches give 65% of the mean. From 300 to 600 K the mean goes as T to the power −0.16, where particles with a classical heat capacity would give −1. The value at 50 K hangs on few modes, and is the least sure.

With the heat capacity C, the mean conductivity gives the diffusivity κ/C, which sets how fast a change of temperature spreads, and the effusivity √(κC), which sets how much heat a surface takes up.

| T (K) | κ (W/(m K)) | C (MJ/(m³ K)) | Diffusivity (mm²/s) | Effusivity (W √s/(m² K)) |
| --- | --- | --- | --- | --- |
| 100 | 0.408 | 0.973 | 0.419 | 630 |
| 300 | 0.287 | 1.20 | 0.239 | 590 |
| 600 | 0.258 | 1.23 | 0.209 | 560 |

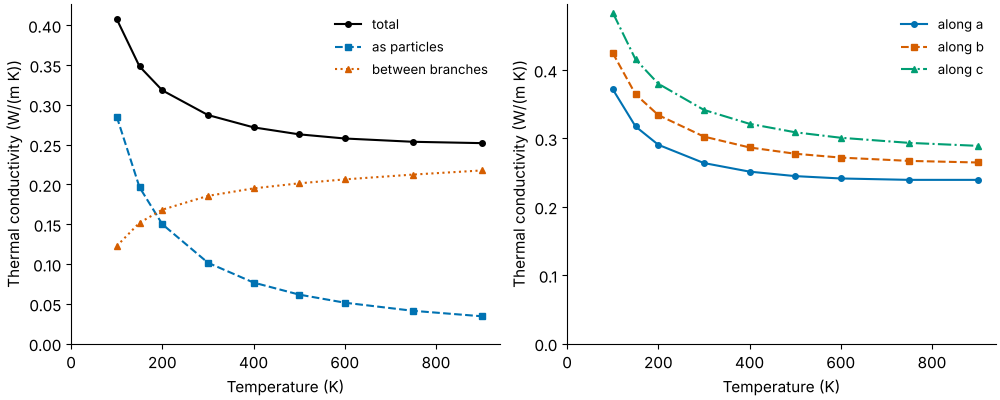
The lattice's thermal conductivity of ordering F2-1, from the first run (on a mesh, with Lorentzian lines), as the mean over directions with its two parts (left), and in total along the conventional cell's axes (right).

#### Which phonons carry it

| Frequency (THz) | Particle conductivity at 300 K (mW/(m K)) |
| --- | --- |
| 0.00 to 0.38 | 44.7 |
| 0.38 to 0.77 | 21.8 |
| 0.77 to 1.15 | 7.8 |
| 1.15 to 1.54 | 4.3 |
| 1.54 to 1.92 | 4.2 |
| 1.92 to 2.30 | 2.4 |
| 2.30 to 2.69 | 1.1 |
| 2.69 to 3.07 | 0.6 |
| 3.07 to 3.46 | 0.1 |
| 3.46 to 3.84 | 0.0 |
| 3.84 to 4.22 | 0.4 |
| 4.22 to 4.61 | 0.1 |
| 4.61 to 4.99 | 0.1 |
| 4.99 to 5.38 | 0.1 |
| 5.38 to 5.76 | 0.8 |
| 5.76 to 6.14 | 1.3 |
| 6.14 to 6.53 | 2.0 |
| 6.53 to 6.91 | 3.0 |
| 6.91 to 7.30 | 5.4 |
| 7.30 to 7.68 | 1.2 |

| Mean free path up to (nm) | Share of the particle conductivity |
| --- | --- |
| 0.12 | 0.5% |
| 0.24 | 2.1% |
| 0.48 | 8.4% |
| 0.96 | 21.9% |
| 1.9 | 35.1% |
| 3.9 | 45.6% |
| 7.7 | 52.9% |
| 15 | 63.3% |
| 31 | 96.8% |

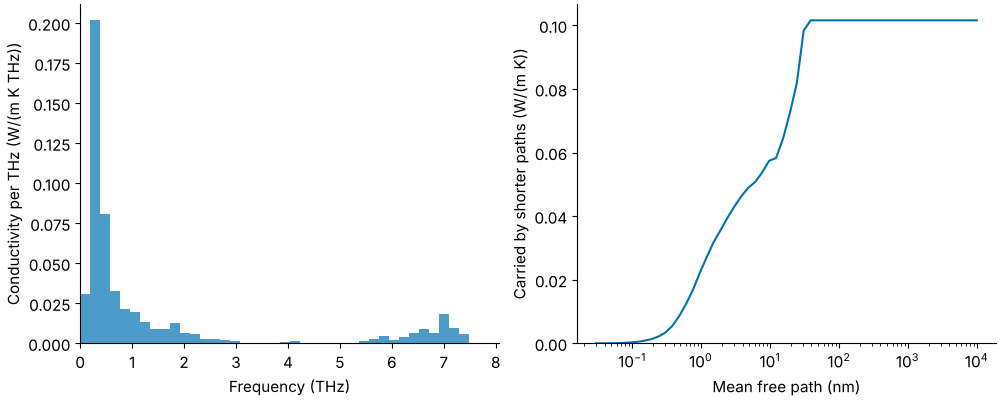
Which phonons of ordering F2-1 carry the particle part of the conductivity at 300 K, by frequency (left) and accumulated over mean free path (right). Half of it comes from under 0.4 THz, and half from paths shorter than 5.6 nm.

Walls a distance L apart add a rate of about v/L to each mode. This is the mean conductivity with them, taking the terms between branches as unchanged, beside that of an isotopically pure crystal.

| T (K) | Large crystal | L = 10 nm | L = 30 nm | L = 100 nm | L = 1,000 nm | No isotopes |
| --- | --- | --- | --- | --- | --- | --- |
| 100 | 0.408 | 0.238 | 0.288 | 0.343 | 0.398 | 0.409 |
| 300 | 0.287 | 0.248 | 0.265 | 0.278 | 0.286 | 0.287 |
| 600 | 0.258 | 0.244 | 0.251 | 0.255 | 0.257 | 0.258 |

#### Convergence

At 300 K, as means over directions in W/(m K):

| Run | Wave vectors | Range of the constants (Å) | As particles | Between branches | Total |
| --- | --- | --- | --- | --- | --- |
| Main | 60 | 6.59 | 0.102 | 0.186 | 0.287 |
| Coarser mesh | 24 | 6.59 | 0.078 | 0.187 | 0.264 |
| Coarser mesh and shorter range | 24 | 5.40 | 0.081 | 0.185 | 0.266 |

The bar below also uses the test against r²SCAN+rVV10 that was made for the thermal expansion, in which the potential's harmonic forces were 1.01 times DFT's, and its anharmonic ones 1.01 times.

The runs' differences give an error bar on the mean at 300 K. Where the finer mesh gives more, what a mesh misses is taken to go as its spacing. The particle part goes as the harmonic constants to the power 3.5, over the square of the cubic ones, and the coherence roughly as the root of the harmonic ones. Scaling each set to match DFT's forces gives the last two rows.

| Source | Arithmetic | Change (W/(m K)) |
| --- | --- | --- |
| Mesh, carried on to an endless one | (0.287 − 0.264)/(∛(60/24) − 1) | 0.064 |
| Range of the constants | 0.266 − 0.264 | 0.002 |
| The potential against DFT, in the particle part | 0.102 × (1.01²/1.01^3.5 − 1) | −0.002 |
| The potential against DFT, in the coherence | 0.186 × (1/√1.01 − 1) | −0.001 |

The root of the sum of their squares is 0.064 W/(m K).

A finite mesh misses the longest sound waves, and relaxation times treat collisions that keep the crystal momentum as if they resisted the flow. Both tend to make the value too low, and leaving out four-phonon scattering and defects makes it too high.

### Ordering F2-2

The structure (60 atoms in the primitive cell) is at rest in the potential, and its harmonic constants come from a supercell of 1200 atoms.

#### How anharmonic it is

Six supercells were drawn at each temperature from the harmonic phonons' own distribution of displacements, with zero-point motion and without modes under 0.3 THz. The measure is the rms of the force that the harmonic constants miss, over the rms of the whole force. The test's supercell is smaller than the phonons', and has harmonic constants of its own. Perturbation theory is taken here to be rough where that passes 0.4.

| T (K) | All atoms | K | Br | Y | Ag | Au |
| --- | --- | --- | --- | --- | --- | --- |
| 100 | 0.194 | 0.252 | 0.198 | 0.159 | 0.533 | 0.190 |
| 300 | 0.341 | 0.382 | 0.331 | 0.283 | 0.635 | 0.445 |
| 600 | 0.542 | 0.607 | 0.513 | 0.386 | 0.901 | 0.564 |

#### Third-order force constants

Each atom of the primitive cell was moved by ±0.03 Å along each axis, together with each atom within 6.60 Å of it, in a supercell of 120 atoms. That took 75,528 supercells. From the force F on a third atom, Φ = −[F(+,+) − F(+,−) − F(−,+) + F(−,−)]/(4h²), where h is the step. The constants were kept for the 35,862 ordered sets of three atoms, the first in the primitive cell, that all lie within that range of one another. They should not depend on the order of the three, and averaging over the orders changed them by 0.65%. They should also sum to zero over any one atom, since moving the whole crystal costs nothing. The cut-off breaks that rule slightly, and restoring it changed them by 0.89%.

#### Widths

A mode decays into two others, or merges with one, at a rate given by the golden rule, and its width is that rate over 2π. The sum runs over a mesh of 60 wave vectors, of which 31 are distinct, with tetrahedra for the conservation of energy. Natural isotopes add a width that doesn't depend on temperature. Widths here are full widths in THz, and a lifetime is τ = 1/(2π × width). These are the optical modes at Γ. The rule fails for a mode that is wider than its frequency, and overstates the isotopes' width in a flat branch. No separate long-range electric term is added to the phonons, so the splitting of longitudinal from transverse optical modes is missing at Γ and rough near it.

| Mode | THz | Width at 100 K | 300 K | 600 K | From isotopes | Lifetime at 300 K (ps) |
| --- | --- | --- | --- | --- | --- | --- |
| 4 | 0.32 | 0.2978 | overdamped | overdamped | 0.0000 | overdamped |
| 5 | 0.44 | 0.0608 | 0.1844 | 0.3691 | 0.0000 | 0.863 |
| 6 | 0.46 | 0.1091 | 0.3287 | overdamped | 0.0000 | 0.484 |
| 7 | 0.54 | 0.0310 | 0.0954 | 0.1913 | 0.0000 | 1.67 |
| 8 | 0.59 | 0.0230 | 0.0705 | 0.1412 | 0.0000 | 2.26 |
| 9 | 0.62 | 0.0369 | 0.1123 | 0.2249 | 0.0000 | 1.42 |
| 10 | 0.66 | 0.0315 | 0.0969 | 0.1943 | 0.0001 | 1.64 |
| 11 | 0.70 | 0.0178 | 0.0553 | 0.1111 | 0.0000 | 2.87 |
| 12 | 0.74 | 0.0278 | 0.0852 | 0.1708 | 0.0000 | 1.87 |
| 13 | 0.80 | 0.0270 | 0.0827 | 0.1658 | 0.0000 | 1.92 |
| 14 | 0.81 | 0.0273 | 0.0835 | 0.1674 | 0.0000 | 1.91 |
| 15 | 0.81 | 0.0264 | 0.0814 | 0.1633 | 0.0000 | 1.95 |
| 16 | 0.85 | 0.0284 | 0.0880 | 0.1765 | 0.0001 | 1.81 |
| 17 | 0.87 | 0.0291 | 0.0891 | 0.1787 | 0.0000 | 1.78 |
| 18 | 0.90 | 0.0279 | 0.0856 | 0.1716 | 0.0000 | 1.86 |
| 19 | 0.96 | 0.0531 | 0.1630 | 0.3268 | 0.0000 | 0.976 |
| 20 | 0.99 | 0.0353 | 0.1092 | 0.2191 | 0.0001 | 1.46 |
| 21 | 1.01 | 0.0284 | 0.0871 | 0.1746 | 0.0001 | 1.83 |
| 22 | 1.04 | 0.0245 | 0.0757 | 0.1518 | 0.0001 | 2.10 |
| 23 | 1.08 | 0.0314 | 0.0966 | 0.1937 | 0.0001 | 1.65 |
| 24 | 1.12 | 0.0415 | 0.1279 | 0.2564 | 0.0001 | 1.24 |
| 25 | 1.15 | 0.0322 | 0.0985 | 0.1974 | 0.0001 | 1.61 |
| 26 | 1.16 | 0.0382 | 0.1171 | 0.2347 | 0.0002 | 1.36 |
| 27 | 1.17 | 0.0462 | 0.1414 | 0.2833 | 0.0001 | 1.13 |
| 28 | 1.22 | 0.0429 | 0.1314 | 0.2633 | 0.0001 | 1.21 |
| 29 | 1.26 | 0.0284 | 0.0882 | 0.1770 | 0.0001 | 1.80 |
| 30 | 1.26 | 0.0647 | 0.1961 | 0.3927 | 0.0002 | 0.811 |
| 31 | 1.27 | 0.0265 | 0.0816 | 0.1637 | 0.0001 | 1.95 |
| 32 | 1.31 | 0.0262 | 0.0808 | 0.1620 | 0.0002 | 1.97 |
| 33 | 1.35 | 0.0285 | 0.0874 | 0.1752 | 0.0004 | 1.81 |
| 34 | 1.36 | 0.0312 | 0.0968 | 0.1942 | 0.0003 | 1.64 |
| 35 | 1.37 | 0.0378 | 0.1164 | 0.2336 | 0.0004 | 1.36 |
| 36 | 1.39 | 0.0290 | 0.0900 | 0.1808 | 0.0003 | 1.76 |
| 37 | 1.40 | 0.0279 | 0.0859 | 0.1722 | 0.0002 | 1.85 |
| 38 | 1.41 | 0.0306 | 0.0944 | 0.1893 | 0.0002 | 1.68 |
| 39 | 1.43 | 0.0350 | 0.1082 | 0.2172 | 0.0002 | 1.47 |
| 40 | 1.44 | 0.0335 | 0.1029 | 0.2063 | 0.0004 | 1.54 |
| 41 | 1.47 | 0.0251 | 0.0783 | 0.1572 | 0.0003 | 2.03 |
| 42 | 1.47 | 0.0275 | 0.0855 | 0.1716 | 0.0005 | 1.85 |
| 43 | 1.50 | 0.0445 | 0.1379 | 0.2768 | 0.0001 | 1.15 |
| 44 | 1.51 | 0.0372 | 0.1149 | 0.2306 | 0.0005 | 1.38 |
| 45 | 1.53 | 0.0307 | 0.0950 | 0.1906 | 0.0004 | 1.67 |
| 46 | 1.54 | 0.0276 | 0.0849 | 0.1702 | 0.0003 | 1.87 |
| 47 | 1.57 | 0.0246 | 0.0763 | 0.1532 | 0.0005 | 2.07 |
| 48 | 1.58 | 0.0487 | 0.1487 | 0.2979 | 0.0001 | 1.07 |
| 49 | 1.60 | 0.0245 | 0.0757 | 0.1519 | 0.0002 | 2.10 |
| 50 | 1.62 | 0.0361 | 0.1113 | 0.2232 | 0.0003 | 1.43 |
| 51 | 1.64 | 0.0321 | 0.0992 | 0.1992 | 0.0006 | 1.59 |
| 52 | 1.65 | 0.0386 | 0.1184 | 0.2373 | 0.0003 | 1.34 |
| 53 | 1.67 | 0.0261 | 0.0808 | 0.1623 | 0.0003 | 1.96 |
| 54 | 1.70 | 0.0394 | 0.1207 | 0.2421 | 0.0003 | 1.31 |
| 55 | 1.73 | 0.0447 | 0.1372 | 0.2751 | 0.0005 | 1.16 |
| 56 | 1.75 | 0.0420 | 0.1289 | 0.2584 | 0.0006 | 1.23 |
| 57 | 1.78 | 0.0364 | 0.1118 | 0.2242 | 0.0006 | 1.42 |
| 58 | 1.80 | 0.0568 | 0.1736 | 0.3480 | 0.0009 | 0.912 |
| 59 | 1.84 | 0.0495 | 0.1515 | 0.3037 | 0.0006 | 1.05 |
| 60 | 1.87 | 0.0559 | 0.1704 | 0.3415 | 0.0007 | 0.930 |
| 61 | 1.91 | 0.0426 | 0.1304 | 0.2614 | 0.0007 | 1.21 |
| 62 | 1.96 | 0.0472 | 0.1446 | 0.2900 | 0.0000 | 1.10 |
| 63 | 1.97 | 0.0772 | 0.2379 | 0.4770 | 0.0002 | 0.669 |
| 64 | 2.03 | 0.0459 | 0.1412 | 0.2833 | 0.0006 | 1.12 |
| 65 | 2.07 | 0.0681 | 0.2096 | 0.4204 | 0.0001 | 0.759 |
| 66 | 2.12 | 0.0746 | 0.2293 | 0.4599 | 0.0004 | 0.693 |
| 67 | 2.16 | 0.0435 | 0.1342 | 0.2692 | 0.0004 | 1.18 |
| 68 | 2.18 | 0.0442 | 0.1373 | 0.2756 | 0.0007 | 1.15 |
| 69 | 2.20 | 0.0482 | 0.1483 | 0.2975 | 0.0007 | 1.07 |
| 70 | 2.21 | 0.0753 | 0.2311 | 0.4633 | 0.0003 | 0.688 |
| 71 | 2.24 | 0.0471 | 0.1446 | 0.2900 | 0.0009 | 1.09 |
| 72 | 2.29 | 0.1062 | 0.3236 | 0.6483 | 0.0009 | 0.490 |
| 73 | 2.33 | 0.0992 | 0.3022 | 0.6054 | 0.0005 | 0.526 |
| 74 | 2.37 | 0.0794 | 0.2445 | 0.4904 | 0.0005 | 0.650 |
| 75 | 2.41 | 0.0881 | 0.2704 | 0.5422 | 0.0003 | 0.588 |
| 76 | 2.42 | 0.0708 | 0.2177 | 0.4365 | 0.0008 | 0.729 |
| 77 | 2.47 | 0.1045 | 0.3181 | 0.6373 | 0.0004 | 0.500 |
| 78 | 2.48 | 0.0993 | 0.3037 | 0.6087 | 0.0017 | 0.521 |
| 79 | 2.54 | 0.0906 | 0.2772 | 0.5556 | 0.0017 | 0.571 |
| 80 | 2.61 | 0.0840 | 0.2573 | 0.5157 | 0.0003 | 0.618 |
| 81 | 2.64 | 0.0855 | 0.2599 | 0.5207 | 0.0008 | 0.610 |
| 82 | 2.69 | 0.0746 | 0.2268 | 0.4544 | 0.0001 | 0.701 |
| 83 | 2.73 | 0.1117 | 0.3417 | 0.6849 | 0.0004 | 0.465 |
| 84 | 2.74 | 0.0874 | 0.2648 | 0.5302 | 0.0020 | 0.597 |
| 85 | 2.78 | 0.0449 | 0.1374 | 0.2754 | 0.0013 | 1.15 |
| 86 | 2.83 | 0.0742 | 0.2233 | 0.4469 | 0.0005 | 0.711 |
| 87 | 2.84 | 0.1053 | 0.3174 | 0.6352 | 0.0003 | 0.501 |
| 88 | 2.90 | 0.0519 | 0.1580 | 0.3167 | 0.0004 | 1.00 |
| 89 | 2.95 | 0.0379 | 0.1154 | 0.2312 | 0.0012 | 1.37 |
| 90 | 2.98 | 0.0724 | 0.2211 | 0.4431 | 0.0026 | 0.712 |
| 91 | 3.03 | 0.0349 | 0.1068 | 0.2140 | 0.0021 | 1.46 |
| 92 | 3.03 | 0.0263 | 0.0810 | 0.1625 | 0.0014 | 1.93 |
| 93 | 3.05 | 0.0321 | 0.0974 | 0.1952 | 0.0023 | 1.60 |
| 94 | 3.08 | 0.0668 | 0.2038 | 0.4083 | 0.0005 | 0.779 |
| 95 | 3.32 | 0.2377 | 0.7049 | 1.4083 | 0.0000 | 0.226 |
| 96 | 3.48 | 0.1815 | 0.5401 | 1.0795 | 0.0466 | 0.271 |
| 97 | 3.69 | 0.2090 | 0.6273 | 1.2550 | 0.0302 | 0.242 |
| 98 | 3.76 | 0.0880 | 0.2647 | 0.5296 | 0.0038 | 0.593 |
| 99 | 3.79 | 0.0353 | 0.1089 | 0.2186 | 0.0376 | 1.09 |
| 100 | 3.81 | 0.0525 | 0.1605 | 0.3217 | 0.0238 | 0.863 |
| 101 | 3.82 | 0.0592 | 0.1791 | 0.3586 | 0.0262 | 0.775 |
| 102 | 3.85 | 0.0679 | 0.2029 | 0.4059 | 0.0076 | 0.756 |
| 103 | 3.85 | 0.1006 | 0.3018 | 0.6037 | 0.0109 | 0.509 |
| 104 | 3.87 | 0.0380 | 0.1168 | 0.2344 | 0.0068 | 1.29 |
| 105 | 3.87 | 0.0469 | 0.1423 | 0.2851 | 0.0030 | 1.10 |
| 106 | 3.90 | 0.0516 | 0.1573 | 0.3152 | 0.0075 | 0.966 |
| 107 | 3.91 | 0.0441 | 0.1353 | 0.2713 | 0.0005 | 1.17 |
| 108 | 3.93 | 0.0432 | 0.1312 | 0.2629 | 0.0011 | 1.20 |
| 109 | 3.94 | 0.0418 | 0.1263 | 0.2529 | 0.0083 | 1.18 |
| 110 | 3.96 | 0.0563 | 0.1692 | 0.3387 | 0.0092 | 0.892 |
| 111 | 3.97 | 0.0756 | 0.2263 | 0.4528 | 0.0052 | 0.687 |
| 112 | 3.98 | 0.0456 | 0.1384 | 0.2773 | 0.0046 | 1.11 |
| 113 | 4.03 | 0.0477 | 0.1454 | 0.2913 | 0.0030 | 1.07 |
| 114 | 4.05 | 0.0438 | 0.1327 | 0.2658 | 0.0036 | 1.17 |
| 115 | 4.09 | 0.0442 | 0.1343 | 0.2690 | 0.0066 | 1.13 |
| 116 | 4.11 | 0.0778 | 0.2324 | 0.4648 | 0.0016 | 0.680 |
| 117 | 4.12 | 0.0460 | 0.1400 | 0.2806 | 0.0039 | 1.11 |
| 118 | 4.15 | 0.0792 | 0.2365 | 0.4730 | 0.0037 | 0.662 |
| 119 | 4.16 | 0.0528 | 0.1602 | 0.3209 | 0.0045 | 0.966 |
| 120 | 4.17 | 0.0483 | 0.1458 | 0.2920 | 0.0019 | 1.08 |
| 121 | 4.22 | 0.0578 | 0.1748 | 0.3500 | 0.0008 | 0.907 |
| 122 | 4.28 | 0.0496 | 0.1486 | 0.2973 | 0.0016 | 1.06 |
| 123 | 4.29 | 0.0583 | 0.1761 | 0.3527 | 0.0041 | 0.883 |
| 124 | 4.33 | 0.1097 | 0.3235 | 0.6461 | 0.0141 | 0.471 |
| 125 | 4.50 | 0.1315 | 0.3892 | 0.7775 | 0.0654 | 0.350 |
| 126 | 4.64 | 0.0488 | 0.1436 | 0.2868 | 0.0000 | 1.11 |
| 127 | 4.67 | 0.0297 | 0.0890 | 0.1781 | 0.0128 | 1.56 |
| 128 | 4.72 | 0.0378 | 0.1110 | 0.2216 | 0.0070 | 1.35 |
| 129 | 4.74 | 0.0487 | 0.1433 | 0.2861 | 0.0000 | 1.11 |
| 130 | 4.76 | 0.0455 | 0.1316 | 0.2623 | 0.0095 | 1.13 |
| 131 | 4.77 | 0.0431 | 0.1273 | 0.2543 | 0.0072 | 1.18 |
| 132 | 4.78 | 0.0370 | 0.1076 | 0.2146 | 0.0103 | 1.35 |
| 133 | 4.79 | 0.0363 | 0.1065 | 0.2126 | 0.0044 | 1.43 |
| 134 | 4.81 | 0.0461 | 0.1345 | 0.2682 | 0.0194 | 1.03 |
| 135 | 4.82 | 0.0351 | 0.1042 | 0.2082 | 0.0125 | 1.36 |
| 136 | 4.84 | 0.0320 | 0.0941 | 0.1879 | 0.0255 | 1.33 |
| 137 | 4.85 | 0.0393 | 0.1165 | 0.2327 | 0.0004 | 1.36 |
| 138 | 4.89 | 0.0372 | 0.1093 | 0.2183 | 0.0371 | 1.09 |
| 139 | 4.94 | 0.0735 | 0.2152 | 0.4294 | 0.0000 | 0.740 |
| 140 | 4.99 | 0.0419 | 0.1247 | 0.2493 | 0.0002 | 1.27 |
| 141 | 4.99 | 0.0513 | 0.1526 | 0.3050 | 0.0009 | 1.04 |
| 142 | 5.02 | 0.0486 | 0.1441 | 0.2880 | 0.0005 | 1.10 |
| 143 | 5.10 | 0.0809 | 0.2325 | 0.4630 | 0.0017 | 0.680 |
| 144 | 5.30 | 0.0463 | 0.1366 | 0.2729 | 0.0031 | 1.14 |
| 145 | 5.32 | 0.0566 | 0.1657 | 0.3308 | 0.0002 | 0.959 |
| 146 | 5.36 | 0.0507 | 0.1475 | 0.2943 | 0.0002 | 1.08 |
| 147 | 5.44 | 0.0517 | 0.1507 | 0.3007 | 0.0006 | 1.05 |
| 148 | 5.45 | 0.0543 | 0.1567 | 0.3122 | 0.0025 | 1.000 |
| 149 | 5.54 | 0.0709 | 0.2029 | 0.4039 | 0.0006 | 0.782 |
| 150 | 5.58 | 0.0645 | 0.1849 | 0.3681 | 0.0003 | 0.860 |
| 151 | 5.63 | 0.0618 | 0.1774 | 0.3533 | 0.0014 | 0.890 |
| 152 | 5.64 | 0.0524 | 0.1501 | 0.2990 | 0.0008 | 1.05 |
| 153 | 5.67 | 0.0528 | 0.1513 | 0.3014 | 0.0002 | 1.05 |
| 154 | 5.78 | 0.0680 | 0.1932 | 0.3843 | 0.0002 | 0.823 |
| 155 | 5.84 | 0.0548 | 0.1556 | 0.3095 | 0.0004 | 1.02 |
| 156 | 5.96 | 0.0371 | 0.1094 | 0.2185 | 0.0410 | 1.06 |
| 157 | 5.98 | 0.0508 | 0.1438 | 0.2859 | 0.0009 | 1.10 |
| 158 | 6.12 | 0.0479 | 0.1398 | 0.2790 | 0.0007 | 1.13 |
| 159 | 6.20 | 0.0493 | 0.1424 | 0.2839 | 0.0082 | 1.06 |
| 160 | 6.23 | 0.0485 | 0.1360 | 0.2703 | 0.0010 | 1.16 |
| 161 | 6.30 | 0.0417 | 0.1158 | 0.2298 | 0.0011 | 1.36 |
| 162 | 6.34 | 0.0476 | 0.1339 | 0.2661 | 0.0012 | 1.18 |
| 163 | 6.39 | 0.0419 | 0.1162 | 0.2306 | 0.0003 | 1.37 |
| 164 | 6.45 | 0.0404 | 0.1123 | 0.2228 | 0.0005 | 1.41 |
| 165 | 6.47 | 0.0469 | 0.1299 | 0.2577 | 0.0008 | 1.22 |
| 166 | 6.53 | 0.0393 | 0.1086 | 0.2154 | 0.0004 | 1.46 |
| 167 | 6.56 | 0.0364 | 0.0993 | 0.1967 | 0.0012 | 1.58 |
| 168 | 6.61 | 0.0396 | 0.1098 | 0.2179 | 0.0005 | 1.44 |
| 169 | 6.63 | 0.0405 | 0.1110 | 0.2200 | 0.0007 | 1.42 |
| 170 | 6.68 | 0.0422 | 0.1165 | 0.2309 | 0.0007 | 1.36 |
| 171 | 6.73 | 0.0407 | 0.1120 | 0.2220 | 0.0004 | 1.42 |
| 172 | 6.76 | 0.0376 | 0.1043 | 0.2068 | 0.0001 | 1.52 |
| 173 | 6.85 | 0.0333 | 0.0919 | 0.1821 | 0.0001 | 1.73 |
| 174 | 6.90 | 0.0428 | 0.1173 | 0.2323 | 0.0002 | 1.35 |
| 175 | 6.94 | 0.0430 | 0.1198 | 0.2377 | 0.0009 | 1.32 |
| 176 | 7.01 | 0.0393 | 0.1076 | 0.2131 | 0.0010 | 1.47 |
| 177 | 7.10 | 0.0338 | 0.0919 | 0.1820 | 0.0007 | 1.72 |
| 178 | 7.23 | 0.0431 | 0.1192 | 0.2362 | 0.0017 | 1.32 |
| 179 | 7.39 | 0.0340 | 0.0911 | 0.1799 | 0.0004 | 1.74 |
| 180 | 7.62 | 0.0497 | 0.1321 | 0.2608 | 0.0000 | 1.20 |

Over the whole mesh at 300 K, with the branches numbered by frequency and the means weighted by heat capacity:

| Branch | Mean THz | Heat capacity (kJ/(m³ K)) | Mean speed (km/s) | Mean width (THz) | Particle conductivity (mW/(m K)) |
| --- | --- | --- | --- | --- | --- |
| 1 | 0.20 | 6.8 | 0.565 | overdamped | 1.8 |
| 2 | 0.35 | 6.8 | 0.686 | 0.1928 | 3.7 |
| 3 | 0.40 | 6.8 | 0.580 | 0.2533 | 1.8 |
| 4 | 0.46 | 6.9 | 0.465 | 0.2391 | 1.3 |
| 5 | 0.51 | 6.9 | 0.371 | 0.1181 | 0.7 |
| 6 | 0.55 | 6.9 | 0.402 | 0.1044 | 1.1 |
| 7 | 0.58 | 6.9 | 0.310 | 0.1030 | 0.4 |
| 8 | 0.62 | 6.9 | 0.268 | 0.1017 | 0.3 |
| 9 | 0.64 | 6.9 | 0.245 | 0.0859 | 0.4 |
| 10 | 0.68 | 6.9 | 0.239 | 0.0874 | 0.4 |
| 11 | 0.70 | 6.9 | 0.295 | 0.0804 | 0.5 |
| 12 | 0.74 | 6.9 | 0.278 | 0.0853 | 0.5 |
| 13 | 0.76 | 6.9 | 0.297 | 0.0900 | 0.4 |
| 14 | 0.80 | 6.9 | 0.236 | 0.0827 | 0.3 |
| 15 | 0.82 | 6.9 | 0.284 | 0.0877 | 0.5 |
| 16 | 0.85 | 6.9 | 0.212 | 0.0845 | 0.2 |
| 17 | 0.88 | 6.9 | 0.244 | 0.0837 | 0.3 |
| 18 | 0.92 | 6.9 | 0.204 | 0.0832 | 0.3 |
| 19 | 0.94 | 6.9 | 0.204 | 0.0935 | 0.2 |
| 20 | 0.97 | 6.9 | 0.203 | 0.0996 | 0.2 |
| 21 | 0.99 | 6.9 | 0.241 | 0.0895 | 0.3 |
| 22 | 1.02 | 6.9 | 0.266 | 0.0883 | 0.4 |
| 23 | 1.04 | 6.9 | 0.251 | 0.0946 | 0.4 |
| 24 | 1.07 | 6.9 | 0.258 | 0.1025 | 0.3 |
| 25 | 1.10 | 6.9 | 0.228 | 0.1064 | 0.2 |
| 26 | 1.12 | 6.9 | 0.253 | 0.1169 | 0.3 |
| 27 | 1.15 | 6.9 | 0.226 | 0.1326 | 0.2 |
| 28 | 1.18 | 6.9 | 0.187 | 0.1314 | 0.1 |
| 29 | 1.20 | 6.8 | 0.217 | 0.1257 | 0.2 |
| 30 | 1.23 | 6.8 | 0.261 | 0.1098 | 0.3 |
| 31 | 1.26 | 6.8 | 0.216 | 0.1043 | 0.2 |
| 32 | 1.29 | 6.8 | 0.190 | 0.0992 | 0.2 |
| 33 | 1.32 | 6.8 | 0.201 | 0.0977 | 0.2 |
| 34 | 1.33 | 6.8 | 0.179 | 0.0982 | 0.2 |
| 35 | 1.35 | 6.8 | 0.141 | 0.0969 | 0.1 |
| 36 | 1.37 | 6.8 | 0.138 | 0.0968 | 0.1 |
| 37 | 1.39 | 6.8 | 0.113 | 0.0899 | 0.1 |
| 38 | 1.40 | 6.8 | 0.126 | 0.0966 | 0.1 |
| 39 | 1.42 | 6.8 | 0.145 | 0.0960 | 0.1 |
| 40 | 1.44 | 6.8 | 0.110 | 0.0937 | 0.1 |
| 41 | 1.45 | 6.8 | 0.132 | 0.0934 | 0.1 |
| 42 | 1.47 | 6.8 | 0.147 | 0.1016 | 0.1 |
| 43 | 1.49 | 6.8 | 0.129 | 0.0967 | 0.1 |
| 44 | 1.51 | 6.8 | 0.149 | 0.1050 | 0.1 |
| 45 | 1.53 | 6.8 | 0.132 | 0.1009 | 0.1 |
| 46 | 1.55 | 6.8 | 0.121 | 0.1047 | 0.1 |
| 47 | 1.57 | 6.8 | 0.132 | 0.1030 | 0.1 |
| 48 | 1.59 | 6.8 | 0.137 | 0.1115 | 0.1 |
| 49 | 1.61 | 6.8 | 0.139 | 0.1145 | 0.1 |
| 50 | 1.64 | 6.8 | 0.158 | 0.1177 | 0.1 |
| 51 | 1.66 | 6.8 | 0.202 | 0.1250 | 0.2 |
| 52 | 1.68 | 6.8 | 0.226 | 0.1364 | 0.2 |
| 53 | 1.70 | 6.8 | 0.235 | 0.1432 | 0.2 |
| 54 | 1.73 | 6.8 | 0.225 | 0.1348 | 0.2 |
| 55 | 1.76 | 6.8 | 0.240 | 0.1369 | 0.2 |
| 56 | 1.78 | 6.8 | 0.195 | 0.1338 | 0.1 |
| 57 | 1.81 | 6.8 | 0.167 | 0.1383 | 0.1 |
| 58 | 1.83 | 6.8 | 0.195 | 0.1474 | 0.1 |
| 59 | 1.86 | 6.8 | 0.216 | 0.1277 | 0.2 |
| 60 | 1.88 | 6.8 | 0.210 | 0.1350 | 0.2 |
| 61 | 1.92 | 6.8 | 0.171 | 0.1349 | 0.1 |
| 62 | 1.95 | 6.8 | 0.144 | 0.1366 | 0.1 |
| 63 | 1.99 | 6.8 | 0.208 | 0.1848 | 0.1 |
| 64 | 2.03 | 6.8 | 0.159 | 0.1631 | 0.1 |
| 65 | 2.06 | 6.8 | 0.151 | 0.2014 | 0.1 |
| 66 | 2.10 | 6.8 | 0.222 | 0.1923 | 0.1 |
| 67 | 2.13 | 6.8 | 0.260 | 0.1456 | 0.2 |
| 68 | 2.17 | 6.8 | 0.248 | 0.1858 | 0.2 |
| 69 | 2.20 | 6.8 | 0.217 | 0.2025 | 0.1 |
| 70 | 2.23 | 6.8 | 0.127 | 0.1810 | 0.0 |
| 71 | 2.25 | 6.8 | 0.189 | 0.1795 | 0.1 |
| 72 | 2.29 | 6.8 | 0.172 | 0.2635 | 0.1 |
| 73 | 2.31 | 6.8 | 0.134 | 0.2524 | 0.0 |
| 74 | 2.35 | 6.8 | 0.189 | 0.2351 | 0.1 |
| 75 | 2.40 | 6.8 | 0.161 | 0.2563 | 0.1 |
| 76 | 2.44 | 6.8 | 0.148 | 0.2387 | 0.0 |
| 77 | 2.48 | 6.8 | 0.120 | 0.2857 | 0.0 |
| 78 | 2.50 | 6.8 | 0.140 | 0.2405 | 0.0 |
| 79 | 2.54 | 6.8 | 0.149 | 0.2599 | 0.0 |
| 80 | 2.59 | 6.8 | 0.178 | 0.2816 | 0.1 |
| 81 | 2.63 | 6.8 | 0.113 | 0.2437 | 0.0 |
| 82 | 2.67 | 6.8 | 0.135 | 0.3000 | 0.0 |
| 83 | 2.71 | 6.8 | 0.162 | 0.3276 | 0.0 |
| 84 | 2.75 | 6.8 | 0.123 | 0.3189 | 0.0 |
| 85 | 2.78 | 6.8 | 0.151 | 0.2389 | 0.0 |
| 86 | 2.82 | 6.8 | 0.281 | 0.2225 | 0.2 |
| 87 | 2.87 | 6.8 | 0.271 | 0.1865 | 0.2 |
| 88 | 2.92 | 6.7 | 0.185 | 0.1431 | 0.1 |
| 89 | 2.95 | 6.7 | 0.128 | 0.1413 | 0.1 |
| 90 | 2.98 | 6.7 | 0.098 | 0.1790 | 0.0 |
| 91 | 3.01 | 6.7 | 0.118 | 0.1167 | 0.1 |
| 92 | 3.03 | 6.7 | 0.118 | 0.1079 | 0.1 |
| 93 | 3.05 | 6.7 | 0.141 | 0.0998 | 0.1 |
| 94 | 3.10 | 6.7 | 0.088 | 0.2190 | 0.0 |
| 95 | 3.34 | 6.7 | 0.077 | 0.7101 | 0.0 |
| 96 | 3.49 | 6.7 | 0.027 | 0.6244 | 0.0 |
| 97 | 3.69 | 6.7 | 0.052 | 0.6064 | 0.0 |
| 98 | 3.76 | 6.7 | 0.045 | 0.2679 | 0.0 |
| 99 | 3.79 | 6.7 | 0.034 | 0.1541 | 0.0 |
| 100 | 3.80 | 6.7 | 0.042 | 0.1933 | 0.0 |
| 101 | 3.82 | 6.7 | 0.032 | 0.2059 | 0.0 |
| 102 | 3.85 | 6.7 | 0.037 | 0.1523 | 0.0 |
| 103 | 3.86 | 6.7 | 0.043 | 0.1567 | 0.0 |
| 104 | 3.87 | 6.7 | 0.054 | 0.2250 | 0.0 |
| 105 | 3.88 | 6.7 | 0.050 | 0.1669 | 0.0 |
| 106 | 3.90 | 6.7 | 0.060 | 0.1918 | 0.0 |
| 107 | 3.92 | 6.6 | 0.071 | 0.1901 | 0.0 |
| 108 | 3.94 | 6.6 | 0.058 | 0.1948 | 0.0 |
| 109 | 3.96 | 6.6 | 0.059 | 0.1573 | 0.0 |
| 110 | 3.97 | 6.6 | 0.063 | 0.1491 | 0.0 |
| 111 | 3.98 | 6.6 | 0.072 | 0.1639 | 0.0 |
| 112 | 4.00 | 6.6 | 0.070 | 0.1604 | 0.0 |
| 113 | 4.02 | 6.6 | 0.086 | 0.1464 | 0.0 |
| 114 | 4.04 | 6.6 | 0.086 | 0.1504 | 0.0 |
| 115 | 4.08 | 6.6 | 0.083 | 0.1545 | 0.0 |
| 116 | 4.09 | 6.6 | 0.069 | 0.1739 | 0.0 |
| 117 | 4.12 | 6.6 | 0.077 | 0.1648 | 0.0 |
| 118 | 4.15 | 6.6 | 0.116 | 0.1906 | 0.0 |
| 119 | 4.17 | 6.6 | 0.131 | 0.1641 | 0.0 |
| 120 | 4.21 | 6.6 | 0.125 | 0.1681 | 0.0 |
| 121 | 4.24 | 6.6 | 0.073 | 0.1652 | 0.0 |
| 122 | 4.27 | 6.6 | 0.084 | 0.1752 | 0.0 |
| 123 | 4.29 | 6.6 | 0.082 | 0.1779 | 0.0 |
| 124 | 4.33 | 6.6 | 0.061 | 0.3120 | 0.0 |
| 125 | 4.49 | 6.6 | 0.080 | 0.4166 | 0.0 |
| 126 | 4.66 | 6.6 | 0.064 | 0.1364 | 0.0 |
| 127 | 4.68 | 6.6 | 0.070 | 0.1862 | 0.0 |
| 128 | 4.72 | 6.6 | 0.052 | 0.1233 | 0.0 |
| 129 | 4.73 | 6.6 | 0.045 | 0.1610 | 0.0 |
| 130 | 4.76 | 6.5 | 0.040 | 0.1479 | 0.0 |
| 131 | 4.77 | 6.5 | 0.047 | 0.1421 | 0.0 |
| 132 | 4.78 | 6.5 | 0.060 | 0.1327 | 0.0 |
| 133 | 4.79 | 6.5 | 0.048 | 0.1254 | 0.0 |
| 134 | 4.81 | 6.5 | 0.057 | 0.1335 | 0.0 |
| 135 | 4.82 | 6.5 | 0.046 | 0.1321 | 0.0 |
| 136 | 4.84 | 6.5 | 0.046 | 0.1252 | 0.0 |
| 137 | 4.85 | 6.5 | 0.041 | 0.1329 | 0.0 |
| 138 | 4.89 | 6.5 | 0.041 | 0.1468 | 0.0 |
| 139 | 4.95 | 6.5 | 0.052 | 0.2458 | 0.0 |
| 140 | 4.98 | 6.5 | 0.091 | 0.1441 | 0.0 |
| 141 | 5.01 | 6.5 | 0.098 | 0.1460 | 0.0 |
| 142 | 5.03 | 6.5 | 0.066 | 0.1640 | 0.0 |
| 143 | 5.08 | 6.5 | 0.127 | 0.2556 | 0.0 |
| 144 | 5.30 | 6.5 | 0.099 | 0.1466 | 0.0 |
| 145 | 5.34 | 6.5 | 0.099 | 0.1550 | 0.0 |
| 146 | 5.40 | 6.5 | 0.268 | 0.1568 | 0.2 |
| 147 | 5.45 | 6.5 | 0.125 | 0.1543 | 0.0 |
| 148 | 5.49 | 6.4 | 0.270 | 0.1769 | 0.2 |
| 149 | 5.55 | 6.4 | 0.171 | 0.1723 | 0.1 |
| 150 | 5.59 | 6.4 | 0.125 | 0.1683 | 0.0 |
| 151 | 5.63 | 6.4 | 0.191 | 0.1734 | 0.1 |
| 152 | 5.69 | 6.4 | 0.356 | 0.1699 | 0.4 |
| 153 | 5.75 | 6.4 | 0.284 | 0.1702 | 0.2 |
| 154 | 5.81 | 6.4 | 0.295 | 0.1620 | 0.2 |
| 155 | 5.88 | 6.4 | 0.402 | 0.1346 | 0.5 |
| 156 | 5.97 | 6.4 | 0.194 | 0.1381 | 0.1 |
| 157 | 6.06 | 6.4 | 0.225 | 0.1399 | 0.2 |
| 158 | 6.14 | 6.3 | 0.211 | 0.1404 | 0.1 |
| 159 | 6.19 | 6.3 | 0.210 | 0.1449 | 0.1 |
| 160 | 6.24 | 6.3 | 0.256 | 0.1368 | 0.2 |
| 161 | 6.28 | 6.3 | 0.214 | 0.1334 | 0.2 |
| 162 | 6.32 | 6.3 | 0.221 | 0.1190 | 0.2 |
| 163 | 6.36 | 6.3 | 0.241 | 0.1193 | 0.2 |
| 164 | 6.42 | 6.3 | 0.182 | 0.1181 | 0.1 |
| 165 | 6.47 | 6.3 | 0.235 | 0.1179 | 0.2 |
| 166 | 6.52 | 6.3 | 0.259 | 0.1144 | 0.2 |
| 167 | 6.57 | 6.3 | 0.259 | 0.1067 | 0.3 |
| 168 | 6.62 | 6.3 | 0.244 | 0.1092 | 0.2 |
| 169 | 6.67 | 6.3 | 0.252 | 0.1099 | 0.2 |
| 170 | 6.72 | 6.2 | 0.284 | 0.1090 | 0.3 |
| 171 | 6.78 | 6.2 | 0.232 | 0.1039 | 0.2 |
| 172 | 6.83 | 6.2 | 0.175 | 0.1050 | 0.1 |
| 173 | 6.88 | 6.2 | 0.257 | 0.1092 | 0.3 |
| 174 | 6.94 | 6.2 | 0.292 | 0.1078 | 0.4 |
| 175 | 7.02 | 6.2 | 0.447 | 0.1040 | 1.0 |
| 176 | 7.10 | 6.2 | 0.580 | 0.1056 | 1.6 |
| 177 | 7.21 | 6.2 | 0.439 | 0.1035 | 0.8 |
| 178 | 7.32 | 6.1 | 0.493 | 0.1016 | 1.0 |
| 179 | 7.44 | 6.1 | 0.255 | 0.1084 | 0.2 |
| 180 | 7.65 | 6.1 | 0.143 | 0.1993 | 0.0 |

The heat capacity comes to 1.20 MJ/(m³ K), and the last column to 0.0359 W/(m K). The mean mode moves at 0.18 km/s. Weighted by the particle conductivity, the median speed is 0.48 km/s, the median lifetime 1.6 ps and the median mean free path 0.73 nm.

#### The conductivity

Conductivities are in W/(m K). x, y and z are the Cartesian axes in which the conventional cell's unit vectors are a = (1.000, −0.001, −0.001), b = (0.255, 0.967, −0.001), c = (0.110, 0.108, 0.988).

| T (K) | xx | yy | zz | yz | xz | xy | Mean as particles | Mean between branches | Mean in total | Width ÷ frequency, capped at 100%, mean by heat capacity |
| --- | --- | --- | --- | --- | --- | --- | --- | --- | --- | --- |
| 50 | 0.211 | 0.220 | 0.269 | 0.094 | −0.005 | 0.071 | 0.148 | 0.085 | 0.233 | 1.9% |
| 100 | 0.206 | 0.218 | 0.265 | 0.086 | −0.013 | 0.069 | 0.089 | 0.140 | 0.230 | 3.1% |
| 150 | 0.211 | 0.221 | 0.266 | 0.080 | −0.016 | 0.068 | 0.066 | 0.167 | 0.232 | 4.2% |
| 200 | 0.213 | 0.221 | 0.266 | 0.076 | −0.018 | 0.066 | 0.052 | 0.181 | 0.233 | 5.4% |
| 300 | 0.216 | 0.221 | 0.265 | 0.068 | −0.019 | 0.063 | 0.036 | 0.198 | 0.234 | 7.6% |
| 400 | 0.220 | 0.222 | 0.265 | 0.062 | −0.020 | 0.060 | 0.027 | 0.208 | 0.236 | 9.8% |
| 500 | 0.224 | 0.224 | 0.266 | 0.057 | −0.020 | 0.058 | 0.022 | 0.216 | 0.238 | 11.9% |
| 600 | 0.229 | 0.228 | 0.269 | 0.052 | −0.020 | 0.055 | 0.018 | 0.223 | 0.242 | 14.1% |
| 750 | 0.237 | 0.233 | 0.273 | 0.047 | −0.020 | 0.053 | 0.015 | 0.233 | 0.247 | 17.2% |
| 900 | 0.244 | 0.238 | 0.277 | 0.043 | −0.020 | 0.050 | 0.012 | 0.241 | 0.253 | 20.4% |

At 300 K the principal values are 0.127, 0.255 and 0.320, and the terms between branches give 85% of the mean. From 300 to 600 K the mean goes as T to the power 0.05, where particles with a classical heat capacity would give −1. The value at 50 K hangs on few modes, and is the least sure.

With the heat capacity C, the mean conductivity gives the diffusivity κ/C, which sets how fast a change of temperature spreads, and the effusivity √(κC), which sets how much heat a surface takes up.

| T (K) | κ (W/(m K)) | C (MJ/(m³ K)) | Diffusivity (mm²/s) | Effusivity (W √s/(m² K)) |
| --- | --- | --- | --- | --- |
| 100 | 0.230 | 0.970 | 0.237 | 470 |
| 300 | 0.234 | 1.20 | 0.195 | 530 |
| 600 | 0.242 | 1.23 | 0.197 | 540 |

#### Which phonons carry it

| Frequency (THz) | Particle conductivity at 300 K (mW/(m K)) |
| --- | --- |
| 0.00 to 0.38 | 6.7 |
| 0.38 to 0.77 | 6.4 |
| 0.77 to 1.15 | 4.3 |
| 1.15 to 1.54 | 2.4 |
| 1.54 to 1.92 | 2.3 |
| 1.92 to 2.31 | 1.2 |
| 2.31 to 2.69 | 0.4 |
| 2.69 to 3.08 | 1.0 |
| 3.08 to 3.46 | 0.0 |
| 3.46 to 3.85 | 0.0 |
| 3.85 to 4.23 | 0.3 |
| 4.23 to 4.62 | 0.1 |
| 4.62 to 5.00 | 0.1 |
| 5.00 to 5.39 | 0.2 |
| 5.39 to 5.77 | 1.1 |
| 5.77 to 6.16 | 1.2 |
| 6.16 to 6.54 | 1.5 |
| 6.54 to 6.93 | 1.9 |
| 6.93 to 7.31 | 3.8 |
| 7.31 to 7.70 | 1.1 |

| Mean free path up to (nm) | Share of the particle conductivity |
| --- | --- |
| 0.060 | 0.4% |
| 0.12 | 2.4% |
| 0.24 | 9.7% |
| 0.48 | 31.5% |
| 0.96 | 61.0% |
| 1.9 | 79.7% |
| 3.9 | 86.8% |
| 7.7 | 94.5% |

Walls a distance L apart add a rate of about v/L to each mode. This is the mean conductivity with them, taking the terms between branches as unchanged, beside that of an isotopically pure crystal.

| T (K) | Large crystal | L = 10 nm | L = 30 nm | L = 100 nm | L = 1,000 nm | No isotopes |
| --- | --- | --- | --- | --- | --- | --- |
| 100 | 0.230 | 0.206 | 0.218 | 0.225 | 0.229 | 0.231 |
| 300 | 0.234 | 0.229 | 0.232 | 0.233 | 0.234 | 0.234 |
| 600 | 0.242 | 0.241 | 0.241 | 0.242 | 0.242 | 0.242 |

#### Convergence

At 300 K, as means over directions in W/(m K):

| Run | Wave vectors | Range of the constants (Å) | As particles | Between branches | Total |
| --- | --- | --- | --- | --- | --- |
| Main | 60 | 6.60 | 0.036 | 0.198 | 0.234 |
| Coarser mesh | 24 | 6.60 | 0.029 | 0.198 | 0.227 |
| Coarser mesh and shorter range | 24 | 5.42 | 0.029 | 0.194 | 0.223 |

The bar below also uses the test against r²SCAN+rVV10 that was made for the thermal expansion, in which the potential's harmonic forces were 1.01 times DFT's, and its anharmonic ones 1.01 times.

The runs' differences give an error bar on the mean at 300 K. Where the finer mesh gives more, what a mesh misses is taken to go as its spacing. The particle part goes as the harmonic constants to the power 3.5, over the square of the cubic ones, and the coherence roughly as the root of the harmonic ones. Scaling each set to match DFT's forces gives the last two rows.

| Source | Arithmetic | Change (W/(m K)) |
| --- | --- | --- |
| Mesh, carried on to an endless one | (0.234 − 0.227)/(∛(60/24) − 1) | 0.020 |
| Range of the constants | 0.223 − 0.227 | −0.004 |
| The potential against DFT, in the particle part | 0.036 × (1.01²/1.01^3.5 − 1) | −0.001 |
| The potential against DFT, in the coherence | 0.198 × (1/√1.01 − 1) | −0.001 |

The root of the sum of their squares is 0.020 W/(m K).

A finite mesh misses the longest sound waves, and relaxation times treat collisions that keep the crystal momentum as if they resisted the flow. Both tend to make the value too low, and leaving out four-phonon scattering and defects makes it too high.

### The polymorph's values

| T (K) | Mean over directions (W/(m K)) | Share from coherence between branches | Spread among orderings |
| --- | --- | --- | --- |
| 100 | 0.351 | 36% | 0.083 |
| 200 | 0.291 | 59% | 0.040 |
| 300 | 0.270 | 70% | 0.025 |
| 600 | 0.253 | 84% | 0.0074 |
| 900 | 0.252 | 89% | 0.00056 |

At 300 K the mean is 0.27 ± 0.05 W/(m K). That bar is the mean's alone, and covers the mesh and the range of the third-order constants, and the potential's difference from DFT. It doesn't cover the harmonic supercell's size, four-phonon scattering, the shift of frequencies with temperature or defects, which may matter more.

At 300 K ordering F2-1 conducts 0.264, 0.303 and 0.342 W/(m K) along its conventional axes a, b and c. Half of its particle part comes from mean free paths under 5.6 nm, and grains of 30 nm would bring the average over the orderings down to 0.254 W/(m K).

The error bar is the weighted mean of the orderings' own, which are 0.064 for ordering F2-1 and 0.020 for ordering F2-2. The formula for the coherence counts beating within one layer, chain or molecular unit as flow, even where no force joins that unit to the next. So it can overstate the conductivity across weak bonds, and with it the mean, which the bar doesn't cover. With the force constants interpolated between the supercell's own wave vectors, ordering F2-1 has imaginary modes down to 0.07i THz, which are left out of any sum that meets them. At q = (−1/11, 1/11, −1/11) in the conventional cell's reciprocal axes, interpolation gives 0.07i THz, and a supercell that holds that wave vector gives 0.11 THz. So that mode is an artefact of the interpolation. With the force constants interpolated between the supercell's own wave vectors, ordering F2-2 has imaginary modes down to 0.06i THz, which are left out of any sum that meets them. At q = (−1/14, 1/14, −1/14) in the conventional cell's reciprocal axes, interpolation gives 0.06i THz, and a supercell that holds that wave vector gives 0.09 THz. So that mode is an artefact of the interpolation. In ordering F2-1 46% of the rms force at 600 K isn't harmonic, so its values at that temperature and above are rough. For K in ordering F2-1 60% of the rms force isn't harmonic at 300 K, so that element's motion is rough from there. In ordering F2-2 54% of the rms force at 600 K isn't harmonic, so its values at that temperature and above are rough. For Ag in ordering F2-2 53% of the rms force isn't harmonic at 100 K, so that element's motion is rough from there. No separate long-range electric term is added to the phonons, so the splitting of longitudinal from transverse optical modes is missing at Γ and rough near it. The values are for a perfect crystal, and assume that the phase survives at each temperature.

The terms between branches here have Lorentzian lines, which overstate the pairs of modes that lie far apart in frequency. A rough test took the modes as damped oscillators instead, with 16 wave vectors, a small supercell and the widths found before. At 300 K it lowers the mean conductivity of ordering F2-2 by 10%, or 17% in the worst direction. So the values with Lorentzians are probably too high by about that much, which their bars don't cover.

Further known sources of error: the Lorentzian lines, which overstate the terms between branches.

## Local structure and the atoms' vibrations of polymorph F2

The phonons here are calculated in the learned interatomic potential that was used for the structure search.

Total scattering and X-ray absorption fine structure see distances between atoms, blurred by vibration. Neighbours tend to move together, so the blur is less than their separate motions would give. For two atoms joined by the unit vector d, the mean square relative displacement is σ² = d·U₁·d + d·U₂·d − 2⟨(d·u₁)(d·u₂)⟩, where U is an atom's own mean square displacement and the last term is summed over all the phonons with their phases.

Polymorph F2 is an ensemble of orderings. This covers ordering F2-1 (P1, 60 atoms) and ordering F2-2 (P1, 60 atoms), which stand for 68% and 32% of its weight at 300 K, each for itself and for any uncalculated orderings that are assigned to it.

### Ordering F2-1

The phonons are the learned potential's, from a supercell of 1200 atoms and a mesh of 8×6×6 wave vectors. Distances are those of its static structure, with no thermal expansion.

#### Near contacts

Each row is a set of contacts that symmetry makes equal, in the first shell of its two elements. Two elements are listed if their shortest distance is within 1.25 times the larger of their nearest-neighbour distances. A shell ends at the widest gap in their distances that begins within 1.35 times the shortest. σ² is in Å². The last column is the share of the two atoms' separate motion at 300 K that their moving together removes.

| Pair | Length (Å) | In the primitive cell | σ² at 20 K | σ² at 100 K | σ² at 200 K | σ² at 300 K | σ² at 450 K | σ² at 600 K | Correlation |
| --- | --- | --- | --- | --- | --- | --- | --- | --- | --- |
| K–Br | 3.096 | 1 | 0.0043 | 0.0059 | 0.0096 | 0.0138 | 0.0203 | 0.0268 | 80% |
| K–Br | 3.118 | 1 | 0.0045 | 0.0062 | 0.0103 | 0.0148 | 0.0218 | 0.0289 | 82% |
| K–Br | 3.118 | 1 | 0.0045 | 0.0062 | 0.0102 | 0.0147 | 0.0217 | 0.0287 | 83% |
| K–Br | 3.140 | 1 | 0.0046 | 0.0066 | 0.0110 | 0.0159 | 0.0234 | 0.0310 | 76% |
| K–Br | 3.157 | 1 | 0.0047 | 0.0067 | 0.0113 | 0.0163 | 0.0240 | 0.0318 | 79% |
| K–Br | 3.159 | 1 | 0.0047 | 0.0067 | 0.0113 | 0.0163 | 0.0240 | 0.0318 | 79% |
| K–Br | 3.205 | 1 | 0.0056 | 0.0093 | 0.0164 | 0.0239 | 0.0355 | 0.0471 | 77% |
| K–Br | 3.224 | 1 | 0.0058 | 0.0099 | 0.0176 | 0.0258 | 0.0382 | 0.0508 | 80% |
| K–Br | 3.240 | 1 | 0.0061 | 0.0108 | 0.0195 | 0.0286 | 0.0424 | 0.0564 | 78% |
| K–Br | 3.268 | 1 | 0.0063 | 0.0118 | 0.0214 | 0.0315 | 0.0468 | 0.0621 | 71% |
| K–Br | 3.396 | 1 | 0.0080 | 0.0180 | 0.0338 | 0.0501 | 0.0747 | 0.0995 | 57% |
| K–Br | 3.427 | 1 | 0.0082 | 0.0187 | 0.0351 | 0.0521 | 0.0777 | 0.1034 | 54% |
| K–Br | 3.950 | 1 | 0.0151 | 0.0508 | 0.0995 | 0.1486 | 0.2224 | 0.2964 | 9% |
| K–Br | 4.047 | 1 | 0.0144 | 0.0476 | 0.0929 | 0.1388 | 0.2077 | 0.2768 | 11% |
| K–Ag | 3.821 | 1 | 0.0078 | 0.0204 | 0.0389 | 0.0578 | 0.0864 | 0.1150 | 35% |
| K–Ag | 3.991 | 1 | 0.0078 | 0.0204 | 0.0387 | 0.0575 | 0.0859 | 0.1144 | 25% |
| Y–Br | 2.694 | 1 | 0.0019 | 0.0022 | 0.0032 | 0.0045 | 0.0064 | 0.0084 | 92% |
| Y–Br | 2.697 | 1 | 0.0019 | 0.0022 | 0.0032 | 0.0043 | 0.0063 | 0.0082 | 92% |
| Y–Br | 2.706 | 1 | 0.0020 | 0.0022 | 0.0032 | 0.0045 | 0.0065 | 0.0085 | 91% |
| Y–Br | 2.711 | 1 | 0.0020 | 0.0023 | 0.0033 | 0.0046 | 0.0066 | 0.0086 | 91% |
| Y–Br | 2.718 | 1 | 0.0020 | 0.0023 | 0.0035 | 0.0048 | 0.0069 | 0.0091 | 90% |
| Y–Br | 2.741 | 1 | 0.0021 | 0.0024 | 0.0037 | 0.0051 | 0.0074 | 0.0097 | 90% |
| Y–Br | 2.746 | 1 | 0.0021 | 0.0025 | 0.0038 | 0.0053 | 0.0076 | 0.0101 | 89% |
| Y–Br | 2.747 | 1 | 0.0021 | 0.0025 | 0.0037 | 0.0052 | 0.0076 | 0.0100 | 90% |
| Y–Br | 2.748 | 1 | 0.0021 | 0.0025 | 0.0037 | 0.0052 | 0.0075 | 0.0099 | 89% |
| Y–Br | 2.750 | 1 | 0.0021 | 0.0025 | 0.0037 | 0.0051 | 0.0074 | 0.0098 | 88% |
| Y–Br | 2.755 | 1 | 0.0021 | 0.0026 | 0.0039 | 0.0054 | 0.0079 | 0.0104 | 90% |
| Y–Br | 2.758 | 1 | 0.0021 | 0.0026 | 0.0039 | 0.0055 | 0.0079 | 0.0104 | 90% |
| Y–Br | 2.760 | 1 | 0.0021 | 0.0025 | 0.0038 | 0.0053 | 0.0077 | 0.0102 | 88% |
| Y–Br | 2.761 | 1 | 0.0022 | 0.0026 | 0.0039 | 0.0055 | 0.0079 | 0.0105 | 90% |
| Y–Br | 2.764 | 1 | 0.0022 | 0.0026 | 0.0040 | 0.0056 | 0.0081 | 0.0107 | 90% |
| Y–Br | 2.765 | 1 | 0.0022 | 0.0026 | 0.0039 | 0.0055 | 0.0080 | 0.0105 | 89% |
| Y–Br | 2.766 | 1 | 0.0022 | 0.0026 | 0.0039 | 0.0055 | 0.0080 | 0.0106 | 89% |
| Y–Br | 2.767 | 1 | 0.0022 | 0.0026 | 0.0040 | 0.0056 | 0.0081 | 0.0107 | 89% |
| Y–Br | 2.770 | 1 | 0.0022 | 0.0026 | 0.0040 | 0.0057 | 0.0083 | 0.0109 | 89% |
| Y–Br | 2.773 | 1 | 0.0022 | 0.0027 | 0.0041 | 0.0057 | 0.0083 | 0.0110 | 88% |
| Y–Br | 2.773 | 1 | 0.0022 | 0.0026 | 0.0040 | 0.0057 | 0.0082 | 0.0109 | 89% |
| Y–Br | 2.774 | 1 | 0.0022 | 0.0026 | 0.0040 | 0.0056 | 0.0082 | 0.0108 | 87% |
| Y–Br | 2.775 | 1 | 0.0022 | 0.0027 | 0.0042 | 0.0059 | 0.0085 | 0.0112 | 89% |
| Y–Br | 2.777 | 1 | 0.0022 | 0.0027 | 0.0041 | 0.0057 | 0.0083 | 0.0109 | 89% |
| Y–Br | 2.780 | 1 | 0.0022 | 0.0027 | 0.0042 | 0.0059 | 0.0086 | 0.0113 | 88% |
| Y–Br | 2.782 | 1 | 0.0023 | 0.0027 | 0.0042 | 0.0060 | 0.0087 | 0.0115 | 89% |
| Y–Br | 2.783 | 1 | 0.0022 | 0.0027 | 0.0042 | 0.0059 | 0.0086 | 0.0114 | 90% |
| Y–Br | 2.786 | 1 | 0.0022 | 0.0027 | 0.0041 | 0.0057 | 0.0084 | 0.0110 | 87% |
| Y–Br | 2.787 | 1 | 0.0022 | 0.0027 | 0.0042 | 0.0059 | 0.0085 | 0.0113 | 88% |
| Y–Br | 2.787 | 1 | 0.0022 | 0.0027 | 0.0042 | 0.0059 | 0.0087 | 0.0114 | 87% |
| Y–Br | 2.787 | 1 | 0.0022 | 0.0027 | 0.0042 | 0.0059 | 0.0086 | 0.0114 | 88% |
| Y–Br | 2.788 | 1 | 0.0023 | 0.0028 | 0.0044 | 0.0062 | 0.0091 | 0.0120 | 89% |
| Y–Br | 2.790 | 1 | 0.0023 | 0.0028 | 0.0042 | 0.0060 | 0.0087 | 0.0115 | 88% |
| Y–Br | 2.791 | 1 | 0.0023 | 0.0029 | 0.0044 | 0.0063 | 0.0092 | 0.0121 | 89% |
| Y–Br | 2.791 | 1 | 0.0022 | 0.0027 | 0.0041 | 0.0057 | 0.0083 | 0.0109 | 89% |
| Y–Br | 2.792 | 1 | 0.0022 | 0.0027 | 0.0042 | 0.0059 | 0.0086 | 0.0113 | 87% |
| Y–Br | 2.792 | 1 | 0.0023 | 0.0028 | 0.0043 | 0.0061 | 0.0088 | 0.0117 | 88% |
| Y–Br | 2.795 | 1 | 0.0023 | 0.0028 | 0.0044 | 0.0062 | 0.0090 | 0.0119 | 89% |
| Y–Br | 2.796 | 1 | 0.0023 | 0.0028 | 0.0044 | 0.0062 | 0.0091 | 0.0120 | 89% |
| Y–Br | 2.798 | 1 | 0.0023 | 0.0029 | 0.0045 | 0.0064 | 0.0094 | 0.0124 | 89% |
| Y–Br | 2.798 | 1 | 0.0023 | 0.0028 | 0.0044 | 0.0062 | 0.0090 | 0.0118 | 87% |
| Y–Br | 2.799 | 1 | 0.0023 | 0.0028 | 0.0044 | 0.0062 | 0.0090 | 0.0119 | 88% |
| Y–Br | 2.799 | 1 | 0.0023 | 0.0028 | 0.0044 | 0.0063 | 0.0091 | 0.0120 | 88% |
| Y–Br | 2.802 | 1 | 0.0023 | 0.0029 | 0.0044 | 0.0063 | 0.0092 | 0.0121 | 88% |
| Y–Br | 2.802 | 1 | 0.0023 | 0.0028 | 0.0044 | 0.0062 | 0.0090 | 0.0119 | 86% |
| Y–Br | 2.802 | 1 | 0.0023 | 0.0028 | 0.0044 | 0.0062 | 0.0090 | 0.0119 | 86% |
| Y–Br | 2.803 | 1 | 0.0023 | 0.0029 | 0.0045 | 0.0063 | 0.0092 | 0.0121 | 87% |
| Y–Br | 2.804 | 1 | 0.0023 | 0.0029 | 0.0045 | 0.0064 | 0.0093 | 0.0123 | 87% |
| Y–Br | 2.805 | 1 | 0.0023 | 0.0029 | 0.0046 | 0.0065 | 0.0095 | 0.0125 | 88% |
| Y–Br | 2.805 | 1 | 0.0023 | 0.0028 | 0.0044 | 0.0063 | 0.0091 | 0.0120 | 88% |
| Y–Br | 2.806 | 1 | 0.0023 | 0.0029 | 0.0045 | 0.0064 | 0.0093 | 0.0123 | 89% |
| Y–Br | 2.806 | 1 | 0.0023 | 0.0029 | 0.0045 | 0.0064 | 0.0093 | 0.0123 | 86% |
| Y–Br | 2.808 | 1 | 0.0023 | 0.0028 | 0.0044 | 0.0062 | 0.0091 | 0.0120 | 88% |
| Y–Br | 2.810 | 1 | 0.0023 | 0.0028 | 0.0043 | 0.0061 | 0.0089 | 0.0117 | 89% |
| Y–Br | 2.811 | 1 | 0.0023 | 0.0029 | 0.0045 | 0.0064 | 0.0093 | 0.0123 | 87% |
| Y–Br | 2.815 | 1 | 0.0024 | 0.0030 | 0.0046 | 0.0066 | 0.0096 | 0.0127 | 87% |
| Y–Br | 2.822 | 1 | 0.0024 | 0.0029 | 0.0046 | 0.0066 | 0.0096 | 0.0127 | 87% |
| Y–Br | 2.827 | 1 | 0.0024 | 0.0030 | 0.0047 | 0.0067 | 0.0098 | 0.0130 | 87% |
| Y–Br | 2.830 | 1 | 0.0024 | 0.0030 | 0.0048 | 0.0068 | 0.0100 | 0.0132 | 86% |
| Y–Br | 2.830 | 1 | 0.0024 | 0.0030 | 0.0048 | 0.0068 | 0.0099 | 0.0131 | 86% |
| Y–Br | 2.832 | 1 | 0.0024 | 0.0030 | 0.0047 | 0.0067 | 0.0098 | 0.0130 | 85% |
| Y–Br | 2.833 | 1 | 0.0025 | 0.0031 | 0.0050 | 0.0071 | 0.0103 | 0.0136 | 85% |
| Y–Br | 2.834 | 1 | 0.0025 | 0.0032 | 0.0051 | 0.0072 | 0.0106 | 0.0140 | 87% |
| Y–Br | 2.837 | 1 | 0.0024 | 0.0030 | 0.0048 | 0.0068 | 0.0099 | 0.0131 | 88% |
| Y–Br | 2.838 | 1 | 0.0024 | 0.0031 | 0.0049 | 0.0070 | 0.0102 | 0.0135 | 86% |
| Y–Br | 2.839 | 1 | 0.0024 | 0.0030 | 0.0048 | 0.0068 | 0.0100 | 0.0131 | 85% |
| Y–Br | 2.844 | 1 | 0.0024 | 0.0031 | 0.0050 | 0.0071 | 0.0103 | 0.0136 | 88% |
| Y–Br | 2.850 | 1 | 0.0025 | 0.0032 | 0.0052 | 0.0074 | 0.0109 | 0.0144 | 84% |
| Y–Br | 2.850 | 1 | 0.0025 | 0.0032 | 0.0050 | 0.0072 | 0.0105 | 0.0139 | 84% |
| Y–Br | 2.857 | 1 | 0.0025 | 0.0033 | 0.0052 | 0.0075 | 0.0109 | 0.0144 | 83% |
| Y–Br | 2.858 | 1 | 0.0025 | 0.0033 | 0.0054 | 0.0076 | 0.0112 | 0.0148 | 86% |
| Y–Br | 2.887 | 1 | 0.0027 | 0.0036 | 0.0059 | 0.0084 | 0.0124 | 0.0164 | 85% |
| Ag–Br | 2.673 | 1 | 0.0030 | 0.0048 | 0.0083 | 0.0121 | 0.0180 | 0.0239 | 89% |
| Ag–Br | 2.692 | 1 | 0.0031 | 0.0051 | 0.0090 | 0.0131 | 0.0194 | 0.0258 | 87% |
| Ag–Br | 2.704 | 1 | 0.0032 | 0.0052 | 0.0091 | 0.0132 | 0.0196 | 0.0260 | 85% |
| Ag–Br | 2.730 | 1 | 0.0034 | 0.0058 | 0.0104 | 0.0152 | 0.0226 | 0.0300 | 85% |
| Ag–Br | 2.774 | 1 | 0.0038 | 0.0070 | 0.0128 | 0.0188 | 0.0279 | 0.0371 | 79% |
| Ag–Br | 2.787 | 1 | 0.0042 | 0.0082 | 0.0152 | 0.0225 | 0.0334 | 0.0445 | 74% |
| Ag–Br | 2.803 | 1 | 0.0042 | 0.0082 | 0.0151 | 0.0223 | 0.0332 | 0.0442 | 78% |
| Au–Br | 2.402 | 1 | 0.0013 | 0.0014 | 0.0020 | 0.0027 | 0.0038 | 0.0050 | 96% |
| Au–Br | 2.403 | 1 | 0.0013 | 0.0014 | 0.0020 | 0.0027 | 0.0039 | 0.0051 | 96% |
| Au–Br | 2.413 | 1 | 0.0013 | 0.0015 | 0.0021 | 0.0029 | 0.0042 | 0.0055 | 96% |
| Au–Br | 2.414 | 1 | 0.0013 | 0.0015 | 0.0021 | 0.0028 | 0.0041 | 0.0053 | 96% |
| Ag–Au | 2.813 | 1 | 0.0026 | 0.0046 | 0.0083 | 0.0122 | 0.0181 | 0.0241 | 87% |

Where a shell is narrow, a measurement sees its thermal σ² and the static variance of its lengths added together. By kind, and split at any gap of over 0.2 Å, these are:

| Pair | Contacts in the primitive cell | Mean length (Å) | Static variance (Å²) | Thermal σ² at 20 K (Å²) | At 300 K | Range of lengths (Å) | Range of σ² at 300 K |
| --- | --- | --- | --- | --- | --- | --- | --- |
| K–Br from 3.10 Å | 12 | 3.212 | 0.0105 | 0.0056 | 0.0253 | 3.096 to 3.427 | 0.0138 to 0.0521 |
| K–Br from 3.95 Å | 2 | 3.998 | 0.0024 | 0.0147 | 0.1437 | 3.950 to 4.047 | 0.1388 to 0.1486 |
| K–Ag | 2 | 3.906 | 0.0072 | 0.0078 | 0.0577 | 3.821 to 3.991 | 0.0575 to 0.0578 |
| Y–Br | 72 | 2.791 | 0.0015 | 0.0023 | 0.0061 | 2.694 to 2.887 | 0.0043 to 0.0084 |
| Ag–Br | 7 | 2.738 | 0.0022 | 0.0035 | 0.0168 | 2.673 to 2.803 | 0.0121 to 0.0225 |
| Au–Br | 4 | 2.408 | 0.0000 | 0.0013 | 0.0028 | 2.402 to 2.414 | 0.0027 to 0.0029 |
| Ag–Au | 1 | 2.813 | 0.0000 | 0.0026 | 0.0122 | 2.813 to 2.813 | 0.0122 to 0.0122 |

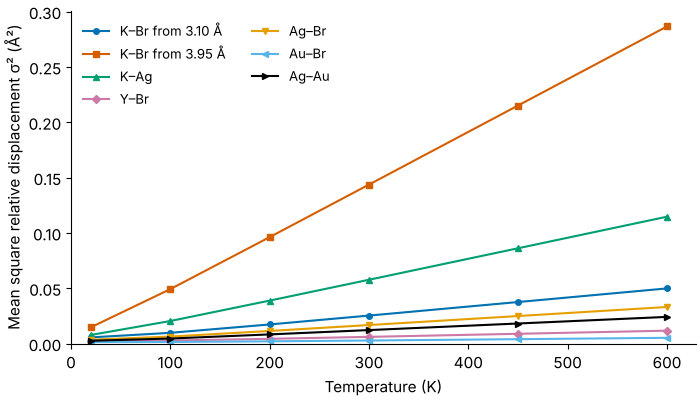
The mean σ² of each kind of near contact in ordering F2-1. A stiff bond has a small value that rises slowly.

#### Pair distribution

Every pair within 13.5 Å adds a Gaussian of variance σ² at its distance. With ρᵢⱼ(r) the pairs of two elements per Å and per atom, each counted from both of its atoms, ρ the atoms per Å³ and w an element's weight, G(r) = Σ wᵢ·wⱼ·ρᵢⱼ(r)/(⟨w⟩²·r) − 4πr·ρ. Here ρ = 1/33.379. For X-rays w is taken as the atomic number, and for neutrons it is the natural element's scattering length in pymatgen's table. At 300 K, in 1/Å²:

| r (Å) | X-rays | neutrons |
| --- | --- | --- |
| 1.20 | −0.45 | −0.45 |
| 1.30 | −0.49 | −0.49 |
| 1.40 | −0.53 | −0.53 |
| 1.50 | −0.56 | −0.56 |
| 1.60 | −0.60 | −0.60 |
| 1.70 | −0.64 | −0.64 |
| 1.80 | −0.68 | −0.68 |
| 1.90 | −0.72 | −0.72 |
| 2.00 | −0.75 | −0.75 |
| 2.10 | −0.79 | −0.79 |
| 2.20 | −0.83 | −0.83 |
| 2.30 | −0.76 | −0.81 |
| 2.40 | −0.06 | −0.44 |
| 2.50 | −0.68 | −0.78 |
| 2.60 | −0.40 | −0.44 |
| 2.70 | 1.79 | 1.94 |
| 2.80 | 3.22 | 3.53 |
| 2.90 | 0.86 | 0.95 |
| 3.00 | −0.67 | −0.71 |
| 3.10 | −0.88 | −0.94 |
| 3.20 | −0.89 | −0.96 |
| 3.30 | −0.87 | −0.97 |
| 3.40 | −0.77 | −0.90 |
| 3.50 | −0.51 | −0.65 |
| 3.60 | 0.00 | −0.14 |
| 3.70 | 0.72 | 0.65 |
| 3.80 | 1.33 | 1.36 |
| 3.90 | 1.59 | 1.71 |
| 4.00 | 1.62 | 1.81 |
| 4.10 | 1.34 | 1.55 |
| 4.20 | 0.69 | 0.85 |
| 4.30 | 0.02 | 0.11 |
| 4.40 | −0.41 | −0.38 |
| 4.50 | −0.61 | −0.60 |
| 4.60 | −0.65 | −0.65 |
| 4.70 | −0.57 | −0.58 |
| 4.80 | −0.43 | −0.43 |
| 4.90 | −0.40 | −0.40 |
| 5.00 | −0.44 | −0.46 |
| 5.10 | −0.54 | −0.59 |
| 5.20 | −0.68 | −0.76 |
| 5.30 | −0.79 | −0.91 |
| 5.40 | −0.72 | −0.85 |
| 5.50 | −0.39 | −0.49 |
| 5.60 | −0.32 | −0.39 |
| 5.70 | −0.64 | −0.73 |
| 5.80 | −0.80 | −0.89 |
| 5.90 | −0.69 | −0.77 |
| 6.00 | −0.43 | −0.50 |
| 6.10 | −0.06 | −0.09 |
| 6.20 | 0.40 | 0.42 |
| 6.30 | 0.80 | 0.89 |
| 6.40 | 1.00 | 1.13 |
| 6.50 | 0.99 | 1.15 |
| 6.60 | 0.91 | 1.07 |
| 6.70 | 0.90 | 1.06 |
| 6.80 | 0.97 | 1.12 |
| 6.90 | 1.03 | 1.16 |
| 7.00 | 0.96 | 1.08 |
| 7.10 | 0.73 | 0.80 |
| 7.20 | 0.37 | 0.38 |
| 7.30 | −0.06 | −0.09 |
| 7.40 | −0.45 | −0.52 |
| 7.50 | −0.73 | −0.83 |
| 7.60 | −0.89 | −1.00 |
| 7.70 | −0.96 | −1.05 |
| 7.80 | −0.94 | −1.02 |
| 7.90 | −0.88 | −0.94 |
| 8.00 | −0.78 | −0.82 |

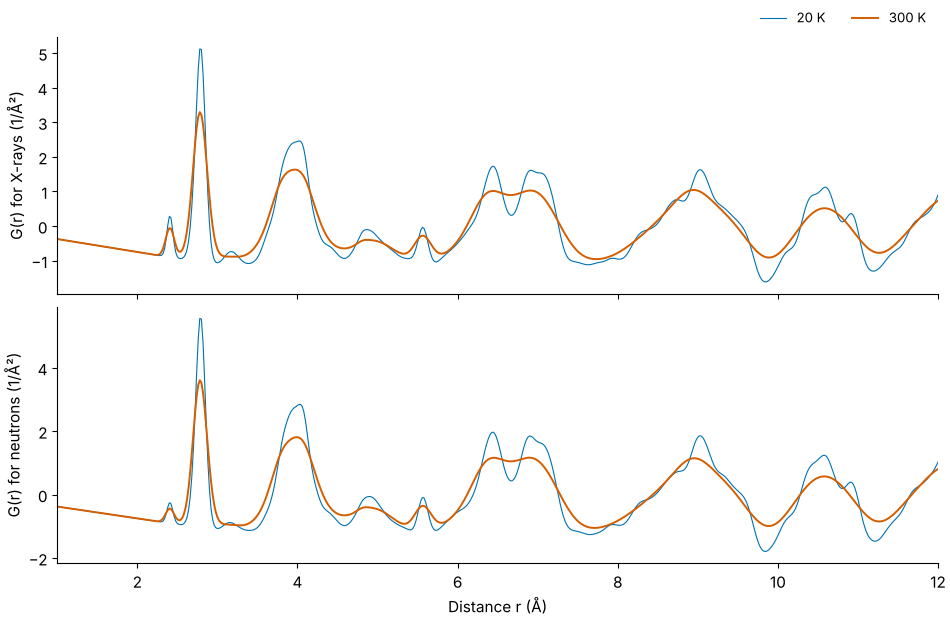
The reduced pair distribution function of ordering F2-1 at 20 and 300 K, weighted for X-rays and for neutrons. The peaks' widths come from harmonic vibration alone, with no instrument's blur.

#### Kinetic energies and isotopes

An atom's kinetic energy K is half of its share of every mode's energy, and its mean force constant is its mass times its mean square angular frequency. K exceeds the classical 3kT/2 by an amount that, when hot, goes as the force constant over the mass, so among one element's sites the stiffest draws the heavy isotopes most. Modes too soft to count elsewhere are given their classical energy here. For a nominal isotope one unit heavier than the element's mean mass m, whether or not it has one, ln β = (K/kT − 3/2)/(m + 1), to first order in the mass. For the first site below at 300 K that is (40.060/25.852 − 1.5)/(39.10 + 1) = 1.24×10⁻³. Between two phases at equilibrium the difference of their 1000 ln β is the vibrational part of the fractionation, per thousand. In the heaviest elements the nucleus's size matters more.

| Element | Atoms | Nearest neighbour (Å) | K at 20 K (meV) | K at 300 K | K at 600 K | Force constant (N/m) | 1000 ln β at 300 K | At 600 K |
| --- | --- | --- | --- | --- | --- | --- | --- | --- |
| K | 1 | 3.118 | 11.452 | 40.060 | 78.201 | 40 | 1.24 | 0.31 |
| K | 1 | 3.096 | 11.376 | 40.051 | 78.197 | 40 | 1.23 | 0.31 |
| Br | 1 | 2.697 | 8.880 | 39.691 | 78.017 | 59 | 0.44 | 0.11 |
| Br | 1 | 2.718 | 9.498 | 39.743 | 78.042 | 62 | 0.46 | 0.12 |
| Br | 1 | 2.402 | 11.169 | 40.261 | 78.307 | 95 | 0.71 | 0.18 |
| Br | 1 | 2.694 | 8.978 | 39.720 | 78.031 | 60 | 0.45 | 0.11 |
| Br | 1 | 2.795 | 9.594 | 39.769 | 78.055 | 63 | 0.47 | 0.12 |
| Br | 1 | 2.750 | 9.897 | 39.836 | 78.089 | 68 | 0.51 | 0.13 |
| Br | 1 | 2.774 | 10.638 | 39.886 | 78.113 | 71 | 0.53 | 0.13 |
| Br | 1 | 2.787 | 9.769 | 39.805 | 78.073 | 66 | 0.49 | 0.12 |
| Br | 1 | 2.830 | 10.355 | 39.844 | 78.092 | 68 | 0.51 | 0.13 |
| Br | 1 | 2.787 | 9.866 | 39.818 | 78.080 | 67 | 0.50 | 0.13 |
| Br | 1 | 2.764 | 9.867 | 39.818 | 78.080 | 67 | 0.50 | 0.13 |
| Br | 1 | 2.802 | 9.722 | 39.749 | 78.045 | 62 | 0.46 | 0.12 |
| Br | 1 | 2.777 | 9.688 | 39.799 | 78.071 | 65 | 0.49 | 0.12 |
| Br | 1 | 2.773 | 9.714 | 39.812 | 78.077 | 66 | 0.49 | 0.12 |
| Br | 1 | 2.706 | 9.143 | 39.699 | 78.020 | 59 | 0.44 | 0.11 |
| Br | 1 | 2.692 | 10.038 | 39.813 | 78.077 | 66 | 0.50 | 0.12 |
| Br | 1 | 2.746 | 9.472 | 39.713 | 78.027 | 60 | 0.45 | 0.11 |
| Br | 1 | 2.711 | 9.060 | 39.677 | 78.009 | 58 | 0.43 | 0.11 |
| Br | 1 | 2.741 | 9.732 | 39.797 | 78.070 | 65 | 0.49 | 0.12 |
| Br | 1 | 2.775 | 10.118 | 39.856 | 78.099 | 69 | 0.52 | 0.13 |
| Br | 1 | 2.760 | 9.848 | 39.828 | 78.085 | 67 | 0.50 | 0.13 |
| Br | 1 | 2.783 | 9.899 | 39.817 | 78.079 | 66 | 0.50 | 0.13 |
| Br | 1 | 2.792 | 9.716 | 39.783 | 78.062 | 64 | 0.48 | 0.12 |
| Br | 1 | 2.761 | 9.970 | 39.845 | 78.094 | 68 | 0.51 | 0.13 |
| Br | 1 | 2.788 | 9.775 | 39.801 | 78.071 | 65 | 0.49 | 0.12 |
| Br | 1 | 2.791 | 9.871 | 39.809 | 78.075 | 66 | 0.49 | 0.12 |
| Br | 1 | 2.758 | 9.504 | 39.757 | 78.049 | 63 | 0.47 | 0.12 |
| Br | 1 | 2.798 | 9.494 | 39.743 | 78.042 | 62 | 0.46 | 0.12 |
| Br | 1 | 2.414 | 10.964 | 40.177 | 78.263 | 90 | 0.67 | 0.17 |
| Br | 1 | 2.403 | 11.421 | 40.304 | 78.328 | 98 | 0.73 | 0.18 |
| Br | 1 | 2.673 | 9.522 | 39.734 | 78.037 | 61 | 0.46 | 0.12 |
| Br | 1 | 2.413 | 11.091 | 40.200 | 78.275 | 91 | 0.68 | 0.17 |
| Br | 1 | 2.782 | 9.704 | 39.772 | 78.056 | 64 | 0.48 | 0.12 |
| Br | 1 | 2.833 | 9.630 | 39.714 | 78.027 | 60 | 0.45 | 0.11 |
| Br | 1 | 2.805 | 10.450 | 39.873 | 78.107 | 70 | 0.52 | 0.13 |
| Br | 1 | 2.747 | 9.796 | 39.812 | 78.077 | 66 | 0.49 | 0.12 |
| Br | 1 | 2.766 | 10.307 | 39.920 | 78.132 | 73 | 0.55 | 0.14 |
| Br | 1 | 2.767 | 9.734 | 39.798 | 78.070 | 65 | 0.49 | 0.12 |
| Br | 1 | 2.755 | 9.428 | 39.728 | 78.034 | 61 | 0.45 | 0.11 |
| Br | 1 | 2.773 | 9.795 | 39.825 | 78.084 | 67 | 0.50 | 0.13 |
| Br | 1 | 2.780 | 9.662 | 39.792 | 78.067 | 65 | 0.48 | 0.12 |
| Br | 1 | 2.765 | 9.655 | 39.789 | 78.066 | 65 | 0.48 | 0.12 |
| Y | 1 | 2.711 | 14.209 | 40.878 | 78.619 | 150 | 0.90 | 0.23 |
| Y | 1 | 2.748 | 13.976 | 40.813 | 78.586 | 146 | 0.88 | 0.22 |
| Y | 1 | 2.755 | 14.134 | 40.845 | 78.602 | 148 | 0.89 | 0.22 |
| Y | 1 | 2.741 | 14.217 | 40.871 | 78.615 | 150 | 0.90 | 0.23 |
| Y | 1 | 2.760 | 13.773 | 40.757 | 78.557 | 142 | 0.85 | 0.22 |
| Y | 1 | 2.697 | 14.061 | 40.843 | 78.601 | 148 | 0.89 | 0.22 |
| Y | 1 | 2.758 | 14.200 | 40.874 | 78.617 | 150 | 0.90 | 0.23 |
| Y | 1 | 2.761 | 14.266 | 40.888 | 78.624 | 151 | 0.91 | 0.23 |
| Y | 1 | 2.694 | 14.310 | 40.917 | 78.639 | 153 | 0.92 | 0.23 |
| Y | 1 | 2.706 | 14.326 | 40.907 | 78.634 | 153 | 0.92 | 0.23 |
| Y | 1 | 2.747 | 14.252 | 40.884 | 78.622 | 151 | 0.91 | 0.23 |
| Y | 1 | 2.765 | 14.097 | 40.832 | 78.595 | 147 | 0.88 | 0.22 |
| Ag | 1 | 2.704 | 6.029 | 39.165 | 77.750 | 33 | 0.14 | 0.03 |
| Ag | 1 | 2.673 | 6.736 | 39.279 | 77.808 | 43 | 0.18 | 0.04 |
| Au | 1 | 2.413 | 7.352 | 39.569 | 77.957 | 126 | 0.15 | 0.04 |
| Au | 1 | 2.402 | 6.844 | 39.528 | 77.937 | 120 | 0.15 | 0.04 |

### Ordering F2-2

The phonons are the learned potential's, from a supercell of 1200 atoms and a mesh of 8×6×6 wave vectors. Distances are those of its static structure, with no thermal expansion.

#### Near contacts

Each row is a set of contacts that symmetry makes equal, in the first shell of its two elements. Two elements are listed if their shortest distance is within 1.25 times the larger of their nearest-neighbour distances. A shell ends at the widest gap in their distances that begins within 1.35 times the shortest. σ² is in Å². The last column is the share of the two atoms' separate motion at 300 K that their moving together removes.

| Pair | Length (Å) | In the primitive cell | σ² at 20 K | σ² at 100 K | σ² at 200 K | σ² at 300 K | σ² at 450 K | σ² at 600 K | Correlation |
| --- | --- | --- | --- | --- | --- | --- | --- | --- | --- |
| K–Br | 3.111 | 1 | 0.0047 | 0.0069 | 0.0117 | 0.0169 | 0.0250 | 0.0331 | 94% |
| K–Br | 3.113 | 1 | 0.0046 | 0.0067 | 0.0113 | 0.0163 | 0.0241 | 0.0319 | 94% |
| K–Br | 3.117 | 1 | 0.0047 | 0.0070 | 0.0119 | 0.0172 | 0.0253 | 0.0336 | 92% |
| K–Br | 3.139 | 1 | 0.0048 | 0.0074 | 0.0127 | 0.0185 | 0.0273 | 0.0362 | 91% |
| K–Br | 3.142 | 1 | 0.0051 | 0.0087 | 0.0153 | 0.0223 | 0.0331 | 0.0439 | 93% |
| K–Br | 3.157 | 1 | 0.0050 | 0.0078 | 0.0135 | 0.0196 | 0.0289 | 0.0384 | 93% |
| K–Br | 3.200 | 1 | 0.0059 | 0.0114 | 0.0206 | 0.0303 | 0.0450 | 0.0598 | 92% |
| K–Br | 3.204 | 1 | 0.0053 | 0.0086 | 0.0150 | 0.0219 | 0.0324 | 0.0430 | 88% |
| K–Br | 3.215 | 1 | 0.0057 | 0.0104 | 0.0186 | 0.0273 | 0.0405 | 0.0539 | 89% |
| K–Br | 3.244 | 1 | 0.0059 | 0.0115 | 0.0209 | 0.0307 | 0.0456 | 0.0605 | 85% |
| K–Br | 3.260 | 1 | 0.0070 | 0.0164 | 0.0306 | 0.0453 | 0.0675 | 0.0898 | 84% |
| K–Br | 3.353 | 1 | 0.0077 | 0.0183 | 0.0344 | 0.0509 | 0.0760 | 0.1011 | 76% |
| Y–Br | 2.666 | 1 | 0.0018 | 0.0021 | 0.0029 | 0.0040 | 0.0058 | 0.0076 | 93% |
| Y–Br | 2.669 | 1 | 0.0018 | 0.0020 | 0.0029 | 0.0039 | 0.0056 | 0.0074 | 94% |
| Y–Br | 2.706 | 1 | 0.0019 | 0.0022 | 0.0032 | 0.0044 | 0.0064 | 0.0084 | 92% |
| Y–Br | 2.721 | 1 | 0.0020 | 0.0023 | 0.0033 | 0.0046 | 0.0067 | 0.0088 | 92% |
| Y–Br | 2.726 | 1 | 0.0021 | 0.0024 | 0.0037 | 0.0051 | 0.0074 | 0.0098 | 91% |
| Y–Br | 2.748 | 1 | 0.0021 | 0.0025 | 0.0037 | 0.0052 | 0.0075 | 0.0099 | 89% |
| Y–Br | 2.750 | 1 | 0.0021 | 0.0025 | 0.0038 | 0.0053 | 0.0078 | 0.0102 | 91% |
| Y–Br | 2.753 | 1 | 0.0021 | 0.0025 | 0.0039 | 0.0054 | 0.0078 | 0.0103 | 92% |
| Y–Br | 2.758 | 1 | 0.0022 | 0.0026 | 0.0040 | 0.0056 | 0.0081 | 0.0106 | 91% |
| Y–Br | 2.763 | 1 | 0.0022 | 0.0026 | 0.0039 | 0.0055 | 0.0080 | 0.0106 | 91% |
| Y–Br | 2.764 | 1 | 0.0022 | 0.0027 | 0.0041 | 0.0058 | 0.0084 | 0.0110 | 90% |
| Y–Br | 2.765 | 1 | 0.0022 | 0.0026 | 0.0040 | 0.0056 | 0.0081 | 0.0107 | 90% |
| Y–Br | 2.766 | 1 | 0.0022 | 0.0027 | 0.0042 | 0.0059 | 0.0086 | 0.0113 | 89% |
| Y–Br | 2.767 | 1 | 0.0022 | 0.0026 | 0.0039 | 0.0055 | 0.0080 | 0.0105 | 90% |
| Y–Br | 2.768 | 1 | 0.0022 | 0.0027 | 0.0041 | 0.0057 | 0.0083 | 0.0110 | 91% |
| Y–Br | 2.768 | 1 | 0.0022 | 0.0027 | 0.0042 | 0.0059 | 0.0086 | 0.0113 | 90% |
| Y–Br | 2.770 | 1 | 0.0022 | 0.0026 | 0.0040 | 0.0056 | 0.0082 | 0.0108 | 91% |
| Y–Br | 2.772 | 1 | 0.0022 | 0.0026 | 0.0040 | 0.0056 | 0.0082 | 0.0108 | 88% |
| Y–Br | 2.772 | 1 | 0.0022 | 0.0027 | 0.0041 | 0.0057 | 0.0083 | 0.0110 | 90% |
| Y–Br | 2.774 | 1 | 0.0022 | 0.0027 | 0.0041 | 0.0058 | 0.0084 | 0.0111 | 91% |
| Y–Br | 2.776 | 1 | 0.0023 | 0.0028 | 0.0044 | 0.0062 | 0.0090 | 0.0119 | 90% |
| Y–Br | 2.776 | 1 | 0.0022 | 0.0026 | 0.0040 | 0.0057 | 0.0082 | 0.0108 | 88% |
| Y–Br | 2.777 | 1 | 0.0022 | 0.0027 | 0.0042 | 0.0059 | 0.0086 | 0.0113 | 90% |
| Y–Br | 2.778 | 1 | 0.0022 | 0.0027 | 0.0041 | 0.0058 | 0.0085 | 0.0112 | 91% |
| Y–Br | 2.779 | 1 | 0.0022 | 0.0027 | 0.0041 | 0.0058 | 0.0085 | 0.0112 | 90% |
| Y–Br | 2.779 | 1 | 0.0022 | 0.0027 | 0.0042 | 0.0059 | 0.0086 | 0.0114 | 89% |
| Y–Br | 2.779 | 1 | 0.0022 | 0.0027 | 0.0041 | 0.0058 | 0.0084 | 0.0111 | 90% |
| Y–Br | 2.780 | 1 | 0.0022 | 0.0026 | 0.0039 | 0.0055 | 0.0080 | 0.0106 | 91% |
| Y–Br | 2.782 | 1 | 0.0022 | 0.0027 | 0.0042 | 0.0060 | 0.0087 | 0.0114 | 90% |
| Y–Br | 2.783 | 1 | 0.0022 | 0.0028 | 0.0043 | 0.0060 | 0.0088 | 0.0116 | 90% |
| Y–Br | 2.787 | 1 | 0.0023 | 0.0027 | 0.0042 | 0.0060 | 0.0087 | 0.0115 | 89% |
| Y–Br | 2.793 | 1 | 0.0023 | 0.0028 | 0.0044 | 0.0062 | 0.0091 | 0.0120 | 90% |
| Y–Br | 2.794 | 1 | 0.0023 | 0.0028 | 0.0044 | 0.0062 | 0.0090 | 0.0119 | 89% |
| Y–Br | 2.796 | 1 | 0.0023 | 0.0028 | 0.0044 | 0.0062 | 0.0090 | 0.0119 | 89% |
| Y–Br | 2.796 | 1 | 0.0023 | 0.0028 | 0.0044 | 0.0062 | 0.0090 | 0.0119 | 89% |
| Y–Br | 2.797 | 1 | 0.0023 | 0.0028 | 0.0043 | 0.0061 | 0.0089 | 0.0117 | 89% |
| Y–Br | 2.798 | 1 | 0.0023 | 0.0029 | 0.0045 | 0.0063 | 0.0092 | 0.0122 | 88% |
| Y–Br | 2.798 | 1 | 0.0022 | 0.0027 | 0.0042 | 0.0060 | 0.0087 | 0.0115 | 89% |
| Y–Br | 2.798 | 1 | 0.0023 | 0.0028 | 0.0043 | 0.0061 | 0.0089 | 0.0117 | 89% |
| Y–Br | 2.800 | 1 | 0.0023 | 0.0028 | 0.0044 | 0.0063 | 0.0091 | 0.0120 | 88% |
| Y–Br | 2.801 | 1 | 0.0024 | 0.0030 | 0.0046 | 0.0066 | 0.0096 | 0.0127 | 89% |
| Y–Br | 2.801 | 1 | 0.0023 | 0.0028 | 0.0044 | 0.0062 | 0.0090 | 0.0118 | 90% |
| Y–Br | 2.803 | 1 | 0.0023 | 0.0030 | 0.0047 | 0.0066 | 0.0097 | 0.0128 | 87% |
| Y–Br | 2.805 | 1 | 0.0023 | 0.0029 | 0.0045 | 0.0064 | 0.0094 | 0.0123 | 89% |
| Y–Br | 2.806 | 1 | 0.0023 | 0.0029 | 0.0045 | 0.0064 | 0.0093 | 0.0123 | 90% |
| Y–Br | 2.806 | 1 | 0.0023 | 0.0029 | 0.0045 | 0.0063 | 0.0092 | 0.0122 | 87% |
| Y–Br | 2.806 | 1 | 0.0023 | 0.0029 | 0.0045 | 0.0064 | 0.0093 | 0.0123 | 90% |
| Y–Br | 2.806 | 1 | 0.0023 | 0.0029 | 0.0045 | 0.0064 | 0.0093 | 0.0123 | 90% |
| Y–Br | 2.808 | 1 | 0.0023 | 0.0029 | 0.0045 | 0.0064 | 0.0094 | 0.0124 | 90% |
| Y–Br | 2.810 | 1 | 0.0024 | 0.0030 | 0.0048 | 0.0068 | 0.0100 | 0.0132 | 86% |
| Y–Br | 2.810 | 1 | 0.0024 | 0.0030 | 0.0047 | 0.0066 | 0.0097 | 0.0128 | 88% |
| Y–Br | 2.811 | 1 | 0.0024 | 0.0030 | 0.0046 | 0.0066 | 0.0096 | 0.0127 | 88% |
| Y–Br | 2.811 | 1 | 0.0023 | 0.0029 | 0.0046 | 0.0065 | 0.0095 | 0.0125 | 89% |
| Y–Br | 2.814 | 1 | 0.0024 | 0.0030 | 0.0048 | 0.0068 | 0.0100 | 0.0132 | 88% |
| Y–Br | 2.814 | 1 | 0.0023 | 0.0029 | 0.0045 | 0.0063 | 0.0093 | 0.0122 | 88% |
| Y–Br | 2.817 | 1 | 0.0024 | 0.0030 | 0.0048 | 0.0068 | 0.0100 | 0.0132 | 89% |
| Y–Br | 2.818 | 1 | 0.0023 | 0.0029 | 0.0045 | 0.0064 | 0.0093 | 0.0123 | 90% |
| Y–Br | 2.819 | 1 | 0.0024 | 0.0031 | 0.0049 | 0.0070 | 0.0103 | 0.0136 | 89% |
| Y–Br | 2.819 | 1 | 0.0024 | 0.0030 | 0.0047 | 0.0067 | 0.0097 | 0.0128 | 87% |
| Y–Br | 2.820 | 1 | 0.0024 | 0.0032 | 0.0052 | 0.0074 | 0.0108 | 0.0142 | 87% |
| Y–Br | 2.821 | 1 | 0.0024 | 0.0029 | 0.0046 | 0.0065 | 0.0095 | 0.0126 | 88% |
| Y–Br | 2.825 | 1 | 0.0023 | 0.0030 | 0.0046 | 0.0066 | 0.0096 | 0.0127 | 89% |
| Y–Br | 2.829 | 1 | 0.0024 | 0.0031 | 0.0049 | 0.0070 | 0.0102 | 0.0134 | 88% |
| Y–Br | 2.834 | 1 | 0.0024 | 0.0031 | 0.0049 | 0.0069 | 0.0102 | 0.0134 | 89% |
| Y–Br | 2.835 | 1 | 0.0024 | 0.0032 | 0.0052 | 0.0074 | 0.0108 | 0.0143 | 84% |
| Y–Br | 2.837 | 1 | 0.0024 | 0.0032 | 0.0050 | 0.0072 | 0.0105 | 0.0139 | 85% |
| Y–Br | 2.837 | 1 | 0.0024 | 0.0031 | 0.0049 | 0.0070 | 0.0103 | 0.0136 | 88% |
| Y–Br | 2.839 | 1 | 0.0024 | 0.0032 | 0.0051 | 0.0073 | 0.0107 | 0.0141 | 87% |
| Y–Br | 2.846 | 1 | 0.0025 | 0.0032 | 0.0051 | 0.0073 | 0.0106 | 0.0140 | 86% |
| Y–Br | 2.853 | 1 | 0.0025 | 0.0032 | 0.0052 | 0.0074 | 0.0108 | 0.0142 | 85% |
| Y–Br | 2.861 | 1 | 0.0025 | 0.0033 | 0.0053 | 0.0076 | 0.0111 | 0.0147 | 88% |
| Y–Br | 2.864 | 1 | 0.0025 | 0.0033 | 0.0053 | 0.0075 | 0.0111 | 0.0146 | 88% |
| Ag–Br | 2.695 | 1 | 0.0031 | 0.0053 | 0.0094 | 0.0137 | 0.0204 | 0.0270 | 90% |
| Ag–Br | 2.708 | 1 | 0.0033 | 0.0056 | 0.0100 | 0.0146 | 0.0217 | 0.0288 | 82% |
| Ag–Br | 2.760 | 1 | 0.0038 | 0.0072 | 0.0132 | 0.0194 | 0.0288 | 0.0383 | 87% |
| Ag–Br | 2.805 | 1 | 0.0045 | 0.0101 | 0.0189 | 0.0279 | 0.0417 | 0.0554 | 66% |
| Ag–Br | 2.819 | 1 | 0.0049 | 0.0118 | 0.0223 | 0.0331 | 0.0494 | 0.0657 | 77% |
| Ag–Br | 2.825 | 1 | 0.0048 | 0.0110 | 0.0207 | 0.0307 | 0.0459 | 0.0610 | 76% |
| Ag–Br | 2.884 | 1 | 0.0057 | 0.0143 | 0.0272 | 0.0405 | 0.0605 | 0.0806 | 73% |
| Ag–Br | 3.063 | 1 | 0.0101 | 0.0349 | 0.0686 | 0.1025 | 0.1535 | 0.2046 | 25% |
| Ag–Br | 3.231 | 1 | 0.0114 | 0.0401 | 0.0789 | 0.1179 | 0.1766 | 0.2354 | 15% |
| Ag–Br | 3.298 | 1 | 0.0126 | 0.0458 | 0.0904 | 0.1352 | 0.2025 | 0.2699 | 1% |
| Ag–Br | 3.523 | 1 | 0.0113 | 0.0420 | 0.0827 | 0.1236 | 0.1852 | 0.2468 | 1% |
| Ag–Br | 3.525 | 1 | 0.0113 | 0.0416 | 0.0820 | 0.1227 | 0.1838 | 0.2449 | 19% |
| Au–Br | 2.401 | 1 | 0.0013 | 0.0014 | 0.0020 | 0.0027 | 0.0039 | 0.0051 | 96% |
| Au–Br | 2.406 | 1 | 0.0013 | 0.0014 | 0.0020 | 0.0027 | 0.0039 | 0.0052 | 96% |
| Au–Br | 2.416 | 1 | 0.0013 | 0.0015 | 0.0021 | 0.0029 | 0.0042 | 0.0055 | 96% |
| Au–Br | 2.420 | 1 | 0.0013 | 0.0015 | 0.0022 | 0.0029 | 0.0042 | 0.0055 | 96% |
| Ag–Au | 2.800 | 1 | 0.0024 | 0.0042 | 0.0076 | 0.0111 | 0.0165 | 0.0219 | 85% |

Where a shell is narrow, a measurement sees its thermal σ² and the static variance of its lengths added together. By kind, and split at any gap of over 0.2 Å, these are:

| Pair | Contacts in the primitive cell | Mean length (Å) | Static variance (Å²) | Thermal σ² at 20 K (Å²) | At 300 K | Range of lengths (Å) | Range of σ² at 300 K |
| --- | --- | --- | --- | --- | --- | --- | --- |
| K–Br | 12 | 3.188 | 0.0049 | 0.0055 | 0.0264 | 3.111 to 3.353 | 0.0163 to 0.0509 |
| Y–Br | 72 | 2.791 | 0.0014 | 0.0023 | 0.0062 | 2.666 to 2.864 | 0.0039 to 0.0076 |
| Ag–Br from 2.69 Å | 10 | 2.909 | 0.0414 | 0.0064 | 0.0536 | 2.695 to 3.298 | 0.0137 to 0.1352 |
| Ag–Br from 3.52 Å | 2 | 3.524 | 0.0000 | 0.0113 | 0.1232 | 3.523 to 3.525 | 0.1227 to 0.1236 |
| Au–Br | 4 | 2.411 | 0.0001 | 0.0013 | 0.0028 | 2.401 to 2.420 | 0.0027 to 0.0029 |
| Ag–Au | 1 | 2.800 | 0.0000 | 0.0024 | 0.0111 | 2.800 to 2.800 | 0.0111 to 0.0111 |

#### Pair distribution

Every pair within 13.5 Å adds a Gaussian of variance σ² at its distance. With ρᵢⱼ(r) the pairs of two elements per Å and per atom, each counted from both of its atoms, ρ the atoms per Å³ and w an element's weight, G(r) = Σ wᵢ·wⱼ·ρᵢⱼ(r)/(⟨w⟩²·r) − 4πr·ρ. Here ρ = 1/33.490. For X-rays w is taken as the atomic number, and for neutrons it is the natural element's scattering length in pymatgen's table. At 300 K, in 1/Å²:

| r (Å) | X-rays | neutrons |
| --- | --- | --- |
| 1.20 | −0.45 | −0.45 |
| 1.30 | −0.49 | −0.49 |
| 1.40 | −0.53 | −0.53 |
| 1.50 | −0.56 | −0.56 |
| 1.60 | −0.60 | −0.60 |
| 1.70 | −0.64 | −0.64 |
| 1.80 | −0.68 | −0.68 |
| 1.90 | −0.71 | −0.71 |
| 2.00 | −0.75 | −0.75 |
| 2.10 | −0.79 | −0.79 |
| 2.20 | −0.82 | −0.82 |
| 2.30 | −0.76 | −0.80 |
| 2.40 | −0.07 | −0.44 |
| 2.50 | −0.65 | −0.77 |
| 2.60 | −0.41 | −0.43 |
| 2.70 | 1.69 | 1.85 |
| 2.80 | 3.26 | 3.56 |
| 2.90 | 0.97 | 1.04 |
| 3.00 | −0.58 | −0.65 |
| 3.10 | −0.79 | −0.88 |
| 3.20 | −0.80 | −0.90 |
| 3.30 | −0.79 | −0.91 |
| 3.40 | −0.71 | −0.85 |
| 3.50 | −0.48 | −0.63 |
| 3.60 | −0.04 | −0.17 |
| 3.70 | 0.62 | 0.57 |
| 3.80 | 1.22 | 1.26 |
| 3.90 | 1.49 | 1.62 |
| 4.00 | 1.56 | 1.76 |
| 4.10 | 1.36 | 1.57 |
| 4.20 | 0.76 | 0.92 |
| 4.30 | 0.08 | 0.15 |
| 4.40 | −0.39 | −0.37 |
| 4.50 | −0.61 | −0.61 |
| 4.60 | −0.67 | −0.67 |
| 4.70 | −0.61 | −0.60 |
| 4.80 | −0.46 | −0.45 |
| 4.90 | −0.41 | −0.39 |
| 5.00 | −0.40 | −0.41 |
| 5.10 | −0.47 | −0.51 |
| 5.20 | −0.60 | −0.69 |
| 5.30 | −0.73 | −0.85 |
| 5.40 | −0.69 | −0.82 |
| 5.50 | −0.40 | −0.50 |
| 5.60 | −0.34 | −0.42 |
| 5.70 | −0.65 | −0.74 |
| 5.80 | −0.81 | −0.92 |
| 5.90 | −0.70 | −0.80 |
| 6.00 | −0.45 | −0.52 |
| 6.10 | −0.08 | −0.11 |
| 6.20 | 0.37 | 0.40 |
| 6.30 | 0.78 | 0.87 |
| 6.40 | 0.99 | 1.11 |
| 6.50 | 0.99 | 1.13 |
| 6.60 | 0.92 | 1.06 |
| 6.70 | 0.92 | 1.06 |
| 6.80 | 0.99 | 1.14 |
| 6.90 | 1.05 | 1.20 |
| 7.00 | 1.00 | 1.13 |
| 7.10 | 0.78 | 0.87 |
| 7.20 | 0.39 | 0.43 |
| 7.30 | −0.06 | −0.08 |
| 7.40 | −0.48 | −0.54 |
| 7.50 | −0.79 | −0.88 |
| 7.60 | −0.96 | −1.06 |
| 7.70 | −1.02 | −1.12 |
| 7.80 | −1.00 | −1.08 |
| 7.90 | −0.91 | −0.97 |
| 8.00 | −0.77 | −0.83 |

#### Kinetic energies and isotopes

An atom's kinetic energy K is half of its share of every mode's energy, and its mean force constant is its mass times its mean square angular frequency. K exceeds the classical 3kT/2 by an amount that, when hot, goes as the force constant over the mass, so among one element's sites the stiffest draws the heavy isotopes most. Modes too soft to count elsewhere are given their classical energy here. For a nominal isotope one unit heavier than the element's mean mass m, whether or not it has one, ln β = (K/kT − 3/2)/(m + 1), to first order in the mass. For the first site below at 300 K that is (40.127/25.852 − 1.5)/(39.10 + 1) = 1.30×10⁻³. Between two phases at equilibrium the difference of their 1000 ln β is the vibrational part of the fractionation, per thousand. In the heaviest elements the nucleus's size matters more.

| Element | Atoms | Nearest neighbour (Å) | K at 20 K (meV) | K at 300 K | K at 600 K | Force constant (N/m) | 1000 ln β at 300 K | At 600 K |
| --- | --- | --- | --- | --- | --- | --- | --- | --- |
| K | 1 | 3.111 | 11.787 | 40.127 | 78.235 | 42 | 1.30 | 0.33 |
| K | 1 | 3.113 | 12.041 | 40.185 | 78.265 | 44 | 1.36 | 0.34 |
| Br | 1 | 2.666 | 8.779 | 39.702 | 78.022 | 59 | 0.44 | 0.11 |
| Br | 1 | 2.721 | 9.155 | 39.690 | 78.016 | 58 | 0.44 | 0.11 |
| Br | 1 | 2.406 | 11.114 | 40.245 | 78.298 | 94 | 0.70 | 0.18 |
| Br | 1 | 2.669 | 8.589 | 39.679 | 78.011 | 58 | 0.43 | 0.11 |
| Br | 1 | 2.779 | 9.764 | 39.805 | 78.073 | 66 | 0.49 | 0.12 |
| Br | 1 | 2.772 | 9.858 | 39.809 | 78.076 | 66 | 0.49 | 0.12 |
| Br | 1 | 2.819 | 10.486 | 39.861 | 78.101 | 69 | 0.52 | 0.13 |
| Br | 1 | 2.805 | 9.512 | 39.748 | 78.044 | 62 | 0.46 | 0.12 |
| Br | 1 | 2.810 | 9.737 | 39.767 | 78.054 | 63 | 0.47 | 0.12 |
| Br | 1 | 2.796 | 9.808 | 39.800 | 78.071 | 65 | 0.49 | 0.12 |
| Br | 1 | 2.768 | 9.681 | 39.791 | 78.066 | 65 | 0.48 | 0.12 |
| Br | 1 | 2.806 | 10.020 | 39.793 | 78.067 | 65 | 0.49 | 0.12 |
| Br | 1 | 2.767 | 9.747 | 39.815 | 78.078 | 66 | 0.50 | 0.12 |
| Br | 1 | 2.779 | 9.670 | 39.803 | 78.072 | 66 | 0.49 | 0.12 |
| Br | 1 | 2.708 | 9.247 | 39.673 | 78.006 | 57 | 0.43 | 0.11 |
| Br | 1 | 2.695 | 9.720 | 39.745 | 78.043 | 62 | 0.46 | 0.12 |
| Br | 1 | 2.706 | 9.253 | 39.717 | 78.029 | 60 | 0.45 | 0.11 |
| Br | 1 | 2.726 | 9.416 | 39.716 | 78.028 | 60 | 0.45 | 0.11 |
| Br | 1 | 2.758 | 9.687 | 39.785 | 78.063 | 64 | 0.48 | 0.12 |
| Br | 1 | 2.800 | 10.089 | 39.802 | 78.072 | 65 | 0.49 | 0.12 |
| Br | 1 | 2.748 | 9.881 | 39.841 | 78.092 | 68 | 0.51 | 0.13 |
| Br | 1 | 2.774 | 9.826 | 39.804 | 78.073 | 66 | 0.49 | 0.12 |
| Br | 1 | 2.776 | 9.987 | 39.857 | 78.100 | 69 | 0.52 | 0.13 |
| Br | 1 | 2.763 | 9.832 | 39.828 | 78.085 | 67 | 0.50 | 0.13 |
| Br | 1 | 2.796 | 9.681 | 39.772 | 78.057 | 64 | 0.48 | 0.12 |
| Br | 1 | 2.820 | 9.913 | 39.775 | 78.058 | 64 | 0.48 | 0.12 |
| Br | 1 | 2.768 | 9.537 | 39.768 | 78.055 | 63 | 0.47 | 0.12 |
| Br | 1 | 2.777 | 9.712 | 39.804 | 78.073 | 66 | 0.49 | 0.12 |
| Br | 1 | 2.420 | 10.966 | 40.170 | 78.260 | 89 | 0.67 | 0.17 |
| Br | 1 | 2.401 | 11.549 | 40.343 | 78.348 | 101 | 0.75 | 0.19 |
| Br | 1 | 2.760 | 9.377 | 39.683 | 78.012 | 58 | 0.43 | 0.11 |
| Br | 1 | 2.416 | 11.131 | 40.213 | 78.282 | 92 | 0.69 | 0.17 |
| Br | 1 | 2.782 | 9.551 | 39.750 | 78.046 | 62 | 0.46 | 0.12 |
| Br | 1 | 2.803 | 9.973 | 39.812 | 78.077 | 66 | 0.49 | 0.12 |
| Br | 1 | 2.797 | 10.131 | 39.811 | 78.076 | 66 | 0.49 | 0.12 |
| Br | 1 | 2.750 | 10.009 | 39.857 | 78.100 | 69 | 0.52 | 0.13 |
| Br | 1 | 2.819 | 9.912 | 39.778 | 78.059 | 64 | 0.48 | 0.12 |
| Br | 1 | 2.772 | 9.945 | 39.842 | 78.092 | 68 | 0.51 | 0.13 |
| Br | 1 | 2.753 | 9.629 | 39.769 | 78.055 | 63 | 0.47 | 0.12 |
| Br | 1 | 2.765 | 9.770 | 39.818 | 78.080 | 67 | 0.50 | 0.13 |
| Br | 1 | 2.770 | 9.686 | 39.797 | 78.070 | 65 | 0.49 | 0.12 |
| Br | 1 | 2.778 | 9.720 | 39.799 | 78.070 | 65 | 0.49 | 0.12 |
| Y | 1 | 2.726 | 14.027 | 40.823 | 78.591 | 146 | 0.88 | 0.22 |
| Y | 1 | 2.766 | 13.775 | 40.758 | 78.558 | 142 | 0.85 | 0.22 |
| Y | 1 | 2.753 | 14.199 | 40.867 | 78.613 | 150 | 0.90 | 0.23 |
| Y | 1 | 2.758 | 14.248 | 40.882 | 78.621 | 151 | 0.91 | 0.23 |
| Y | 1 | 2.748 | 13.703 | 40.738 | 78.547 | 140 | 0.84 | 0.21 |
| Y | 1 | 2.666 | 14.239 | 40.901 | 78.631 | 152 | 0.91 | 0.23 |
| Y | 1 | 2.768 | 14.069 | 40.841 | 78.600 | 148 | 0.89 | 0.22 |
| Y | 1 | 2.763 | 14.105 | 40.838 | 78.598 | 147 | 0.89 | 0.22 |
| Y | 1 | 2.669 | 14.539 | 40.979 | 78.671 | 158 | 0.95 | 0.24 |
| Y | 1 | 2.706 | 14.277 | 40.895 | 78.628 | 152 | 0.91 | 0.23 |
| Y | 1 | 2.750 | 14.259 | 40.885 | 78.623 | 151 | 0.91 | 0.23 |
| Y | 1 | 2.770 | 14.195 | 40.867 | 78.613 | 150 | 0.90 | 0.23 |
| Ag | 1 | 2.708 | 5.590 | 39.114 | 77.725 | 29 | 0.12 | 0.03 |
| Ag | 1 | 2.695 | 6.472 | 39.237 | 77.786 | 39 | 0.16 | 0.04 |
| Au | 1 | 2.416 | 7.374 | 39.566 | 77.955 | 125 | 0.15 | 0.04 |
| Au | 1 | 2.401 | 6.866 | 39.524 | 77.935 | 119 | 0.15 | 0.04 |

### Limits

As a test, six supercells were drawn from the harmonic phonons' own distribution of displacements, with zero-point motion. This is the rms force that the harmonic constants miss in them, as a share of the whole, at the first of 100, 300 and 600 K where it passes 40%. The test's supercell is smaller than the phonons', and has harmonic constants of its own. A large share need not shift an element's mean frequency much.

| T (K) | All atoms of ordering F2-1 | K | Br | Y | Ag | Au |
| --- | --- | --- | --- | --- | --- | --- |
| 300 | 33% | 60% | 31% | 28% | 59% | 55% |
| 600 | 46% | 53% | 44% | 38% | 61% | 75% |

| T (K) | All atoms of ordering F2-2 | K | Br | Y | Ag | Au |
| --- | --- | --- | --- | --- | --- | --- |
| 100 | 19% | 25% | 20% | 16% | 53% | 19% |
| 600 | 54% | 61% | 51% | 39% | 90% | 56% |

The motion is harmonic, so the peaks are symmetric. These values have no error bar of their own. With the force constants interpolated between the supercell's own wave vectors, ordering F2-1 has imaginary modes down to 0.07i THz, which are left out of any sum that meets them. At q = (−1/11, 1/11, −1/11) in the conventional cell's reciprocal axes, interpolation gives 0.07i THz, and a supercell that holds that wave vector gives 0.11 THz. So that mode is an artefact of the interpolation. With the force constants interpolated between the supercell's own wave vectors, ordering F2-2 has imaginary modes down to 0.06i THz, which are left out of any sum that meets them. At q = (−1/14, 1/14, −1/14) in the conventional cell's reciprocal axes, interpolation gives 0.06i THz, and a supercell that holds that wave vector gives 0.09 THz. So that mode is an artefact of the interpolation. In ordering F2-1 46% of the rms force at 600 K isn't harmonic, so its values at that temperature and above are rough. For K in ordering F2-1 60% of the rms force isn't harmonic at 300 K, so that element's motion is rough from there. In ordering F2-2 54% of the rms force at 600 K isn't harmonic, so its values at that temperature and above are rough. For Ag in ordering F2-2 53% of the rms force isn't harmonic at 100 K, so that element's motion is rough from there. No separate long-range electric term is added to the phonons, so the splitting of longitudinal from transverse optical modes is missing at Γ and rough near it.

## Optical properties of KY6AgAuBr21 in polymorph F2

Values are weighted means over 2 orderings of this polymorph, ordering F2-1 (P1) (68%) and ordering F2-2 (P1) (32%), which together stand for 100% of its weight at 300 K. Each one's share includes the orderings that it stands for, which have no DFT of their own.

### Ordering F2-1 (P1)

#### Set-up

The cell has 60 atoms, and these vectors in Å, which fix the axes x, y and z and all fractional coordinates: a₁ = (10.9330, -0.0430, 0.0378); a₂ = (3.0732, 11.8318, 0.0160); a₃ = (1.7049, 1.8060, 15.5399). The ground state is that of r²SCAN+rVV10 in VASP, at 600 eV on a 2×2×1 mesh, with 520 valence electrons.

```
       N       E                     dE             d eps       ncg     rms          rms(c)
DAV:   1    -0.105401182416E+04   -0.10540E+04   -0.11618E+01  3300   0.102E+01    0.564E+00
DAV:   2    -0.105389518093E+04    0.11664E+00   -0.11413E+00  4290   0.381E+00    0.316E+00
DAV:   3    -0.105385544024E+04    0.39741E-01   -0.44251E-01  4125   0.206E+00    0.273E+00
DAV:   4    -0.105385739481E+04   -0.19546E-02   -0.52792E-02  3945   0.621E-01    0.269E+00
DAV:   5    -0.105385587086E+04    0.15239E-02   -0.21572E-02  3975   0.151E+00    0.120E+00
DAV:   6    -0.105385808121E+04   -0.22104E-02   -0.34361E-02  4365   0.600E-01    0.116E+00
DAV:   7    -0.105385337885E+04    0.47024E-02   -0.10350E-02  4350   0.944E-01    0.860E-01
DAV:   8    -0.105385352063E+04   -0.14178E-03   -0.83221E-03  4200   0.277E-01    0.459E-01
DAV:   9    -0.105385359736E+04   -0.76734E-04   -0.51783E-04  4455   0.893E-02    0.263E-01
DAV:  10    -0.105385356176E+04    0.35602E-04   -0.51128E-04  4200   0.181E-01    0.392E-02
DAV:  11    -0.105385359190E+04   -0.30138E-04   -0.32822E-04  4065   0.584E-02    0.345E-02
DAV:  12    -0.105385358449E+04    0.74095E-05   -0.82156E-06  1800   0.202E-02
   1 F= -.10538536E+04 E0= -.10538536E+04  d E =-.509910E-23
```

Its density was then held while many empty bands were found on other meshes. ε₂ is the sum of the squared dipoles of all the vertical transitions at each energy, broadened by Gaussians of 0.1 eV, since tetrahedra need too much memory in so large a cell. This treats electrons and holes as independent, so it has no excitons, no local fields and no transitions that need a phonon. These are the optical run's main settings.

```
ENCUT = 600
NBANDS = 803
ISMEAR = 0
SIGMA = 0.1
METAGGA = R2SCAN
LUSE_VDW = True
BPARAM = 11.95
CPARAM = 0.0093
ICHARG = 11
LOPTICS = True
OMEGAMAX = 120
NEDOS = 12001
CSHIFT = 1e-06
```

#### Convergence

On the 2×1×1 mesh VASP's real part begins with the static tensor:

```
  frequency dependent      REAL DIELECTRIC FUNCTION (independent particle, no local field effects) density-density
     E(ev)        X           Y           Z
    0.000000    3.740979    3.718058    3.782281
```

On the 3×2×2 mesh VASP's real part begins with the static tensor:

```
  frequency dependent      REAL DIELECTRIC FUNCTION (independent particle, no local field effects) density-density
     E(ev)        X           Y           Z
    0.000000    3.737378    3.704602    3.775318
```

| Mesh | Distinct points | Bands | Complete to (eV) | Least direct gap (eV) | ε₁(0) along x | Along y | Along z | Mean |
| --- | --- | --- | --- | --- | --- | --- | --- | --- |
| 2×1×1 | 2 | 840 | 24.12 | 3.151 | 3.741 | 3.718 | 3.782 | 3.747 |
| 3×2×2 | 8 | 840 | 24.11 | 3.123 | 3.737 | 3.704 | 3.775 | 3.739 |

A run is complete up to its top band's lowest level, measured from the valence top. VASP rounds the number of bands up to suit its processors, so two meshes can have unlike numbers. The finer mesh is the one used from here on. As a check, the static limit was also summed directly from the dipoles at the mesh's points, as ε = 1 + (8π e²/V) Σ w r²/ΔE, where r² is the squared dipole as a mean over x, y and z, with e² = 14.400 eV Å, V = 2011.37 Å³ and w each point's weight with its spins. That gives 3.739, against 3.739 from VASP. Up to 22 eV, where both runs are complete, this sum is 3.659 on the coarser mesh and 3.651 on the finer. The table shows how this sum and the oscillator strengths build up with the transitions' energy.

| Up to (eV) | ε₁(0) so far | Electrons' worth of strength |
| --- | --- | --- |
| 4 | 1.034 | 0.69 |
| 5 | 1.253 | 7.61 |
| 6 | 1.700 | 27.07 |
| 7 | 2.004 | 46.07 |
| 8 | 2.410 | 79.09 |
| 9 | 2.690 | 108.58 |
| 10 | 2.884 | 134.00 |
| 11 | 3.044 | 159.71 |
| 12 | 3.187 | 187.21 |
| 14 | 3.408 | 241.12 |
| 16 | 3.513 | 274.95 |
| 18 | 3.578 | 302.36 |
| 20 | 3.624 | 326.33 |
| 22 | 3.651 | 343.26 |
| 24 | 3.668 | 356.48 |
| 26 | 3.677 | 364.73 |
| 28 | 3.711 | 400.88 |
| 30 | 3.728 | 420.80 |
| all | 3.739 | 442.98 |

A complete set of bands would give about the cell's 520 electrons, so 77 are missing, all in transitions above 24.11 eV. One electron's strength at the energy ΔE adds (4π e² ħ²/mV)/ΔE² = 0.69 eV²/ΔE² to the static permittivity. So the permittivity here is too low, by at most 77 × 0.69/24.11² = 0.09, and by less as far as those transitions lie higher.

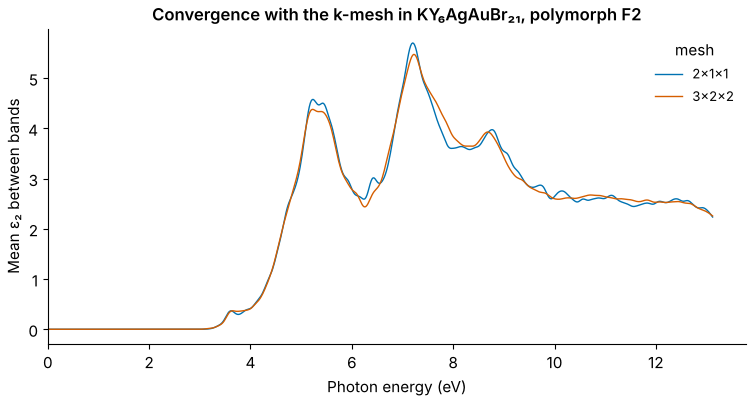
Ordering F2-1 (P1). The mean ε₂ of transitions between bands on each k-mesh, as calculated, with no shift and no further smoothing.

#### The gap

The band edges were sought on the finer mesh and in a further run at the held density, at Γ and at the band edges' own points. These are VASP's levels in eV round the gap, where the edges and the least direct gap lie.

```
 k-point     2 :       0.0000    0.0000    0.0000
  band No.  band energies     occupation
    259      -0.0541      2.00000
    260       0.0225      2.00000
    261       3.1883      0.00000
    262       3.3254      0.00000
 k-point     1 :       0.0000    0.5000    0.5000
  band No.  band energies     occupation
    259      -0.0585      2.00000
    260       0.0198      2.00000
    261       3.1433      0.00000
    262       3.3411      0.00000
```

So r²SCAN+rVV10 has the valence top at Γ and the conduction bottom at (0, 0.5, 0.5), and its gap is 3.1433 − 0.0225 = 3.121 eV. The least direct gap is 3.123 eV, at (0, 0.5, 0.5).

A semilocal functional tends to make gaps too narrow, so the levels were calculated again in the hybrid HSE06. A gap needs fewer k-points than a spectrum does. It was run at 500 eV on a 2×1×1 mesh, with the band edges' own points added at no weight where the mesh lacks them. r²SCAN was run first with the same settings and no rVV10, to give the starting orbitals and a gap to compare with.

```
 k-point     1 :       0.0000    0.0000    0.0000
  band No.  band energies     occupation
    259      -0.0440      2.00000
    260       0.0328      2.00000
    261       3.2176      0.00000
    262       3.3517      0.00000
 k-point     3 :       0.0000    0.5000    0.5000
  band No.  band energies     occupation
    259      -0.0483      2.00000
    260       0.0302      2.00000
    261       3.1722      0.00000
    262       3.3676      0.00000
```

Its gap is 3.1722 − 0.0328 = 3.139 eV, and its least direct gap among these few points 3.142 eV. The hybrid then took these settings and cycles.

```
ENCUT = 500
NBANDS = 320
GGA = PE
LHFCALC = True
HFSCREEN = 0.20787
PRECFOCK = Fast
```

```
       N       E                     dE             d eps       ncg     rms          rms(c)
DAV:   1    -0.301248735603E+03   -0.30125E+03   -0.77169E+00  2544   0.127E+01    0.747E+00
DAV:   2    -0.301358987943E+03   -0.11025E+00   -0.83226E-01  2928   0.230E+00    0.621E+00
DAV:   3    -0.301354371386E+03    0.46166E-02   -0.45601E-02  3504   0.963E-01    0.459E+00
DAV:   4    -0.301347129297E+03    0.72421E-02   -0.15033E-02  2784   0.735E-01    0.325E+00
DAV:   5    -0.301345487083E+03    0.16422E-02   -0.10531E-02  2112   0.431E-01    0.238E+00
DAV:   6    -0.301345540368E+03   -0.53285E-04   -0.72870E-03  2064   0.269E-01    0.177E+00
DAV:   7    -0.301345722794E+03   -0.18243E-03   -0.21432E-03  1392   0.200E-01
   1 F= -.30134572E+03 E0= -.30134572E+03  d E =-.216704E-15
```

These are its levels at every point that was run.

```
 k-point     1 :       0.0000    0.0000    0.0000
  band No.  band energies     occupation
    259      -0.6215      2.00000
    260      -0.5581      2.00000
    261       3.5178      0.00000
    262       3.6457      0.00000
 k-point     2 :       0.5000    0.0000    0.0000
  band No.  band energies     occupation
    259      -0.6175      2.00000
    260      -0.5782      2.00000
    261       3.5037      0.00000
    262       3.6426      0.00000
 k-point     3 :       0.0000    0.5000    0.5000
  band No.  band energies     occupation
    259      -0.6230      2.00000
    260      -0.5631      2.00000
    261       3.4450      0.00000
    262       3.6637      0.00000
```

The valence top lies at Γ and the conduction bottom at (0, 0.5, 0.5), so the gap is 3.4450 − (-0.5581) = 4.003 eV. Among these points the least direct gap is 4.008 eV, at (0, 0.5, 0.5). At the same settings the hybrid thus changes the gap by +0.864 eV. Those settings, with no rVV10, a lower cutoff and fewer points, take the gap from r²SCAN+rVV10's 3.121 to 3.139 eV, which no error bar here covers. Against the gap of the spectrum's own bands, HSE06's lies 4.0031 − 3.1208 = 0.8823 eV higher. Moving all their empty levels up by that puts their least direct gap at 3.123 + 0.882 = 4.01 eV.

For an error bar both were run again on a 1×1×1 mesh. First r²SCAN, then HSE06:

```
 k-point     1 :       0.0000    0.0000    0.0000
  band No.  band energies     occupation
    259      -0.0442      2.00000
    260       0.0329      2.00000
    261       3.2179      0.00000
    262       3.3523      0.00000
 k-point     2 :       0.0000    0.5000    0.5000
  band No.  band energies     occupation
    259      -0.0485      2.00000
    260       0.0302      2.00000
    261       3.1728      0.00000
    262       3.3681      0.00000
```

```
 k-point     1 :       0.0000    0.0000    0.0000
  band No.  band energies     occupation
    259      -0.6217      2.00000
    260      -0.5604      2.00000
    261       3.5218      0.00000
    262       3.6474      0.00000
 k-point     2 :       0.0000    0.5000    0.5000
  band No.  band energies     occupation
    259      -0.6239      2.00000
    260      -0.5661      2.00000
    261       3.4474      0.00000
    262       3.6651      0.00000
```

Here the gaps are 3.1728 − 0.0329 = 3.140 eV and 3.4474 − (-0.5604) = 4.008 eV, so the hybrid's change is +0.868 eV. HSE06's gaps on the two meshes differ by |4.0031 − 4.0078| = 0.0047 eV.

Heavy atoms' orbitals make up part of the band edges, so r²SCAN was also run with spinors and spin–orbit coupling, self-consistently on a 1×1×1 mesh with the band edges' own points added. Without the coupling it gave edges that are already printed above. These are the edges with it, where each level holds one electron.

```
 k-point     1 :       0.0000    0.0000    0.0000
  band No.  band energies     occupation
    517      -0.0219      1.00000
    518      -0.0219      1.00000
    519       0.0585      1.00000
    520       0.0585      1.00000
    521       3.2187      0.00000
    522       3.2187      0.00000
    523       3.3509      0.00000
    524       3.3509      0.00000
 k-point     2 :       0.0000    0.5000    0.5000
  band No.  band energies     occupation
    517      -0.0252      1.00000
    518      -0.0252      1.00000
    519       0.0537      1.00000
    520       0.0537      1.00000
    521       3.1720      0.00000
    522       3.1720      0.00000
    523       3.3662      0.00000
    524       3.3662      0.00000
```

The gap goes from 3.1728 − 0.0329 = 3.140 eV to 3.1720 − 0.0585 = 3.114 eV, a change of -0.026 eV. Added to HSE06's gap, that gives 3.98 eV. The spectrum below leaves the coupling out.

#### Which transitions are allowed

A transition's oscillator strength along an axis is f = ΔE |r|² / (ħ²/2m), with r the dipole between its two states, read from VASP's file WAVEDER. It is added up over degenerate levels, for one spin. ħ²/2m is 3.810 eV Å². Here and below, physical constants are CODATA's. V1 is the highest filled band and C1 the lowest empty one. Here a transition counts as allowed if f reaches 0.05 along some axis, as forbidden if it stays under 0.001, and as weak in between. These are the lowest at the points of the further run, among those from at most the 11 highest filled bands to at most the 7 lowest empty ones, with r²SCAN+rVV10's own energies.

At (0, 0.5, 0.5):

| ΔE (eV) | From | To | r² along x, y, z (Å²) | f along x | f along y | f along z | Kind |
| --- | --- | --- | --- | --- | --- | --- | --- |
| 3.123 | V1 (Ag d 49% and Br p 47%) | C1 (Y d 66% and Br p 14%) | 0.0018, 0.0002, 0.0015 | 0.0015 | 0.0002 | 0.0012 | weak |
| 3.202 | V2 (Br p 50% and Ag d 46%) | C1 (Y d 66% and Br p 14%) | 0.0043, 0.0003, 0.0041 | 0.0036 | 0.0003 | 0.0034 | weak |
| 3.321 | V1 (Ag d 49% and Br p 47%) | C2 (Y d 51% and Br p 20%) | 0.0039, 0.0002, 0.0053 | 0.0034 | 0.0002 | 0.0046 | weak |
| 3.343 | V1 (Ag d 49% and Br p 47%) | C3 (Y d 70% and Br p 13%) | 0.0045, 0.0005, 0.0003 | 0.0039 | 0.0004 | 0.0003 | weak |
| 3.373 | V3 (Br p 38%, Au d 37% and Ag d 18%) | C1 (Y d 66% and Br p 14%) | 0.0080, 0.0176, 0.0000 | 0.0071 | 0.0156 | 0.0000 | weak |
| 3.400 | V2 (Br p 50% and Ag d 46%) | C2 (Y d 51% and Br p 20%) | 0.0002, 0.0093, 0.0002 | 0.0001 | 0.0083 | 0.0002 | weak |
| 3.421 | V1 (Ag d 49% and Br p 47%) | C4 (Y d 74% and Br p 13%) | 0.0039, 0.0026, 0.0018 | 0.0035 | 0.0024 | 0.0016 | weak |
| 3.421 | V2 (Br p 50% and Ag d 46%) | C3 (Y d 70% and Br p 13%) | 0.0003, 0.0000, 0.0013 | 0.0003 | 0.0000 | 0.0011 | weak |
| 3.433 | V1 (Ag d 49% and Br p 47%) | C5 (Y d 79%) | 0.0010, 0.0063, 0.0005 | 0.0009 | 0.0057 | 0.0004 | weak |
| 3.451 | V1 (Ag d 49% and Br p 47%) | C6 (Y d 80% and Br p 11%) | 0.0063, 0.0018, 0.0060 | 0.0057 | 0.0016 | 0.0054 | weak |
| 3.499 | V2 (Br p 50% and Ag d 46%) | C4 (Y d 74% and Br p 13%) | 0.0063, 0.0021, 0.0002 | 0.0058 | 0.0019 | 0.0002 | weak |
| 3.512 | V2 (Br p 50% and Ag d 46%) | C5 (Y d 79%) | 0.0002, 0.0043, 0.0001 | 0.0002 | 0.0039 | 0.0001 | weak |

At Γ:

| ΔE (eV) | From | To | r² along x, y, z (Å²) | f along x | f along y | f along z | Kind |
| --- | --- | --- | --- | --- | --- | --- | --- |
| 3.166 | V1 (Ag d 49% and Br p 47%) | C1 (Y d 39%, Br p 23% and Au d 12%) | 0.0007, 0.0003, 0.0000 | 0.0006 | 0.0003 | 0.0000 | forbidden |
| 3.242 | V2 (Br p 50% and Ag d 45%) | C1 (Y d 39%, Br p 23% and Au d 12%) | 0.0014, 0.0004, 0.0009 | 0.0012 | 0.0003 | 0.0008 | weak |
| 3.303 | V1 (Ag d 49% and Br p 47%) | C2 (Y d 61% and Br p 16%) | 0.0025, 0.0069, 0.0001 | 0.0021 | 0.0060 | 0.0001 | weak |
| 3.356 | V1 (Ag d 49% and Br p 47%) | C3 (Y d 77% and Br p 10%) | 0.0074, 0.0003, 0.0000 | 0.0065 | 0.0002 | 0.0000 | weak |
| 3.380 | V2 (Br p 50% and Ag d 45%) | C2 (Y d 61% and Br p 16%) | 0.0040, 0.0036, 0.0173 | 0.0036 | 0.0032 | 0.0153 | weak |
| 3.415 | V3 (Au d 38%, Br p 37% and Ag d 18%) | C1 (Y d 39%, Br p 23% and Au d 12%) | 0.0065, 0.0041, 0.0013 | 0.0058 | 0.0037 | 0.0012 | weak |
| 3.425 | V1 (Ag d 49% and Br p 47%) | C4 (Y d 76% and Br p 11%) | 0.0021, 0.0023, 0.0022 | 0.0019 | 0.0021 | 0.0020 | weak |
| 3.433 | V2 (Br p 50% and Ag d 45%) | C3 (Y d 77% and Br p 10%) | 0.0003, 0.0034, 0.0000 | 0.0002 | 0.0031 | 0.0000 | weak |
| 3.470 | V1 (Ag d 49% and Br p 47%) | C5 (Y d 79% and Br p 12%) | 0.0032, 0.0012, 0.0153 | 0.0029 | 0.0011 | 0.0140 | weak |
| 3.502 | V2 (Br p 50% and Ag d 45%) | C4 (Y d 76% and Br p 11%) | 0.0001, 0.0005, 0.0001 | 0.0001 | 0.0005 | 0.0001 | forbidden |
| 3.515 | V1 (Ag d 49% and Br p 47%) | C6 (Y d 82% and Br p 11%) | 0.0104, 0.0011, 0.0000 | 0.0096 | 0.0010 | 0.0000 | weak |
| 3.535 | V1 (Ag d 49% and Br p 47%) | C7 (Y d 81% and Br p 11%) | 0.0006, 0.0039, 0.0031 | 0.0005 | 0.0036 | 0.0028 | weak |

The lowest transition, at (0, 0.5, 0.5), goes from Ag d 49% and Br p 47% to Y d 66% and Br p 14%. It is weak, with f = 0.002 along x. The lowest allowed one at the points listed lies 0.429 eV higher, at Γ.

#### The spectrum

These are rows of VASP's imaginary part, every 0.1 eV and then every 0.5, on the 3×2×2 mesh, from just under the gap, before any shift.

```
  frequency dependent IMAGINARY DIELECTRIC FUNCTION (independent particle, no local field effects) density-density
     E(ev)      X         Y         Z
    2.900000    0.000019    0.000008    0.000013
    3.000000    0.001066    0.000458    0.000745
    3.100000    0.009815    0.004424    0.006775
    3.200000    0.023039    0.011588    0.017273
    3.300000    0.043322    0.039350    0.039299
    3.400000    0.073764    0.109575    0.078583
    3.500000    0.130778    0.270227    0.186863
    3.600000    0.183786    0.555364    0.303262
    3.700000    0.191336    0.606585    0.282122
    3.800000    0.202838    0.582118    0.305747
    3.900000    0.266844    0.532611    0.332602
    4.000000    0.405815    0.429336    0.390758
    4.100000    0.569805    0.462917    0.491868
    4.200000    0.634469    0.587034    0.670215
    4.300000    0.795611    0.776428    0.936590
    4.400000    1.002655    1.056752    1.242200
    4.500000    1.387130    1.375928    1.607734
    4.600000    1.842213    1.825868    1.969907
    4.700000    2.236171    2.158728    2.387126
    4.800000    2.612900    2.348036    2.922778
    4.900000    3.023145    2.709082    3.224417
    5.000000    3.510062    3.204496    3.591783
    5.100000    4.030781    3.999044    4.102175
    5.200000    4.316494    4.271137    4.545115
    5.300000    4.365579    4.177012    4.503252
    5.400000    4.382331    4.178921    4.450912
    5.500000    4.236851    4.058916    4.431787
    5.600000    3.905423    3.822088    4.163152
    5.700000    3.452565    3.402042    3.691754
    5.800000    3.179580    2.935420    3.313855
    5.900000    3.139851    2.556514    3.132934
    6.000000    3.024118    2.374252    2.959379
    6.100000    2.941502    2.382252    2.732349
    6.200000    2.685294    2.229063    2.553293
    6.300000    2.617722    2.228378    2.569471
    6.400000    2.709298    2.552960    2.781373
    6.500000    2.794724    2.761939    2.854241
    6.600000    3.005433    3.076148    2.943755
    6.700000    3.292560    3.602383    3.369631
    6.800000    3.661500    3.934855    3.878761
    6.900000    4.121076    4.251496    4.436408
    7.000000    4.639312    4.586354    5.007065
    7.100000    5.130381    4.969592    5.379089
    7.200000    5.452586    5.212147    5.679778
    7.300000    5.324597    5.091328    5.606300
    7.400000    4.987119    4.794362    5.278241
    7.500000    4.769722    4.583325    5.057161
    7.600000    4.623443    4.468918    4.779312
    7.700000    4.405756    4.317772    4.600803
    7.800000    4.268633    4.182308    4.287082
    7.900000    4.134128    3.981586    3.997647
    8.000000    4.028885    3.751006    3.738678
    8.100000    3.970577    3.676424    3.554340
    8.200000    3.844974    3.656773    3.472736
    8.300000    3.754366    3.657762    3.530132
    8.400000    3.767069    3.679431    3.516242
    8.500000    3.868127    3.734184    3.608928
    8.600000    3.968853    3.767560    3.864505
    8.700000    4.018642    3.850825    3.876598
    8.800000    4.002232    3.743785    3.701431
    8.900000    3.805746    3.536809    3.600271
    9.000000    3.449458    3.395572    3.458704
    9.100000    3.155889    3.334116    3.168874
    9.200000    2.981256    3.263647    2.961700
    9.300000    2.945059    3.122851    2.933115
    9.400000    2.916426    3.016573    2.886913
    9.500000    2.789290    2.916878    2.808965
    9.600000    2.740008    2.800975    2.802401
    9.700000    2.741289    2.731095    2.737604
    9.800000    2.731437    2.729867    2.677434
    9.900000    2.710728    2.649440    2.621637
   10.000000    2.644750    2.566891    2.591823
   10.100000    2.592808    2.591823    2.589099
   10.200000    2.567622    2.656225    2.592784
   10.300000    2.551480    2.657923    2.626232
   10.400000    2.577312    2.646187    2.601645
   10.500000    2.639640    2.658877    2.575630
   10.600000    2.680633    2.631196    2.646724
   10.700000    2.703566    2.610976    2.697343
   10.800000    2.674876    2.675280    2.648824
   10.900000    2.673042    2.716398    2.595921
   11.000000    2.666247    2.685395    2.568696
   11.100000    2.644968    2.669497    2.551554
   11.200000    2.577394    2.661499    2.559935
   11.300000    2.503668    2.675285    2.620102
   11.400000    2.504887    2.653399    2.609084
   11.500000    2.487139    2.653793    2.592737
   11.600000    2.493575    2.615451    2.536026
   11.700000    2.527941    2.572959    2.523920
   11.800000    2.541453    2.660230    2.521361
   11.900000    2.508947    2.690568    2.461451
   12.000000    2.512309    2.629937    2.442643
   12.100000    2.523479    2.607555    2.460638
   12.200000    2.515184    2.579700    2.472234
   12.300000    2.526641    2.573606    2.499716
   12.400000    2.549733    2.578523    2.507103
   12.500000    2.555868    2.554970    2.495384
   12.600000    2.499669    2.517537    2.514677
   12.700000    2.479810    2.521774    2.485166
   12.800000    2.437808    2.453151    2.398064
   12.900000    2.367771    2.430150    2.353491
   13.000000    2.308007    2.416006    2.305627
   13.100000    2.249284    2.313029    2.253915
   13.500000    1.930975    1.948955    2.010123
   14.000000    1.678342    1.677438    1.676340
   14.500000    1.426538    1.360602    1.371776
   15.000000    1.190552    1.174008    1.145467
   15.500000    1.039011    1.008317    1.030208
   16.000000    0.955456    0.974726    0.958887
   16.500000    0.902454    0.898659    0.892555
   17.000000    0.870439    0.868663    0.867096
   17.500000    0.809978    0.794458    0.832328
   18.000000    0.861097    0.822706    0.814738
   18.500000    0.754005    0.747623    0.790744
   19.000000    0.663479    0.673424    0.681183
   19.500000    0.590585    0.616016    0.634714
   20.000000    0.509264    0.550382    0.529770
   20.500000    0.451656    0.499526    0.471225
   21.000000    0.424950    0.477764    0.420446
   21.500000    0.393731    0.399132    0.382452
   22.000000    0.371835    0.372384    0.362368
   22.500000    0.348372    0.332349    0.330685
   23.000000    0.304690    0.309712    0.315756
   23.500000    0.271299    0.284204    0.281943
   24.000000    0.259771    0.266644    0.254873
```

Every transition under 30 eV was moved up by the 0.882 eV that brings the gap to HSE06's, with its dipole kept, and ε₁ was found again. That takes the mean static permittivity from 3.74 to 3.46, with principal values from 3.41 to 3.50.

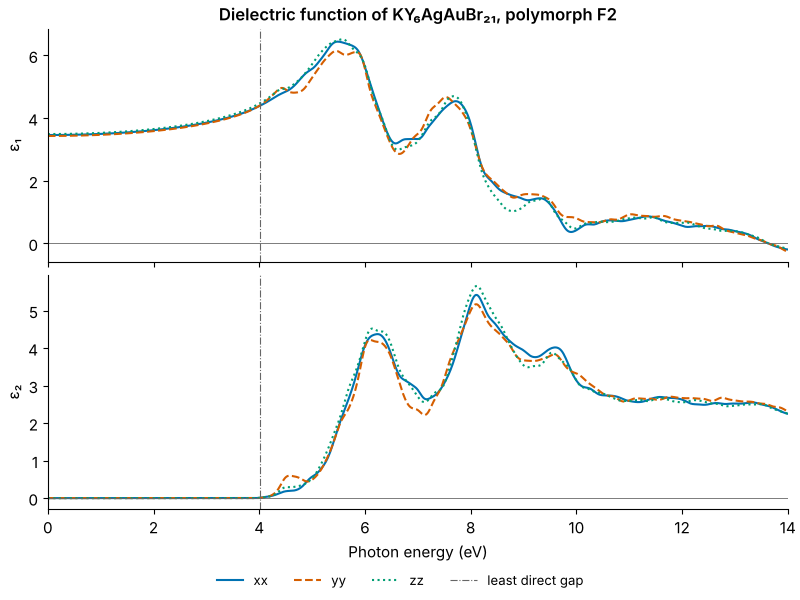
Ordering F2-1 (P1). The real (top) and imaginary (bottom) diagonal parts of the dielectric tensor from independent transitions in r²SCAN+rVV10, moved up by 0.88 eV to HSE06's gap, smoothed by 0.05 eV.

The table gives the tensor that results, in the axes above, each value as a mean over 0.02 eV. The complex index is n + ik = √ε, the absorption coefficient is α = 4πk/λ, and the reflectance face on is |(√ε − 1)/(√ε + 1)|². In the table n, k and α are those of the mean of the tensor's diagonal, and R is the mean over its three principal polarisations.

| Energy (eV) | ε₁ xx | ε₁ yy | ε₁ zz | ε₁ xy | ε₁ xz | ε₁ yz | ε₂ xx | ε₂ yy | ε₂ zz | ε₂ xy | ε₂ xz | ε₂ yz | n | k | α (1/µm) | R (%) |
| --- | --- | --- | --- | --- | --- | --- | --- | --- | --- | --- | --- | --- | --- | --- | --- | --- |
| 0.0 | 3.46 | 3.43 | 3.49 | 0.03 | -0.01 | 0.01 | 0.00 | 0.00 | 0.00 | 0.00 | 0.00 | 0.00 | 1.860 | 0.000 | 0.00 | 9.0 |
| 0.5 | 3.47 | 3.44 | 3.50 | 0.04 | -0.01 | 0.01 | 0.00 | 0.00 | 0.00 | 0.00 | 0.00 | 0.00 | 1.863 | 0.000 | 0.00 | 9.1 |
| 1.0 | 3.50 | 3.47 | 3.53 | 0.04 | -0.01 | 0.01 | 0.00 | 0.00 | 0.00 | 0.00 | 0.00 | 0.00 | 1.870 | 0.000 | 0.00 | 9.2 |
| 1.5 | 3.54 | 3.51 | 3.58 | 0.04 | -0.01 | 0.01 | 0.00 | 0.00 | 0.00 | 0.00 | 0.00 | 0.00 | 1.883 | 0.000 | 0.00 | 9.4 |
| 2.0 | 3.62 | 3.59 | 3.65 | 0.04 | -0.02 | 0.02 | 0.00 | 0.00 | 0.00 | 0.00 | 0.00 | 0.00 | 1.902 | 0.000 | 0.00 | 9.7 |
| 2.5 | 3.72 | 3.69 | 3.76 | 0.04 | -0.02 | 0.02 | 0.00 | 0.00 | 0.00 | 0.00 | 0.00 | 0.00 | 1.929 | 0.000 | 0.00 | 10.1 |
| 3.0 | 3.86 | 3.83 | 3.90 | 0.05 | -0.02 | 0.03 | 0.00 | 0.00 | 0.00 | 0.00 | 0.00 | 0.00 | 1.965 | 0.000 | 0.00 | 10.6 |
| 3.1 | 3.89 | 3.86 | 3.94 | 0.05 | -0.02 | 0.03 | 0.00 | 0.00 | 0.00 | 0.00 | 0.00 | 0.00 | 1.974 | 0.000 | 0.00 | 10.7 |
| 3.2 | 3.93 | 3.90 | 3.98 | 0.05 | -0.03 | 0.03 | 0.00 | 0.00 | 0.00 | 0.00 | 0.00 | 0.00 | 1.984 | 0.000 | 0.00 | 10.9 |
| 3.3 | 3.97 | 3.94 | 4.02 | 0.06 | -0.03 | 0.04 | 0.00 | 0.00 | 0.00 | 0.00 | 0.00 | 0.00 | 1.994 | 0.000 | 0.00 | 11.0 |
| 3.4 | 4.01 | 3.99 | 4.06 | 0.06 | -0.03 | 0.04 | 0.00 | 0.00 | 0.00 | 0.00 | 0.00 | 0.00 | 2.005 | 0.000 | 0.00 | 11.2 |
| 3.5 | 4.06 | 4.04 | 4.11 | 0.06 | -0.03 | 0.04 | 0.00 | 0.00 | 0.00 | 0.00 | 0.00 | 0.00 | 2.017 | 0.000 | 0.00 | 11.4 |
| 3.6 | 4.11 | 4.09 | 4.17 | 0.06 | -0.03 | 0.05 | 0.00 | 0.00 | 0.00 | 0.00 | 0.00 | 0.00 | 2.030 | 0.000 | 0.00 | 11.6 |
| 3.7 | 4.17 | 4.15 | 4.23 | 0.07 | -0.04 | 0.05 | 0.00 | 0.00 | 0.00 | 0.00 | 0.00 | 0.00 | 2.045 | 0.000 | 0.00 | 11.8 |
| 3.8 | 4.23 | 4.22 | 4.30 | 0.07 | -0.04 | 0.06 | 0.00 | 0.00 | 0.00 | 0.00 | 0.00 | 0.00 | 2.061 | 0.000 | 0.00 | 12.0 |
| 3.9 | 4.30 | 4.30 | 4.37 | 0.08 | -0.05 | 0.07 | 0.00 | 0.00 | 0.00 | 0.00 | 0.00 | 0.00 | 2.079 | 0.000 | 0.00 | 12.3 |
| 4.0 | 4.38 | 4.39 | 4.46 | 0.08 | -0.06 | 0.08 | 0.00 | 0.00 | 0.00 | 0.00 | 0.00 | 0.00 | 2.100 | 0.000 | 0.00 | 12.6 |
| 4.1 | 4.47 | 4.50 | 4.56 | 0.08 | -0.06 | 0.11 | 0.03 | 0.01 | 0.02 | 0.01 | -0.01 | 0.00 | 2.124 | 0.005 | 0.20 | 12.9 |
| 4.2 | 4.57 | 4.65 | 4.67 | 0.08 | -0.07 | 0.14 | 0.05 | 0.05 | 0.04 | 0.01 | -0.02 | 0.00 | 2.152 | 0.011 | 0.46 | 13.4 |
| 4.3 | 4.67 | 4.81 | 4.81 | 0.09 | -0.07 | 0.22 | 0.08 | 0.13 | 0.09 | 0.00 | -0.03 | 0.03 | 2.183 | 0.023 | 0.98 | 13.8 |
| 4.4 | 4.77 | 4.99 | 4.94 | 0.10 | -0.08 | 0.28 | 0.14 | 0.33 | 0.22 | -0.02 | -0.06 | 0.18 | 2.214 | 0.052 | 2.30 | 14.3 |
| 4.5 | 4.84 | 4.92 | 4.93 | 0.14 | -0.04 | 0.13 | 0.19 | 0.59 | 0.31 | 0.00 | -0.07 | 0.32 | 2.214 | 0.082 | 3.72 | 14.4 |
| 4.6 | 4.94 | 4.81 | 5.01 | 0.13 | -0.04 | 0.03 | 0.19 | 0.60 | 0.28 | 0.03 | -0.04 | 0.28 | 2.219 | 0.081 | 3.76 | 14.4 |
| 4.7 | 5.10 | 4.81 | 5.14 | 0.14 | -0.04 | -0.04 | 0.21 | 0.57 | 0.31 | 0.03 | -0.04 | 0.29 | 2.241 | 0.081 | 3.86 | 14.8 |
| 4.8 | 5.29 | 4.85 | 5.30 | 0.16 | -0.06 | -0.13 | 0.28 | 0.51 | 0.34 | 0.05 | -0.03 | 0.23 | 2.270 | 0.083 | 4.06 | 15.2 |
| 4.9 | 5.47 | 5.03 | 5.49 | 0.17 | -0.09 | -0.15 | 0.44 | 0.42 | 0.41 | 0.05 | -0.02 | 0.12 | 2.311 | 0.092 | 4.55 | 15.7 |
| 5.0 | 5.56 | 5.30 | 5.72 | 0.18 | -0.17 | -0.09 | 0.58 | 0.48 | 0.52 | 0.08 | -0.08 | 0.04 | 2.353 | 0.112 | 5.66 | 16.4 |
| 5.1 | 5.74 | 5.54 | 5.97 | 0.19 | -0.13 | 0.00 | 0.66 | 0.61 | 0.71 | 0.07 | -0.20 | 0.03 | 2.401 | 0.138 | 7.12 | 17.1 |
| 5.2 | 5.95 | 5.78 | 6.17 | 0.26 | -0.03 | 0.08 | 0.83 | 0.82 | 0.99 | 0.13 | -0.21 | 0.11 | 2.449 | 0.180 | 9.48 | 17.9 |
| 5.3 | 6.20 | 5.97 | 6.33 | 0.25 | 0.00 | 0.07 | 1.06 | 1.11 | 1.30 | 0.21 | -0.20 | 0.20 | 2.494 | 0.232 | 12.46 | 18.6 |
| 5.4 | 6.42 | 6.13 | 6.44 | 0.24 | 0.04 | 0.02 | 1.46 | 1.45 | 1.67 | 0.30 | -0.22 | 0.28 | 2.534 | 0.302 | 16.50 | 19.4 |
| 5.5 | 6.45 | 6.15 | 6.49 | 0.14 | 0.12 | -0.06 | 1.92 | 1.91 | 2.03 | 0.40 | -0.22 | 0.33 | 2.551 | 0.383 | 21.34 | 20.1 |
| 5.6 | 6.40 | 6.01 | 6.54 | 0.02 | 0.19 | -0.16 | 2.31 | 2.19 | 2.48 | 0.41 | -0.13 | 0.37 | 2.555 | 0.455 | 25.84 | 20.5 |
| 5.7 | 6.35 | 6.04 | 6.36 | -0.08 | 0.17 | -0.31 | 2.67 | 2.39 | 2.99 | 0.38 | -0.03 | 0.34 | 2.555 | 0.525 | 30.33 | 20.9 |
| 5.8 | 6.29 | 6.11 | 6.16 | -0.11 | 0.07 | -0.42 | 3.09 | 2.78 | 3.28 | 0.30 | 0.01 | 0.22 | 2.558 | 0.596 | 35.04 | 21.4 |
| 5.9 | 6.11 | 6.12 | 6.04 | -0.12 | 0.02 | -0.40 | 3.63 | 3.35 | 3.69 | 0.31 | -0.09 | 0.03 | 2.563 | 0.694 | 41.48 | 22.2 |
| 6.0 | 5.65 | 5.62 | 5.72 | -0.21 | 0.11 | -0.25 | 4.10 | 4.11 | 4.20 | 0.33 | -0.11 | 0.04 | 2.517 | 0.821 | 49.96 | 22.9 |
| 6.1 | 5.08 | 4.82 | 5.06 | -0.34 | 0.08 | -0.32 | 4.32 | 4.25 | 4.56 | 0.25 | -0.04 | 0.18 | 2.411 | 0.908 | 56.12 | 22.7 |
| 6.2 | 4.59 | 4.39 | 4.48 | -0.37 | 0.06 | -0.57 | 4.37 | 4.16 | 4.48 | 0.09 | -0.16 | 0.15 | 2.316 | 0.936 | 58.84 | 22.1 |
| 6.3 | 4.09 | 3.97 | 4.13 | -0.31 | 0.27 | -0.69 | 4.37 | 4.17 | 4.45 | -0.02 | -0.19 | -0.17 | 2.236 | 0.968 | 61.83 | 21.7 |
| 6.4 | 3.61 | 3.53 | 3.63 | -0.26 | 0.36 | -0.56 | 4.18 | 4.03 | 4.40 | -0.08 | 0.01 | -0.42 | 2.135 | 0.985 | 63.90 | 20.9 |
| 6.5 | 3.25 | 3.11 | 3.17 | -0.19 | 0.30 | -0.36 | 3.83 | 3.76 | 4.10 | -0.15 | 0.14 | -0.59 | 2.025 | 0.963 | 63.41 | 19.5 |
| 6.6 | 3.17 | 2.86 | 2.96 | -0.10 | 0.23 | -0.07 | 3.39 | 3.32 | 3.61 | -0.18 | 0.22 | -0.59 | 1.944 | 0.885 | 59.20 | 17.6 |
| 6.7 | 3.31 | 2.86 | 3.03 | -0.01 | 0.16 | 0.06 | 3.17 | 2.85 | 3.27 | -0.17 | 0.30 | -0.45 | 1.927 | 0.804 | 54.60 | 16.3 |
| 6.8 | 3.33 | 3.06 | 3.10 | 0.07 | -0.01 | 0.10 | 3.12 | 2.51 | 3.10 | -0.12 | 0.36 | -0.39 | 1.932 | 0.753 | 51.91 | 15.7 |
| 6.9 | 3.34 | 3.36 | 3.13 | 0.09 | -0.15 | 0.15 | 3.00 | 2.38 | 2.92 | -0.03 | 0.27 | -0.35 | 1.945 | 0.711 | 49.74 | 15.4 |
| 7.0 | 3.31 | 3.49 | 3.24 | 0.06 | -0.22 | 0.24 | 2.91 | 2.37 | 2.70 | -0.01 | 0.17 | -0.29 | 1.953 | 0.682 | 48.36 | 15.1 |
| 7.1 | 3.43 | 3.70 | 3.51 | 0.06 | -0.24 | 0.27 | 2.65 | 2.20 | 2.54 | -0.01 | 0.06 | -0.19 | 1.983 | 0.621 | 44.68 | 14.7 |
| 7.2 | 3.73 | 4.14 | 3.85 | 0.09 | -0.22 | 0.28 | 2.64 | 2.26 | 2.60 | -0.02 | -0.03 | -0.11 | 2.067 | 0.605 | 44.13 | 15.5 |
| 7.3 | 3.91 | 4.37 | 4.00 | 0.14 | -0.15 | 0.27 | 2.71 | 2.60 | 2.81 | 0.04 | -0.08 | -0.04 | 2.122 | 0.638 | 47.21 | 16.4 |
| 7.4 | 4.13 | 4.48 | 4.11 | 0.14 | -0.13 | 0.28 | 2.83 | 2.81 | 2.86 | 0.11 | -0.04 | 0.05 | 2.162 | 0.655 | 49.14 | 17.1 |
| 7.5 | 4.31 | 4.69 | 4.43 | 0.10 | -0.20 | 0.21 | 3.06 | 3.17 | 3.00 | 0.15 | -0.11 | 0.17 | 2.227 | 0.691 | 52.51 | 18.2 |
| 7.6 | 4.46 | 4.63 | 4.69 | 0.07 | -0.13 | 0.06 | 3.34 | 3.67 | 3.46 | 0.14 | -0.23 | 0.20 | 2.276 | 0.766 | 59.03 | 19.6 |
| 7.7 | 4.56 | 4.45 | 4.71 | 0.08 | -0.02 | -0.01 | 3.73 | 3.99 | 3.97 | 0.14 | -0.22 | 0.11 | 2.300 | 0.847 | 66.08 | 20.7 |
| 7.8 | 4.50 | 4.29 | 4.60 | 0.12 | -0.03 | 0.00 | 4.22 | 4.32 | 4.55 | 0.20 | -0.21 | 0.07 | 2.314 | 0.943 | 74.57 | 22.0 |
| 7.9 | 4.28 | 4.05 | 4.20 | 0.07 | 0.04 | 0.05 | 4.71 | 4.65 | 5.07 | 0.28 | -0.32 | 0.02 | 2.297 | 1.048 | 83.88 | 23.2 |
| 8.0 | 3.87 | 3.67 | 3.71 | 0.01 | 0.27 | 0.14 | 5.20 | 5.02 | 5.44 | 0.33 | -0.28 | 0.10 | 2.256 | 1.157 | 93.83 | 24.4 |
| 8.1 | 3.14 | 3.06 | 3.04 | -0.11 | 0.32 | 0.07 | 5.48 | 5.22 | 5.71 | 0.36 | -0.02 | 0.27 | 2.163 | 1.264 | 103.81 | 25.4 |
| 8.2 | 2.45 | 2.47 | 2.30 | -0.19 | 0.15 | -0.13 | 5.28 | 5.05 | 5.56 | 0.30 | 0.08 | 0.30 | 2.028 | 1.306 | 108.52 | 25.4 |
| 8.3 | 2.12 | 2.18 | 1.92 | -0.25 | 0.07 | -0.25 | 4.92 | 4.74 | 5.23 | 0.27 | 0.04 | 0.18 | 1.931 | 1.286 | 108.21 | 24.7 |
| 8.4 | 1.99 | 2.03 | 1.62 | -0.28 | 0.02 | -0.27 | 4.74 | 4.55 | 4.99 | 0.18 | 0.00 | 0.11 | 1.871 | 1.272 | 108.32 | 24.2 |
| 8.5 | 1.78 | 1.88 | 1.44 | -0.29 | 0.04 | -0.34 | 4.59 | 4.45 | 4.74 | 0.16 | -0.08 | 0.00 | 1.817 | 1.265 | 108.98 | 23.9 |
| 8.6 | 1.65 | 1.70 | 1.20 | -0.31 | 0.09 | -0.28 | 4.38 | 4.29 | 4.55 | 0.11 | -0.10 | -0.15 | 1.758 | 1.254 | 109.29 | 23.5 |
| 8.7 | 1.58 | 1.58 | 1.06 | -0.36 | 0.14 | -0.20 | 4.24 | 4.16 | 4.23 | 0.10 | -0.10 | -0.17 | 1.710 | 1.231 | 108.56 | 23.0 |
| 8.8 | 1.52 | 1.44 | 1.02 | -0.41 | 0.20 | -0.18 | 4.11 | 3.93 | 3.95 | -0.05 | -0.07 | -0.21 | 1.664 | 1.202 | 107.18 | 22.3 |
| 8.9 | 1.48 | 1.50 | 1.07 | -0.32 | 0.23 | -0.10 | 4.02 | 3.72 | 3.71 | -0.17 | 0.04 | -0.27 | 1.643 | 1.161 | 104.71 | 21.3 |
| 9.0 | 1.41 | 1.57 | 1.16 | -0.21 | 0.13 | 0.02 | 3.95 | 3.67 | 3.53 | -0.22 | 0.10 | -0.24 | 1.635 | 1.137 | 103.67 | 20.6 |
| 9.1 | 1.37 | 1.58 | 1.33 | -0.09 | 0.08 | 0.05 | 3.81 | 3.66 | 3.48 | -0.20 | 0.04 | -0.20 | 1.635 | 1.117 | 103.00 | 20.1 |
| 9.2 | 1.42 | 1.56 | 1.36 | -0.05 | 0.12 | 0.11 | 3.75 | 3.66 | 3.53 | -0.14 | 0.01 | -0.14 | 1.639 | 1.113 | 103.74 | 20.1 |
| 9.3 | 1.45 | 1.56 | 1.39 | -0.01 | 0.15 | 0.07 | 3.77 | 3.68 | 3.51 | -0.10 | 0.04 | -0.06 | 1.644 | 1.112 | 104.79 | 20.1 |
| 9.4 | 1.42 | 1.48 | 1.48 | 0.01 | 0.14 | 0.04 | 3.88 | 3.73 | 3.65 | -0.01 | 0.04 | -0.06 | 1.657 | 1.133 | 107.96 | 20.6 |
| 9.5 | 1.26 | 1.40 | 1.29 | -0.07 | 0.17 | 0.05 | 3.99 | 3.79 | 3.90 | 0.05 | 0.05 | -0.06 | 1.647 | 1.181 | 113.68 | 21.6 |
| 9.6 | 1.03 | 1.18 | 0.95 | -0.13 | 0.20 | 0.04 | 4.03 | 3.86 | 3.85 | 0.01 | 0.09 | -0.01 | 1.598 | 1.225 | 119.20 | 22.6 |
| 9.7 | 0.73 | 0.92 | 0.79 | -0.14 | 0.21 | -0.04 | 3.98 | 3.71 | 3.68 | 0.01 | 0.17 | -0.02 | 1.531 | 1.238 | 121.69 | 22.9 |
| 9.8 | 0.43 | 0.84 | 0.67 | -0.20 | 0.14 | -0.05 | 3.74 | 3.50 | 3.58 | -0.02 | 0.24 | -0.11 | 1.468 | 1.229 | 122.03 | 22.8 |
| 9.9 | 0.35 | 0.85 | 0.49 | -0.19 | 0.07 | 0.02 | 3.38 | 3.37 | 3.40 | -0.10 | 0.26 | -0.14 | 1.413 | 1.198 | 120.24 | 22.2 |
| 10.0 | 0.41 | 0.81 | 0.47 | -0.18 | -0.01 | 0.06 | 3.12 | 3.33 | 3.12 | -0.15 | 0.24 | -0.12 | 1.380 | 1.157 | 117.25 | 21.2 |
| 10.1 | 0.54 | 0.71 | 0.59 | -0.11 | -0.01 | 0.07 | 2.97 | 3.25 | 2.95 | -0.21 | 0.18 | -0.07 | 1.366 | 1.119 | 114.57 | 20.2 |
| 10.2 | 0.63 | 0.68 | 0.66 | -0.02 | -0.01 | 0.06 | 2.95 | 3.10 | 2.93 | -0.20 | 0.21 | -0.08 | 1.363 | 1.098 | 113.46 | 19.6 |
| 10.3 | 0.59 | 0.68 | 0.64 | 0.01 | -0.07 | 0.11 | 2.90 | 3.00 | 2.86 | -0.15 | 0.22 | -0.06 | 1.347 | 1.084 | 113.19 | 19.4 |
| 10.4 | 0.63 | 0.67 | 0.70 | 0.02 | -0.12 | 0.09 | 2.77 | 2.90 | 2.81 | -0.13 | 0.19 | 0.02 | 1.336 | 1.057 | 111.46 | 18.7 |
| 10.5 | 0.71 | 0.69 | 0.69 | 0.02 | -0.15 | 0.01 | 2.74 | 2.78 | 2.80 | -0.12 | 0.14 | 0.00 | 1.334 | 1.040 | 110.66 | 18.3 |
| 10.6 | 0.74 | 0.77 | 0.68 | 0.05 | -0.14 | 0.02 | 2.74 | 2.72 | 2.73 | -0.12 | 0.10 | -0.04 | 1.333 | 1.024 | 109.99 | 17.9 |
| 10.7 | 0.73 | 0.77 | 0.69 | 0.09 | -0.17 | 0.04 | 2.73 | 2.73 | 2.67 | -0.09 | 0.07 | -0.07 | 1.330 | 1.019 | 110.46 | 17.8 |
| 10.8 | 0.71 | 0.76 | 0.72 | 0.10 | -0.14 | 0.09 | 2.70 | 2.62 | 2.61 | -0.03 | -0.01 | -0.05 | 1.318 | 1.002 | 109.73 | 17.4 |
| 10.9 | 0.71 | 0.86 | 0.78 | 0.06 | -0.08 | 0.08 | 2.63 | 2.56 | 2.59 | 0.03 | -0.02 | -0.01 | 1.322 | 0.981 | 108.42 | 16.8 |
| 11.0 | 0.76 | 0.94 | 0.80 | 0.02 | -0.04 | 0.06 | 2.59 | 2.60 | 2.58 | 0.02 | 0.02 | 0.01 | 1.333 | 0.972 | 108.40 | 16.6 |
| 11.1 | 0.78 | 0.92 | 0.83 | 0.02 | -0.06 | 0.01 | 2.57 | 2.67 | 2.60 | 0.03 | 0.05 | 0.02 | 1.340 | 0.975 | 109.66 | 16.6 |
| 11.2 | 0.83 | 0.88 | 0.80 | 0.01 | -0.09 | 0.00 | 2.56 | 2.66 | 2.63 | 0.04 | 0.05 | -0.04 | 1.338 | 0.977 | 110.87 | 16.6 |
| 11.3 | 0.87 | 0.88 | 0.79 | -0.04 | -0.12 | 0.05 | 2.59 | 2.64 | 2.59 | 0.07 | 0.01 | -0.07 | 1.339 | 0.973 | 111.45 | 16.6 |
| 11.4 | 0.86 | 0.87 | 0.83 | -0.10 | -0.10 | 0.11 | 2.65 | 2.66 | 2.58 | 0.04 | -0.03 | -0.01 | 1.345 | 0.978 | 112.97 | 16.7 |
| 11.5 | 0.82 | 0.84 | 0.83 | -0.10 | -0.05 | 0.07 | 2.68 | 2.62 | 2.66 | -0.03 | -0.05 | 0.05 | 1.345 | 0.988 | 115.12 | 16.9 |
| 11.6 | 0.75 | 0.88 | 0.73 | -0.05 | -0.02 | 0.01 | 2.70 | 2.62 | 2.69 | -0.05 | -0.01 | 0.04 | 1.337 | 1.000 | 117.53 | 17.2 |
| 11.7 | 0.71 | 0.87 | 0.67 | -0.03 | -0.06 | -0.02 | 2.67 | 2.69 | 2.64 | 0.00 | 0.01 | 0.01 | 1.327 | 1.005 | 119.15 | 17.4 |
| 11.8 | 0.68 | 0.79 | 0.65 | -0.10 | -0.07 | 0.00 | 2.67 | 2.71 | 2.59 | 0.01 | -0.01 | -0.01 | 1.315 | 1.011 | 120.92 | 17.6 |
| 11.9 | 0.62 | 0.75 | 0.65 | -0.13 | -0.07 | 0.00 | 2.66 | 2.68 | 2.57 | -0.05 | -0.04 | -0.02 | 1.303 | 1.011 | 121.97 | 17.7 |
| 12.0 | 0.56 | 0.72 | 0.66 | -0.12 | -0.01 | 0.02 | 2.64 | 2.67 | 2.55 | -0.10 | -0.06 | -0.04 | 1.293 | 1.012 | 123.14 | 17.7 |
| 12.1 | 0.52 | 0.70 | 0.67 | -0.07 | 0.01 | 0.03 | 2.56 | 2.66 | 2.57 | -0.13 | -0.02 | -0.03 | 1.285 | 1.010 | 123.86 | 17.7 |
| 12.2 | 0.55 | 0.66 | 0.62 | -0.04 | -0.02 | 0.02 | 2.50 | 2.67 | 2.62 | -0.13 | 0.01 | -0.02 | 1.281 | 1.015 | 125.45 | 17.8 |
| 12.3 | 0.55 | 0.63 | 0.56 | -0.01 | -0.02 | 0.04 | 2.51 | 2.65 | 2.61 | -0.14 | -0.01 | -0.04 | 1.271 | 1.018 | 126.88 | 17.9 |
| 12.4 | 0.55 | 0.59 | 0.50 | 0.03 | -0.01 | 0.05 | 2.48 | 2.66 | 2.58 | -0.11 | -0.01 | 0.00 | 1.260 | 1.021 | 128.38 | 18.1 |
| 12.5 | 0.57 | 0.54 | 0.47 | 0.02 | 0.00 | 0.00 | 2.50 | 2.61 | 2.53 | -0.06 | -0.01 | 0.00 | 1.250 | 1.019 | 129.04 | 18.0 |
| 12.6 | 0.54 | 0.58 | 0.46 | -0.03 | 0.00 | 0.02 | 2.54 | 2.58 | 2.53 | -0.08 | 0.02 | -0.05 | 1.250 | 1.019 | 130.14 | 18.0 |
| 12.7 | 0.48 | 0.56 | 0.41 | -0.02 | -0.02 | 0.05 | 2.53 | 2.67 | 2.51 | -0.13 | 0.03 | -0.03 | 1.245 | 1.034 | 133.05 | 18.5 |
| 12.8 | 0.45 | 0.43 | 0.39 | 0.04 | -0.03 | 0.05 | 2.51 | 2.68 | 2.45 | -0.15 | 0.01 | -0.02 | 1.226 | 1.038 | 134.69 | 18.7 |
| 12.9 | 0.44 | 0.38 | 0.41 | 0.08 | -0.04 | 0.04 | 2.52 | 2.62 | 2.45 | -0.11 | 0.01 | -0.01 | 1.220 | 1.037 | 135.58 | 18.7 |
| 13.0 | 0.39 | 0.34 | 0.39 | 0.08 | -0.05 | 0.04 | 2.52 | 2.61 | 2.46 | -0.07 | -0.01 | -0.03 | 1.211 | 1.045 | 137.72 | 19.0 |
| 13.1 | 0.36 | 0.31 | 0.37 | 0.08 | -0.04 | 0.07 | 2.52 | 2.58 | 2.48 | -0.04 | -0.03 | -0.03 | 1.203 | 1.050 | 139.37 | 19.2 |
| 13.2 | 0.32 | 0.27 | 0.32 | 0.06 | -0.01 | 0.09 | 2.53 | 2.57 | 2.50 | -0.05 | -0.02 | 0.00 | 1.195 | 1.061 | 141.93 | 19.6 |
| 13.3 | 0.26 | 0.21 | 0.26 | 0.07 | -0.04 | 0.08 | 2.55 | 2.58 | 2.50 | -0.05 | 0.00 | 0.03 | 1.183 | 1.074 | 144.84 | 20.1 |
| 13.4 | 0.16 | 0.14 | 0.21 | 0.07 | -0.04 | 0.05 | 2.55 | 2.54 | 2.49 | -0.04 | -0.04 | 0.06 | 1.163 | 1.087 | 147.66 | 20.6 |
| 13.5 | 0.09 | 0.11 | 0.14 | 0.08 | -0.02 | 0.02 | 2.50 | 2.52 | 2.52 | -0.03 | -0.04 | 0.03 | 1.146 | 1.096 | 149.92 | 21.1 |
| 13.6 | 0.03 | 0.02 | 0.01 | 0.08 | -0.01 | 0.04 | 2.47 | 2.52 | 2.47 | -0.01 | -0.02 | 0.02 | 1.120 | 1.110 | 153.00 | 21.8 |
| 13.7 | -0.05 | -0.04 | -0.04 | 0.08 | -0.03 | 0.04 | 2.43 | 2.44 | 2.39 | 0.00 | -0.02 | 0.04 | 1.090 | 1.110 | 154.14 | 22.2 |
| 13.8 | -0.11 | -0.08 | -0.08 | 0.07 | -0.03 | 0.04 | 2.36 | 2.43 | 2.34 | 0.03 | -0.06 | 0.05 | 1.070 | 1.111 | 155.44 | 22.5 |
| 13.9 | -0.16 | -0.19 | -0.12 | 0.04 | 0.01 | 0.01 | 2.29 | 2.40 | 2.30 | 0.03 | -0.08 | 0.06 | 1.044 | 1.116 | 157.27 | 23.0 |
| 14.0 | -0.20 | -0.27 | -0.19 | 0.04 | 0.06 | 0.00 | 2.24 | 2.29 | 2.24 | 0.00 | -0.07 | 0.05 | 1.012 | 1.115 | 158.28 | 23.5 |
| 14.5 | -0.27 | -0.34 | -0.33 | -0.01 | -0.01 | -0.02 | 1.86 | 1.89 | 1.94 | 0.01 | 0.05 | 0.02 | 0.897 | 1.057 | 155.36 | 23.9 |
| 15.0 | -0.35 | -0.37 | -0.36 | -0.02 | -0.01 | 0.01 | 1.58 | 1.62 | 1.60 | -0.04 | 0.00 | -0.02 | 0.800 | 1.001 | 152.12 | 24.5 |
| 15.5 | -0.29 | -0.28 | -0.30 | 0.01 | 0.00 | 0.02 | 1.34 | 1.32 | 1.31 | -0.03 | 0.00 | -0.01 | 0.730 | 0.907 | 142.54 | 23.5 |
| 16.0 | -0.21 | -0.20 | -0.17 | 0.01 | 0.00 | -0.01 | 1.12 | 1.12 | 1.15 | -0.01 | 0.02 | 0.02 | 0.690 | 0.819 | 132.82 | 21.7 |
| 16.5 | -0.07 | -0.05 | -0.07 | 0.02 | -0.03 | 0.02 | 1.02 | 1.01 | 1.02 | 0.01 | 0.01 | -0.01 | 0.691 | 0.736 | 123.05 | 18.7 |
| 17.0 | 0.01 | 0.02 | 0.01 | 0.01 | -0.04 | 0.02 | 0.96 | 0.95 | 0.95 | -0.01 | 0.00 | 0.00 | 0.695 | 0.687 | 118.33 | 16.9 |
| 17.5 | 0.08 | 0.11 | 0.09 | 0.03 | -0.02 | -0.01 | 0.88 | 0.91 | 0.88 | 0.00 | -0.02 | 0.00 | 0.703 | 0.635 | 112.60 | 14.9 |
| 18.0 | 0.11 | 0.09 | 0.12 | 0.03 | 0.00 | 0.01 | 0.85 | 0.83 | 0.85 | 0.02 | -0.02 | -0.01 | 0.690 | 0.610 | 111.32 | 14.5 |
| 18.5 | 0.18 | 0.20 | 0.17 | 0.00 | -0.01 | 0.02 | 0.83 | 0.81 | 0.84 | 0.03 | -0.01 | -0.01 | 0.718 | 0.576 | 108.08 | 12.6 |
| 19.0 | 0.12 | 0.17 | 0.15 | 0.03 | 0.00 | 0.05 | 0.85 | 0.82 | 0.80 | 0.03 | -0.02 | 0.01 | 0.702 | 0.587 | 113.08 | 13.4 |
| 19.5 | 0.10 | 0.16 | 0.13 | -0.02 | 0.01 | 0.03 | 0.73 | 0.75 | 0.76 | 0.03 | -0.03 | 0.05 | 0.665 | 0.561 | 110.93 | 13.9 |
| 20.0 | 0.12 | 0.14 | 0.12 | -0.04 | 0.01 | 0.00 | 0.65 | 0.63 | 0.64 | 0.02 | -0.01 | 0.04 | 0.625 | 0.513 | 103.96 | 13.9 |
| 20.5 | 0.13 | 0.18 | 0.14 | -0.03 | 0.03 | -0.04 | 0.56 | 0.60 | 0.59 | 0.00 | -0.01 | 0.03 | 0.613 | 0.476 | 98.87 | 13.4 |
| 21.0 | 0.20 | 0.21 | 0.19 | -0.02 | 0.03 | -0.04 | 0.50 | 0.54 | 0.52 | -0.01 | 0.00 | 0.01 | 0.616 | 0.423 | 90.12 | 11.8 |
| 21.5 | 0.25 | 0.25 | 0.23 | -0.02 | 0.01 | -0.01 | 0.44 | 0.49 | 0.47 | -0.01 | 0.01 | -0.02 | 0.619 | 0.376 | 81.96 | 10.4 |
| 22.0 | 0.30 | 0.25 | 0.27 | 0.01 | 0.00 | 0.02 | 0.41 | 0.44 | 0.40 | -0.04 | 0.01 | -0.02 | 0.620 | 0.338 | 75.46 | 9.5 |
| 22.5 | 0.32 | 0.31 | 0.33 | 0.02 | -0.01 | 0.01 | 0.38 | 0.38 | 0.38 | 0.00 | 0.01 | 0.00 | 0.638 | 0.297 | 67.63 | 7.9 |
| 23.0 | 0.36 | 0.35 | 0.36 | 0.00 | -0.01 | 0.01 | 0.36 | 0.37 | 0.36 | 0.02 | -0.01 | 0.00 | 0.659 | 0.276 | 64.34 | 6.8 |
| 23.5 | 0.39 | 0.39 | 0.40 | -0.01 | -0.01 | 0.00 | 0.34 | 0.32 | 0.33 | -0.01 | 0.00 | 0.02 | 0.675 | 0.245 | 58.36 | 5.8 |
| 24.0 | 0.43 | 0.43 | 0.43 | 0.01 | 0.00 | 0.00 | 0.29 | 0.30 | 0.30 | 0.00 | 0.00 | 0.01 | 0.690 | 0.218 | 53.02 | 4.9 |
| 24.5 | 0.47 | 0.47 | 0.46 | 0.00 | 0.00 | 0.00 | 0.28 | 0.28 | 0.27 | 0.00 | -0.01 | 0.01 | 0.712 | 0.196 | 48.59 | 4.1 |

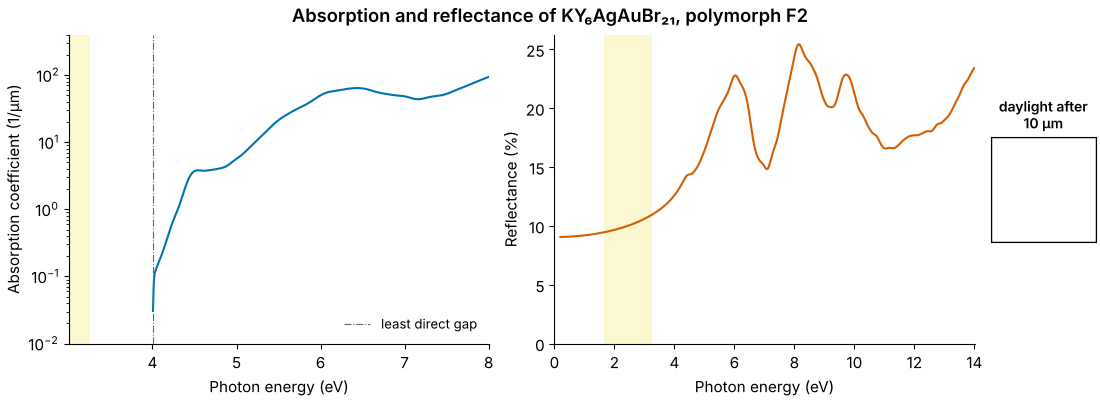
Ordering F2-1 (P1). The absorption coefficient of the mean permittivity (left), and the reflectance face on as a mean over polarisations, smoothed by 0.05 eV (middle), moved up by 0.88 eV to HSE06's gap. Yellow marks the visible range. The square is the colour of daylight after 10 µm of the crystal, with no loss to reflection.

Daylight that has passed 10 µm of the crystal has the CIELAB coordinates L* 100, a* 0, b* 0, which is colourless. With no shift it has L* 100, a* 0, b* 0, which is colourless. Daylight and the eye are the CIE's standards, D65 and the observer of 1931. Excitons, which are left out, absorb below the gap, and so could colour it.

These are the most prominent peaks of the mean ε₂ between bands below 14 eV, after smoothing by 0.1 eV. The shares are those of the transitions within 0.25 eV of each, by the shells on which they start and end.

| Energy (eV) | ε₂ | Largest shares |
| --- | --- | --- |
| 6.20 | 4.32 | Br p → Y d 61% and Br p → Br p 8% |
| 8.12 | 5.30 | Br p → Y d 53% and Br p → Br p 9% |

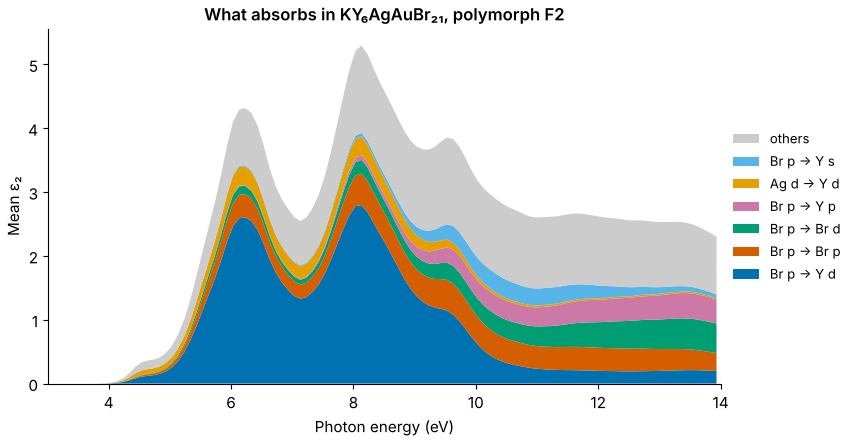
Ordering F2-1 (P1). The mean ε₂, moved up by 0.88 eV to HSE06's gap, smoothed by 0.1 eV and split by the shells on which its transitions start and end. The shares are those at the coarser mesh's points, by the states' weights in the atoms' spheres.

#### Energy loss and films

A fast electron loses energy in proportion to −Im(1/ε), which peaks at a plasmon, where ε₁ passes through zero. A peak at which ε₁ stays far from zero comes from transitions between bands, and the main plasmon can lie above the range shown. Local fields, which are left out, move such peaks, and transitions above 30 eV count here only by their static part.

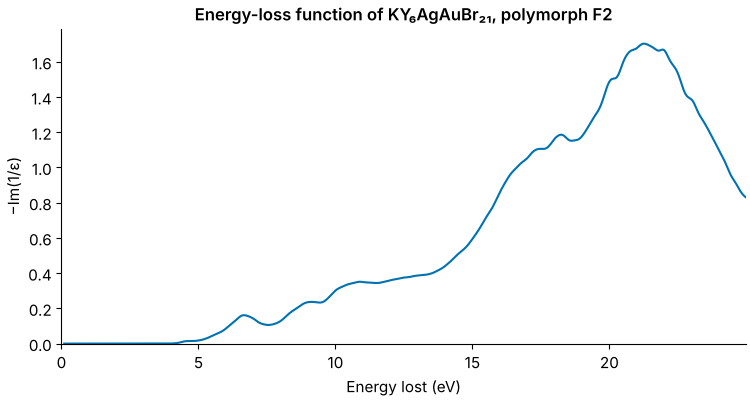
Ordering F2-1 (P1). The loss function of the mean permittivity, as fast electrons would see it at small angles, moved up by 0.88 eV to HSE06's gap, smoothed by 0.1 eV.

| Peak (eV) | −Im(1/ε) | ε₁ there | ε₂ there |
| --- | --- | --- | --- |
| 21.26 | 1.70 | 0.22 | 0.49 |

A free-standing film of thickness d passes the share |(1 − r²) e^(iδ) / (1 − r² e^(2iδ))|² of the light, with r = (√ε − 1)/(√ε + 1) and δ = 2π √ε d/λ. The table gives it in %, for the mean permittivity.

| Wavelength (nm) | 50 nm | 200 nm | 1000 nm |
| --- | --- | --- | --- |
| 193 | 3.1 | 0.0 | 0.0 |
| 248 | 68.2 | 23.5 | 0.2 |
| 355 | 64.4 | 75.3 | 67.9 |
| 405 | 65.2 | 98.5 | 77.0 |
| 486 | 69.0 | 68.4 | 98.8 |
| 589 | 74.3 | 76.6 | 67.8 |
| 656 | 77.4 | 90.5 | 84.4 |
| 1064 | 89.0 | 77.6 | 69.1 |
| 1550 | 94.3 | 69.4 | 71.1 |
| 2500 | 97.7 | 77.8 | 69.5 |

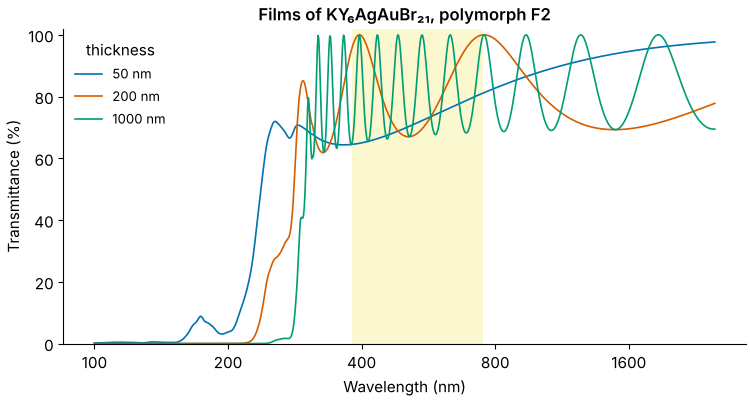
Ordering F2-1 (P1). The transmittance of free-standing films of fine grains, with their interference fringes, moved up by 0.88 eV to HSE06's gap. Yellow marks the visible range.

#### Refractive index

Under the gap the principal indices are the roots of the tensor's eigenvalues, and the birefringence is the greatest less the least. The lattice's part, which lowers the index in the infrared, is left out.

| Wavelength (nm) | Least | Middle | Greatest | Mean | Birefringence |
| --- | --- | --- | --- | --- | --- |
| 355 | 1.991 | 2.026 | 2.032 | 2.016 | 0.041 |
| 405 | 1.949 | 1.979 | 1.984 | 1.971 | 0.035 |
| 486 | 1.913 | 1.939 | 1.943 | 1.932 | 0.031 |
| 589 | 1.889 | 1.914 | 1.918 | 1.907 | 0.028 |
| 656 | 1.880 | 1.904 | 1.908 | 1.897 | 0.027 |
| 1064 | 1.858 | 1.880 | 1.884 | 1.874 | 0.026 |
| 1550 | 1.851 | 1.872 | 1.876 | 1.867 | 0.025 |
| 2500 | 1.848 | 1.869 | 1.872 | 1.863 | 0.025 |
| 5000 | 1.846 | 1.867 | 1.871 | 1.861 | 0.025 |

The Abbe number is (n₅₈₉ − 1)/(n₄₈₆ − n₆₅₆) = 0.9068/0.03457 = 26. Infrared phonons and excitons, which are missing, would both lower it.

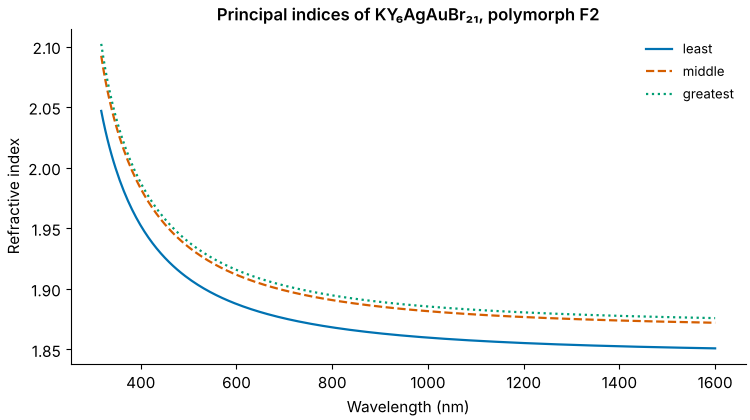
Ordering F2-1 (P1). The three principal refractive indices where the crystal doesn't absorb by direct transitions, moved up by 0.88 eV to HSE06's gap. The lattice's part is left out.

Up to 3.00 eV the mean permittivity fits Sellmeier's form n² = 1.9047 + 1.5569 λ²/(λ² − 0.03494), with λ in µm, and misses by 1.3e-04 as a root mean square. From it come the group index, n − λ dn/dλ, and the dispersion of the group velocity, λ³/(2πc²) d²n/dλ². The lattice's part, which turns the dispersion negative in the infrared, is left out.

| Wavelength (nm) | Index | Group index | Dispersion (fs²/mm) |
| --- | --- | --- | --- |
| 486 | 1.932 | 2.096 | 510 |
| 589 | 1.907 | 2.008 | 360 |
| 656 | 1.897 | 1.976 | 304 |
| 1064 | 1.874 | 1.901 | 160 |
| 1550 | 1.867 | 1.879 | 105 |
| 2500 | 1.863 | 1.868 | 63 |

#### Excitons

The gap is indirect, so this is the exciton between the two band edges, and not the one that light makes directly. The band structure's run gave the edges' curvatures along x, y and z, as inverse masses in units of the free electron's: 0.094, 0.010, 0.052 for holes and 0.399, 0.546, 0.357 for electrons. Their means are 0.052 and 0.434, so the reduced mass is μ = 1/(0.052 + 0.434) = 2.058. With the electronic permittivity ε = 3.46, the hydrogen model binds an exciton by 13.606 eV × μ/ε² = 2336 meV, at a radius of 0.529 Å × ε/μ = 0.9 Å. That radius is under 8 Å, the least at which the model is trusted here, so the number only says that the exciton is tightly bound.

#### Error bars

Each value was found again from the coarser mesh's spectrum, and with the gap raised by its own error bar. Its error bar is the root of the sum of the two changes' squares. That covers the sampling of the Brillouin zone alone. The last column has each value with r²SCAN+rVV10's own gap, and so shows how much it hangs on the functional. Neither covers excitons, local fields or the lattice's motion.

|  | Finer mesh | Coarser mesh | Gap raised by its error bar | ± | With no shift |
| --- | --- | --- | --- | --- | --- |
| Mean electronic permittivity after the shift | 3.461 | 3.468 | 3.460 | 0.007 | 3.739 |
| Least principal permittivity | 3.405 | 3.410 | 3.404 | 0.005 | 3.671 |
| Greatest principal permittivity | 3.497 | 3.502 | 3.495 | 0.005 | 3.781 |
| Mean index at 589 nm | 1.9068 | 1.9088 | 1.9063 | 0.0020 | 2.0034 |
| Birefringence at 589 nm without local fields | 0.0283 | 0.0285 | 0.0282 | 0.0002 | 0.0354 |
| Abbe number | 26.2 | 26.2 | 26.3 | 0.1 | 17.9 |
| Energy at which absorption first reaches 1 per µm (eV) | 4.302 | 4.289 | 4.306 | 0.013 | 3.450 |
| Absorption 0.5 eV above the least direct gap (1/µm) | 3.75 | 3.79 | 3.74 | 0.04 | 2.98 |
| Absorption 1 eV above the least direct gap (1/µm) | 5.73 | 5.95 | 5.74 | 0.22 | 4.67 |
| Reflectance at 589 nm (%) | 9.73 | 9.76 | 9.73 | 0.03 | 11.16 |

The error bar of HSE06's gaps is the 0.0047 eV between its two meshes, and covers the mesh alone.

### Ordering F2-2 (P1)

#### Set-up

The cell has 60 atoms, and these vectors in Å, which fix the axes x, y and z and all fractional coordinates: a₁ = (10.9075, -0.0536, 0.0177); a₂ = (3.0644, 11.8421, 0.0025); a₃ = (1.7704, 1.7214, 15.6069). The ground state is that of r²SCAN+rVV10 in VASP, at 600 eV on a 2×2×1 mesh, with 520 valence electrons.

```
       N       E                     dE             d eps       ncg     rms          rms(c)
DAV:   1    -0.105397140559E+04   -0.10540E+04   -0.11481E+01  3060   0.953E+00    0.509E+00
DAV:   2    -0.105387302500E+04    0.98381E-01   -0.12554E+00  4410   0.423E+00    0.315E+00
DAV:   3    -0.105382601437E+04    0.47011E-01   -0.44886E-01  4290   0.193E+00    0.278E+00
DAV:   4    -0.105382718363E+04   -0.11693E-02   -0.52380E-02  3945   0.586E-01    0.265E+00
DAV:   5    -0.105382515654E+04    0.20271E-02   -0.24094E-02  4515   0.134E+00    0.737E-01
DAV:   6    -0.105382465311E+04    0.50343E-03   -0.11415E-02  3915   0.360E-01    0.812E-01
DAV:   7    -0.105382293817E+04    0.17149E-02   -0.52377E-03  4380   0.550E-01    0.611E-01
DAV:   8    -0.105382309772E+04   -0.15955E-03   -0.32501E-03  4140   0.143E-01    0.311E-01
DAV:   9    -0.105382310641E+04   -0.86867E-05   -0.21975E-04  3555   0.480E-02    0.204E-01
DAV:  10    -0.105382309758E+04    0.88318E-05   -0.39998E-04  4455   0.135E-01    0.400E-02
DAV:  11    -0.105382311501E+04   -0.17435E-04   -0.17847E-04  3465   0.319E-02
   1 F= -.10538231E+04 E0= -.10538231E+04  d E =-.144692E-20
```

Its density was then held while many empty bands were found on other meshes. ε₂ is the sum of the squared dipoles of all the vertical transitions at each energy, broadened by Gaussians of 0.1 eV, since tetrahedra need too much memory in so large a cell. This treats electrons and holes as independent, so it has no excitons, no local fields and no transitions that need a phonon. These are the optical run's main settings.

```
ENCUT = 600
NBANDS = 805
ISMEAR = 0
SIGMA = 0.1
METAGGA = R2SCAN
LUSE_VDW = True
BPARAM = 11.95
CPARAM = 0.0093
ICHARG = 11
LOPTICS = True
OMEGAMAX = 120
NEDOS = 12001
CSHIFT = 1e-06
```

#### Convergence

On the 2×1×1 mesh VASP's real part begins with the static tensor:

```
  frequency dependent      REAL DIELECTRIC FUNCTION (independent particle, no local field effects) density-density
     E(ev)        X           Y           Z
    0.000000    3.735370    3.716952    3.763310
```

On the 3×2×2 mesh VASP's real part begins with the static tensor:

```
  frequency dependent      REAL DIELECTRIC FUNCTION (independent particle, no local field effects) density-density
     E(ev)        X           Y           Z
    0.000000    3.731454    3.702098    3.757140
```

| Mesh | Distinct points | Bands | Complete to (eV) | Least direct gap (eV) | ε₁(0) along x | Along y | Along z | Mean |
| --- | --- | --- | --- | --- | --- | --- | --- | --- |
| 2×1×1 | 2 | 840 | 24.2 | 3.211 | 3.735 | 3.717 | 3.763 | 3.738 |
| 3×2×2 | 8 | 840 | 24.12 | 3.213 | 3.731 | 3.702 | 3.757 | 3.730 |

A run is complete up to its top band's lowest level, measured from the valence top. VASP rounds the number of bands up to suit its processors, so two meshes can have unlike numbers. The finer mesh is the one used from here on. As a check, the static limit was also summed directly from the dipoles at the mesh's points, as ε = 1 + (8π e²/V) Σ w r²/ΔE, where r² is the squared dipole as a mean over x, y and z, with e² = 14.400 eV Å, V = 2018.14 Å³ and w each point's weight with its spins. That gives 3.730, against 3.730 from VASP. Up to 22 eV, where both runs are complete, this sum is 3.650 on the coarser mesh and 3.642 on the finer. The table shows how this sum and the oscillator strengths build up with the transitions' energy.

| Up to (eV) | ε₁(0) so far | Electrons' worth of strength |
| --- | --- | --- |
| 4 | 1.035 | 0.69 |
| 5 | 1.250 | 7.53 |
| 6 | 1.700 | 27.17 |
| 7 | 2.001 | 46.06 |
| 8 | 2.405 | 79.02 |
| 9 | 2.685 | 108.63 |
| 10 | 2.880 | 134.20 |
| 11 | 3.038 | 159.71 |
| 12 | 3.180 | 187.29 |
| 14 | 3.401 | 241.25 |
| 16 | 3.505 | 274.79 |
| 18 | 3.570 | 302.19 |
| 20 | 3.616 | 326.34 |
| 22 | 3.642 | 343.17 |
| 24 | 3.659 | 356.35 |
| 26 | 3.669 | 364.75 |
| 28 | 3.702 | 400.81 |
| 30 | 3.719 | 420.66 |
| all | 3.730 | 442.86 |

A complete set of bands would give about the cell's 520 electrons, so 77 are missing, all in transitions above 24.12 eV. One electron's strength at the energy ΔE adds (4π e² ħ²/mV)/ΔE² = 0.68 eV²/ΔE² to the static permittivity. So the permittivity here is too low, by at most 77 × 0.68/24.12² = 0.09, and by less as far as those transitions lie higher.

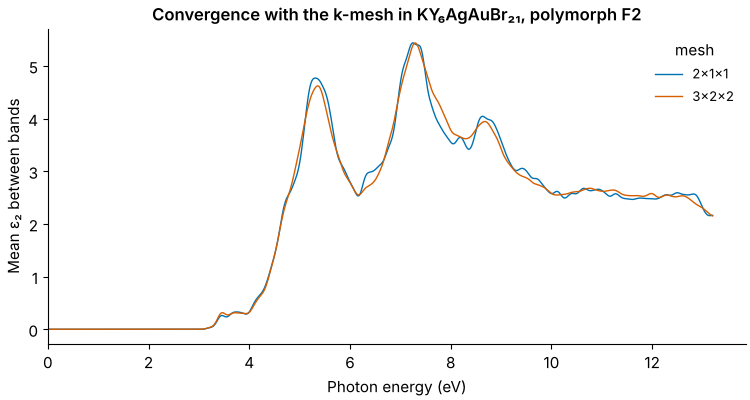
Ordering F2-2 (P1). The mean ε₂ of transitions between bands on each k-mesh, as calculated, with no shift and no further smoothing.

#### The gap

The band edges were sought on the finer mesh and in a further run at the held density, at Γ and at the band edges' own points. These are VASP's levels in eV round the gap, where the edges and the least direct gap lie.

```
 k-point     2 :       0.5000    0.0000    0.0000
  band No.  band energies     occupation
    259      -0.2152      2.00000
    260      -0.0941      2.00000
    261       3.1170      0.00000
    262       3.2889      0.00000
 k-point     1 :       0.0000    0.5000    0.5000
  band No.  band energies     occupation
    259      -0.2110      2.00000
    260      -0.1009      2.00000
    261       3.1122      0.00000
    262       3.3015      0.00000
```

So r²SCAN+rVV10 has the valence top at (0.5, 0, 0) and the conduction bottom at (0, 0.5, 0.5), and its gap is 3.1122 − (-0.0941) = 3.206 eV. The least direct gap is 3.211 eV, at (0.5, 0, 0).

A semilocal functional tends to make gaps too narrow, so the levels were calculated again in the hybrid HSE06. A gap needs fewer k-points than a spectrum does. It was run at 500 eV on a 2×1×1 mesh, with the band edges' own points added at no weight where the mesh lacks them. r²SCAN was run first with the same settings and no rVV10, to give the starting orbitals and a gap to compare with.

```
 k-point     2 :       0.5000    0.0000    0.0000
  band No.  band energies     occupation
    259      -0.2076      2.00000
    260      -0.0853      2.00000
    261       3.1435      0.00000
    262       3.3139      0.00000
 k-point     3 :       0.0000    0.5000    0.5000
  band No.  band energies     occupation
    259      -0.2034      2.00000
    260      -0.0921      2.00000
    261       3.1404      0.00000
    262       3.3288      0.00000
```

Its gap is 3.1404 − (-0.0853) = 3.226 eV, and its least direct gap among these few points 3.229 eV. The hybrid then took these settings and cycles.

```
ENCUT = 500
NBANDS = 320
GGA = PE
LHFCALC = True
HFSCREEN = 0.20787
PRECFOCK = Fast
```

```
       N       E                     dE             d eps       ncg     rms          rms(c)
DAV:   1    -0.301226186115E+03   -0.30123E+03   -0.77161E+00  2464   0.127E+01    0.747E+00
DAV:   2    -0.301336905364E+03   -0.11072E+00   -0.83905E-01  3056   0.232E+00    0.623E+00
DAV:   3    -0.301332287183E+03    0.46182E-02   -0.42554E-02  3456   0.890E-01    0.457E+00
DAV:   4    -0.301325166033E+03    0.71212E-02   -0.14794E-02  2880   0.707E-01    0.324E+00
DAV:   5    -0.301323530084E+03    0.16359E-02   -0.96791E-03  2112   0.417E-01    0.237E+00
DAV:   6    -0.301323523922E+03    0.61622E-05   -0.66713E-03  2032   0.279E-01    0.176E+00
DAV:   7    -0.301323676879E+03   -0.15296E-03   -0.20581E-03  1392   0.206E-01
   1 F= -.30132368E+03 E0= -.30132368E+03  d E =-.816284E-13
```

These are its levels at every point that was run.

```
 k-point     1 :       0.0000    0.0000    0.0000
  band No.  band energies     occupation
    259      -0.8092      2.00000
    260      -0.5575      2.00000
    261       3.4700      0.00000
    262       3.6249      0.00000
 k-point     2 :       0.5000    0.0000    0.0000
  band No.  band energies     occupation
    259      -0.8190      2.00000
    260      -0.5519      2.00000
    261       3.4607      0.00000
    262       3.6081      0.00000
 k-point     3 :       0.0000    0.5000    0.5000
  band No.  band energies     occupation
    259      -0.8106      2.00000
    260      -0.5575      2.00000
    261       3.4132      0.00000
    262       3.6402      0.00000
```

The valence top lies at (0.5, 0, 0) and the conduction bottom at (0, 0.5, 0.5), so the gap is 3.4132 − (-0.5519) = 3.965 eV. Among these points the least direct gap is 3.971 eV, at (0, 0.5, 0.5). At the same settings the hybrid thus changes the gap by +0.739 eV. Those settings, with no rVV10, a lower cutoff and fewer points, take the gap from r²SCAN+rVV10's 3.206 to 3.226 eV, which no error bar here covers. Against the gap of the spectrum's own bands, HSE06's lies 3.9651 − 3.2063 = 0.7588 eV higher. Moving all their empty levels up by that puts their least direct gap at 3.211 + 0.759 = 3.97 eV.

For an error bar both were run again on a 1×1×1 mesh. First r²SCAN, then HSE06:

```
 k-point     2 :       0.5000    0.0000    0.0000
  band No.  band energies     occupation
    259      -0.2078      2.00000
    260      -0.0850      2.00000
    261       3.1440      0.00000
    262       3.3147      0.00000
 k-point     3 :       0.0000    0.5000    0.5000
  band No.  band energies     occupation
    259      -0.2036      2.00000
    260      -0.0918      2.00000
    261       3.1411      0.00000
    262       3.3292      0.00000
```

```
 k-point     2 :       0.5000    0.0000    0.0000
  band No.  band energies     occupation
    259      -0.8165      2.00000
    260      -0.5502      2.00000
    261       3.4573      0.00000
    262       3.6076      0.00000
 k-point     3 :       0.0000    0.5000    0.5000
  band No.  band energies     occupation
    259      -0.8133      2.00000
    260      -0.5586      2.00000
    261       3.4153      0.00000
    262       3.6415      0.00000
```

Here the gaps are 3.1411 − (-0.0850) = 3.226 eV and 3.4153 − (-0.5502) = 3.965 eV, so the hybrid's change is +0.739 eV. HSE06's gaps on the two meshes differ by |3.9651 − 3.9655| = 0.0004 eV.

Heavy atoms' orbitals make up part of the band edges, so r²SCAN was also run with spinors and spin–orbit coupling, self-consistently on a 1×1×1 mesh with the band edges' own points added. Without the coupling it gave edges that are already printed above. These are the edges with it, where each level holds one electron.

```
 k-point     2 :       0.5000    0.0000    0.0000
  band No.  band energies     occupation
    517      -0.1803      1.00000
    518      -0.1803      1.00000
    519      -0.0092      1.00000
    520      -0.0092      1.00000
    521       3.1515      0.00000
    522       3.1515      0.00000
    523       3.3127      0.00000
    524       3.3127      0.00000
 k-point     3 :       0.0000    0.5000    0.5000
  band No.  band energies     occupation
    517      -0.1770      1.00000
    518      -0.1770      1.00000
    519      -0.0143      1.00000
    520      -0.0143      1.00000
    521       3.1430      0.00000
    522       3.1430      0.00000
    523       3.3313      0.00000
    524       3.3313      0.00000
```

The gap goes from 3.1411 − (-0.0850) = 3.226 eV to 3.1430 − (-0.0092) = 3.152 eV, a change of -0.074 eV. Added to HSE06's gap, that gives 3.89 eV. The spectrum below leaves the coupling out.

#### Which transitions are allowed

A transition's oscillator strength along an axis is f = ΔE |r|² / (ħ²/2m), with r the dipole between its two states, read from VASP's file WAVEDER. It is added up over degenerate levels, for one spin. ħ²/2m is 3.810 eV Å². Here and below, physical constants are CODATA's. V1 is the highest filled band and C1 the lowest empty one. Here a transition counts as allowed if f reaches 0.05 along some axis, as forbidden if it stays under 0.001, and as weak in between. These are the lowest at the points of the further run, among those from at most the 11 highest filled bands to at most the 7 lowest empty ones, with r²SCAN+rVV10's own energies.

At (0, 0.5, 0.5):

| ΔE (eV) | From | To | r² along x, y, z (Å²) | f along x | f along y | f along z | Kind |
| --- | --- | --- | --- | --- | --- | --- | --- |
| 3.213 | V1 (Br p 39%, Au d 39% and Ag d 15%) | C1 (Y d 69% and Br p 12%) | 0.0029, 0.0464, 0.0021 | 0.0024 | 0.0391 | 0.0018 | weak |
| 3.323 | V2 (Ag d 49% and Br p 46%) | C1 (Y d 69% and Br p 12%) | 0.0005, 0.0000, 0.0008 | 0.0004 | 0.0000 | 0.0007 | forbidden |
| 3.402 | V1 (Br p 39%, Au d 39% and Ag d 15%) | C2 (Y d 40%, Br p 25%, Au d 12% and Au s 10%) | 0.0003, 0.0256, 0.0198 | 0.0003 | 0.0228 | 0.0176 | weak |
| 3.440 | V1 (Br p 39%, Au d 39% and Ag d 15%) | C3 (Y d 74% and Br p 11%) | 0.0101, 0.1506, 0.0479 | 0.0091 | 0.1359 | 0.0432 | allowed |
| 3.477 | V1 (Br p 39%, Au d 39% and Ag d 15%) | C4 (Y d 77% and Br p 10%) | 0.0004, 0.0778, 0.0124 | 0.0003 | 0.0710 | 0.0113 | allowed |
| 3.493 | V3 (Br p 52% and Ag d 45%) | C1 (Y d 69% and Br p 12%) | 0.0001, 0.0045, 0.0010 | 0.0001 | 0.0042 | 0.0009 | weak |
| 3.501 | V1 (Br p 39%, Au d 39% and Ag d 15%) | C5 (Y d 82% and Br p 10%) | 0.0067, 0.0016, 0.0106 | 0.0062 | 0.0014 | 0.0097 | weak |
| 3.512 | V2 (Ag d 49% and Br p 46%) | C2 (Y d 40%, Br p 25%, Au d 12% and Au s 10%) | 0.0037, 0.0044, 0.0274 | 0.0034 | 0.0041 | 0.0253 | weak |
| 3.545 | V1 (Br p 39%, Au d 39% and Ag d 15%) | C6 (Y d 76% and Br p 12%) | 0.0001, 0.0014, 0.0113 | 0.0001 | 0.0013 | 0.0105 | weak |
| 3.550 | V2 (Ag d 49% and Br p 46%) | C3 (Y d 74% and Br p 11%) | 0.0011, 0.0043, 0.0037 | 0.0011 | 0.0040 | 0.0035 | weak |
| 3.587 | V2 (Ag d 49% and Br p 46%) | C4 (Y d 77% and Br p 10%) | 0.0128, 0.0033, 0.0092 | 0.0121 | 0.0031 | 0.0086 | weak |
| 3.598 | V1 (Br p 39%, Au d 39% and Ag d 15%) | C7 (Y d 78% and Br p 12%) | 0.0001, 0.0242, 0.0274 | 0.0001 | 0.0228 | 0.0259 | weak |

At (0.5, 0, 0):

| ΔE (eV) | From | To | r² along x, y, z (Å²) | f along x | f along y | f along z | Kind |
| --- | --- | --- | --- | --- | --- | --- | --- |
| 3.211 | V1 (Br p 39%, Au d 38% and Ag d 15%) | C1 (Y d 41%, Br p 25% and Au d 12%) | 0.0011, 0.0266, 0.0000 | 0.0010 | 0.0224 | 0.0000 | weak |
| 3.332 | V2 (Ag d 49% and Br p 46%) | C1 (Y d 41%, Br p 25% and Au d 12%) | 0.0000, 0.0001, 0.0028 | 0.0000 | 0.0001 | 0.0025 | weak |
| 3.383 | V1 (Br p 39%, Au d 38% and Ag d 15%) | C2 (Y d 77%) | 0.0014, 0.0161, 0.0469 | 0.0013 | 0.0143 | 0.0417 | weak |
| 3.447 | V1 (Br p 39%, Au d 38% and Ag d 15%) | C3 (Y d 72% and Br p 14%) | 0.0006, 0.0637, 0.0460 | 0.0005 | 0.0577 | 0.0416 | allowed |
| 3.471 | V1 (Br p 39%, Au d 38% and Ag d 15%) | C4 (Y d 80%) | 0.0031, 0.0641, 0.0172 | 0.0029 | 0.0584 | 0.0157 | allowed |
| 3.504 | V2 (Ag d 49% and Br p 46%) | C2 (Y d 77%) | 0.0031, 0.0000, 0.0007 | 0.0029 | 0.0000 | 0.0006 | weak |
| 3.514 | V3 (Br p 52% and Ag d 43%) | C1 (Y d 41%, Br p 25% and Au d 12%) | 0.0000, 0.0039, 0.0001 | 0.0000 | 0.0036 | 0.0001 | weak |
| 3.543 | V1 (Br p 39%, Au d 38% and Ag d 15%) | C5 (Y d 82%) | 0.0035, 0.0034, 0.0089 | 0.0032 | 0.0032 | 0.0083 | weak |
| 3.554 | V1 (Br p 39%, Au d 38% and Ag d 15%) | C6 (Y d 82% and Br p 10%) | 0.0051, 0.0154, 0.0000 | 0.0047 | 0.0143 | 0.0000 | weak |
| 3.568 | V2 (Ag d 49% and Br p 46%) | C3 (Y d 72% and Br p 14%) | 0.0018, 0.0032, 0.0107 | 0.0016 | 0.0029 | 0.0100 | weak |
| 3.592 | V1 (Br p 39%, Au d 38% and Ag d 15%) | C7 (Y d 83%) | 0.0279, 0.0059, 0.0049 | 0.0263 | 0.0055 | 0.0046 | weak |
| 3.592 | V2 (Ag d 49% and Br p 46%) | C4 (Y d 80%) | 0.0113, 0.0065, 0.0159 | 0.0107 | 0.0061 | 0.0149 | weak |

At Γ:

| ΔE (eV) | From | To | r² along x, y, z (Å²) | f along x | f along y | f along z | Kind |
| --- | --- | --- | --- | --- | --- | --- | --- |
| 3.243 | V1 (Br p 39%, Au d 39% and Ag d 15%) | C1 (Y d 43%, Br p 22% and Au d 11%) | 0.0012, 0.0195, 0.0000 | 0.0010 | 0.0166 | 0.0000 | weak |
| 3.352 | V2 (Ag d 49% and Br p 47%) | C1 (Y d 43%, Br p 22% and Au d 11%) | 0.0006, 0.0024, 0.0000 | 0.0005 | 0.0021 | 0.0000 | weak |
| 3.391 | V1 (Br p 39%, Au d 39% and Ag d 15%) | C2 (Y d 61% and Br p 16%) | 0.0007, 0.0514, 0.0586 | 0.0006 | 0.0458 | 0.0522 | allowed |
| 3.465 | V1 (Br p 39%, Au d 39% and Ag d 15%) | C3 (Y d 76% and Br p 11%) | 0.0001, 0.1027, 0.0123 | 0.0001 | 0.0934 | 0.0112 | allowed |
| 3.501 | V1 (Br p 39%, Au d 39% and Ag d 15%) | C4 (Y d 78% and Br p 11%) | 0.0074, 0.0025, 0.0019 | 0.0068 | 0.0023 | 0.0017 | weak |
| 3.501 | V2 (Ag d 49% and Br p 47%) | C2 (Y d 61% and Br p 16%) | 0.0002, 0.0048, 0.0011 | 0.0002 | 0.0044 | 0.0010 | weak |
| 3.528 | V3 (Br p 53% and Ag d 44%) | C1 (Y d 43%, Br p 22% and Au d 11%) | 0.0000, 0.0033, 0.0000 | 0.0000 | 0.0031 | 0.0000 | weak |
| 3.569 | V1 (Br p 39%, Au d 39% and Ag d 15%) | C5 (Y d 79% and Br p 11%) | 0.0001, 0.0055, 0.0104 | 0.0001 | 0.0051 | 0.0097 | weak |
| 3.575 | V2 (Ag d 49% and Br p 47%) | C3 (Y d 76% and Br p 11%) | 0.0071, 0.0000, 0.0191 | 0.0067 | 0.0000 | 0.0180 | weak |
| 3.593 | V1 (Br p 39%, Au d 39% and Ag d 15%) | C6 (Y d 83%) | 0.0122, 0.0022, 0.0040 | 0.0115 | 0.0020 | 0.0038 | weak |
| 3.604 | V1 (Br p 39%, Au d 39% and Ag d 15%) | C7 (Y d 81% and Br p 11%) | 0.0009, 0.0007, 0.0009 | 0.0008 | 0.0006 | 0.0009 | forbidden |
| 3.610 | V2 (Ag d 49% and Br p 47%) | C4 (Y d 78% and Br p 11%) | 0.0063, 0.0006, 0.0198 | 0.0060 | 0.0006 | 0.0188 | weak |

The lowest transition, at (0.5, 0, 0), goes from Br p 39%, Au d 38% and Ag d 15% to Y d 41%, Br p 25% and Au d 12%. It is weak, with f = 0.022 along y. The lowest allowed one at the points listed lies 0.180 eV higher, at Γ.

#### The spectrum

These are rows of VASP's imaginary part, every 0.1 eV and then every 0.5, on the 3×2×2 mesh, from just under the gap, before any shift.

```
  frequency dependent IMAGINARY DIELECTRIC FUNCTION (independent particle, no local field effects) density-density
     E(ev)      X         Y         Z
    3.000000    0.000019    0.000560    0.000028
    3.100000    0.000618    0.017520    0.000903
    3.200000    0.003825    0.082488    0.008712
    3.300000    0.014300    0.163054    0.076791
    3.400000    0.045349    0.479234    0.250587
    3.500000    0.098325    0.524868    0.287773
    3.600000    0.180487    0.361025    0.288947
    3.700000    0.235593    0.373886    0.323108
    3.800000    0.253264    0.355215    0.303734
    3.900000    0.299572    0.332481    0.272133
    4.000000    0.368662    0.314645    0.292015
    4.100000    0.569185    0.410475    0.424326
    4.200000    0.658488    0.539541    0.621747
    4.300000    0.724205    0.695690    0.819350
    4.400000    1.045690    0.951044    1.103703
    4.500000    1.458228    1.251488    1.471042
    4.600000    1.902247    1.793101    1.882845
    4.700000    2.352896    2.233396    2.298687
    4.800000    2.668708    2.323381    2.839507
    4.900000    3.161527    2.665383    3.143596
    5.000000    3.595490    3.275809    3.433674
    5.100000    3.975098    3.866410    3.936912
    5.200000    4.171744    4.287468    4.557782
    5.300000    4.238408    4.720157    4.746974
    5.400000    4.357738    4.813395    4.587814
    5.500000    4.205344    4.277857    4.333784
    5.600000    3.923118    3.735159    3.919130
    5.700000    3.722164    3.279372    3.459854
    5.800000    3.481949    2.905478    3.204763
    5.900000    3.106193    2.649146    3.076974
    6.000000    2.812734    2.463492    3.076793
    6.100000    2.598688    2.304538    2.943995
    6.200000    2.586901    2.354829    2.733805
    6.300000    2.711982    2.582358    2.723118
    6.400000    2.743762    2.740057    2.727020
    6.500000    2.876945    2.861757    2.758400
    6.600000    3.095551    3.049897    2.915572
    6.700000    3.321951    3.334111    3.269918
    6.800000    3.664672    3.571514    3.764005
    6.900000    4.152905    3.838181    4.217280
    7.000000    4.705316    4.128775    4.771335
    7.100000    5.051113    4.462951    5.213981
    7.200000    5.386939    4.991102    5.356864
    7.300000    5.476829    5.335002    5.473058
    7.400000    5.157468    5.148377    5.421521
    7.500000    4.858874    4.767872    5.144805
    7.600000    4.510243    4.469373    4.846339
    7.700000    4.233772    4.377781    4.586565
    7.800000    4.150277    4.232362    4.261727
    7.900000    4.096474    3.977408    3.938029
    8.000000    3.903943    3.798475    3.658329
    8.100000    3.729086    3.744606    3.579208
    8.200000    3.656039    3.771384    3.513105
    8.300000    3.630132    3.711033    3.518763
    8.400000    3.685896    3.651800    3.635363
    8.500000    3.817854    3.755620    3.787091
    8.600000    4.003505    3.814503    3.908144
    8.700000    4.063878    3.811202    3.950422
    8.800000    3.860752    3.774026    3.833892
    8.900000    3.698334    3.544796    3.723439
    9.000000    3.466285    3.296494    3.519686
    9.100000    3.181085    3.155248    3.329840
    9.200000    3.027202    3.087096    3.156602
    9.300000    2.877211    3.086233    2.970575
    9.400000    2.838457    2.981907    2.920584
    9.500000    2.786648    2.906108    2.933050
    9.600000    2.750238    2.871927    2.809685
    9.700000    2.760651    2.783904    2.710015
    9.800000    2.783655    2.720672    2.644436
    9.900000    2.711486    2.664536    2.597751
   10.000000    2.619156    2.549043    2.559083
   10.100000    2.578513    2.567559    2.501661
   10.200000    2.571212    2.623343    2.469091
   10.300000    2.610341    2.585702    2.514385
   10.400000    2.663012    2.568174    2.574743
   10.500000    2.650971    2.570668    2.620475
   10.600000    2.643311    2.579682    2.673112
   10.700000    2.697833    2.658989    2.653943
   10.800000    2.667757    2.698423    2.648773
   10.900000    2.597711    2.692542    2.626401
   11.000000    2.552127    2.711879    2.593392
   11.100000    2.564343    2.755301    2.554315
   11.200000    2.575996    2.755094    2.592402
   11.300000    2.542812    2.753962    2.578347
   11.400000    2.538841    2.649483    2.515559
   11.500000    2.520938    2.588651    2.516756
   11.600000    2.477052    2.602624    2.520717
   11.700000    2.480137    2.616366    2.519773
   11.800000    2.510812    2.570744    2.501939
   11.900000    2.566068    2.595935    2.477863
   12.000000    2.608062    2.592926    2.513333
   12.100000    2.533290    2.508443    2.497230
   12.200000    2.532443    2.566837    2.468538
   12.300000    2.522424    2.649989    2.471794
   12.400000    2.495923    2.612611    2.453525
   12.500000    2.500503    2.591596    2.455122
   12.600000    2.527525    2.613348    2.457975
   12.700000    2.496265    2.539184    2.463963
   12.800000    2.419698    2.465761    2.396509
   12.900000    2.342236    2.398289    2.339733
   13.000000    2.290604    2.344922    2.276346
   13.100000    2.210494    2.251013    2.197895
   13.200000    2.134884    2.191640    2.131114
   13.500000    1.973463    1.982484    2.041000
   14.000000    1.677952    1.666534    1.696232
   14.500000    1.400086    1.393613    1.375935
   15.000000    1.173828    1.130890    1.137811
   15.500000    1.017394    1.008654    1.004472
   16.000000    0.938496    0.935232    0.933736
   16.500000    0.875572    0.931317    0.897165
   17.000000    0.876775    0.845872    0.867369
   17.500000    0.844175    0.807270    0.833244
   18.000000    0.866614    0.804381    0.831674
   18.500000    0.747532    0.743842    0.789164
   19.000000    0.679679    0.683238    0.702719
   19.500000    0.596276    0.631293    0.607601
   20.000000    0.519006    0.564806    0.521246
   20.500000    0.492522    0.525553    0.483385
   21.000000    0.397684    0.424727    0.408878
   21.500000    0.361913    0.382104    0.388282
   22.000000    0.348889    0.361207    0.353096
   22.500000    0.351483    0.341178    0.346719
   23.000000    0.303881    0.301133    0.304428
   23.500000    0.277459    0.277138    0.273616
   24.000000    0.253931    0.260880    0.253680
```

Every transition under 30 eV was moved up by the 0.759 eV that brings the gap to HSE06's, with its dipole kept, and ε₁ was found again. That takes the mean static permittivity from 3.73 to 3.49, with principal values from 3.44 to 3.52.

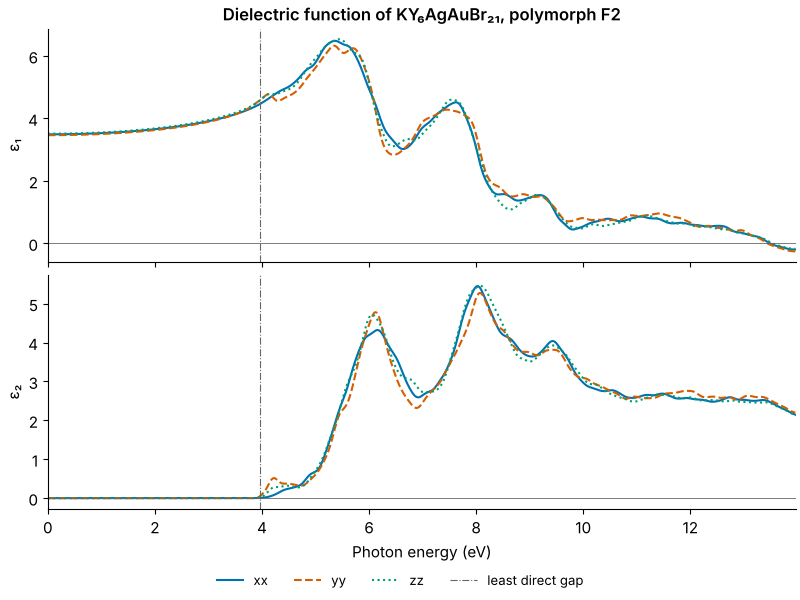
Ordering F2-2 (P1). The real (top) and imaginary (bottom) diagonal parts of the dielectric tensor from independent transitions in r²SCAN+rVV10, moved up by 0.76 eV to HSE06's gap, smoothed by 0.05 eV.

The table gives the tensor that results, in the axes above, each value as a mean over 0.02 eV. The complex index is n + ik = √ε, the absorption coefficient is α = 4πk/λ, and the reflectance face on is |(√ε − 1)/(√ε + 1)|². In the table n, k and α are those of the mean of the tensor's diagonal, and R is the mean over its three principal polarisations.

| Energy (eV) | ε₁ xx | ε₁ yy | ε₁ zz | ε₁ xy | ε₁ xz | ε₁ yz | ε₂ xx | ε₂ yy | ε₂ zz | ε₂ xy | ε₂ xz | ε₂ yz | n | k | α (1/µm) | R (%) |
| --- | --- | --- | --- | --- | --- | --- | --- | --- | --- | --- | --- | --- | --- | --- | --- | --- |
| 0.0 | 3.49 | 3.46 | 3.51 | 0.03 | -0.01 | 0.01 | 0.00 | 0.00 | 0.00 | 0.00 | 0.00 | 0.00 | 1.868 | 0.000 | 0.00 | 9.2 |
| 0.5 | 3.50 | 3.47 | 3.52 | 0.03 | -0.01 | 0.01 | 0.00 | 0.00 | 0.00 | 0.00 | 0.00 | 0.00 | 1.870 | 0.000 | 0.00 | 9.2 |
| 1.0 | 3.53 | 3.50 | 3.55 | 0.03 | -0.01 | 0.01 | 0.00 | 0.00 | 0.00 | 0.00 | 0.00 | 0.00 | 1.878 | 0.000 | 0.00 | 9.3 |
| 1.5 | 3.58 | 3.55 | 3.60 | 0.03 | -0.01 | 0.01 | 0.00 | 0.00 | 0.00 | 0.00 | 0.00 | 0.00 | 1.891 | 0.000 | 0.00 | 9.5 |
| 2.0 | 3.65 | 3.63 | 3.68 | 0.04 | -0.02 | 0.02 | 0.00 | 0.00 | 0.00 | 0.00 | 0.00 | 0.00 | 1.911 | 0.000 | 0.00 | 9.8 |
| 2.5 | 3.76 | 3.74 | 3.79 | 0.04 | -0.02 | 0.02 | 0.00 | 0.00 | 0.00 | 0.00 | 0.00 | 0.00 | 1.939 | 0.000 | 0.00 | 10.2 |
| 3.0 | 3.91 | 3.89 | 3.95 | 0.05 | -0.02 | 0.03 | 0.00 | 0.00 | 0.00 | 0.00 | 0.00 | 0.00 | 1.979 | 0.000 | 0.00 | 10.8 |
| 3.1 | 3.95 | 3.93 | 3.99 | 0.05 | -0.02 | 0.03 | 0.00 | 0.00 | 0.00 | 0.00 | 0.00 | 0.00 | 1.989 | 0.000 | 0.00 | 10.9 |
| 3.2 | 3.99 | 3.97 | 4.03 | 0.05 | -0.03 | 0.04 | 0.00 | 0.00 | 0.00 | 0.00 | 0.00 | 0.00 | 1.999 | 0.000 | 0.00 | 11.1 |
| 3.3 | 4.03 | 4.02 | 4.07 | 0.05 | -0.03 | 0.04 | 0.00 | 0.00 | 0.00 | 0.00 | 0.00 | 0.00 | 2.011 | 0.000 | 0.00 | 11.3 |
| 3.4 | 4.08 | 4.07 | 4.12 | 0.05 | -0.03 | 0.04 | 0.00 | 0.00 | 0.00 | 0.00 | 0.00 | 0.00 | 2.023 | 0.000 | 0.00 | 11.4 |
| 3.5 | 4.13 | 4.13 | 4.18 | 0.05 | -0.03 | 0.05 | 0.00 | 0.00 | 0.00 | 0.00 | 0.00 | 0.00 | 2.036 | 0.000 | 0.00 | 11.6 |
| 3.6 | 4.19 | 4.20 | 4.24 | 0.05 | -0.04 | 0.06 | 0.00 | 0.00 | 0.00 | 0.00 | 0.00 | 0.00 | 2.051 | 0.000 | 0.00 | 11.9 |
| 3.7 | 4.25 | 4.27 | 4.31 | 0.06 | -0.04 | 0.07 | 0.00 | 0.00 | 0.00 | 0.00 | 0.00 | 0.00 | 2.069 | 0.000 | 0.00 | 12.1 |
| 3.8 | 4.32 | 4.37 | 4.39 | 0.06 | -0.04 | 0.08 | 0.00 | 0.00 | 0.00 | 0.00 | 0.00 | 0.00 | 2.089 | 0.000 | 0.00 | 12.4 |
| 3.9 | 4.40 | 4.51 | 4.49 | 0.06 | -0.05 | 0.11 | 0.00 | 0.00 | 0.00 | 0.00 | 0.00 | 0.00 | 2.114 | 0.000 | 0.00 | 12.8 |
| 4.0 | 4.50 | 4.63 | 4.63 | 0.05 | -0.07 | 0.18 | 0.01 | 0.10 | 0.02 | 0.00 | 0.00 | 0.00 | 2.141 | 0.010 | 0.42 | 13.2 |
| 4.1 | 4.61 | 4.81 | 4.78 | 0.04 | -0.09 | 0.27 | 0.02 | 0.27 | 0.14 | -0.02 | -0.02 | 0.15 | 2.176 | 0.033 | 1.39 | 13.7 |
| 4.2 | 4.73 | 4.69 | 4.78 | 0.09 | -0.08 | 0.11 | 0.06 | 0.57 | 0.29 | -0.06 | -0.07 | 0.33 | 2.177 | 0.070 | 3.00 | 13.8 |
| 4.3 | 4.85 | 4.52 | 4.79 | 0.12 | -0.06 | -0.04 | 0.13 | 0.43 | 0.28 | 0.00 | -0.07 | 0.22 | 2.173 | 0.064 | 2.81 | 13.7 |
| 4.4 | 4.93 | 4.65 | 4.87 | 0.10 | -0.03 | -0.03 | 0.21 | 0.37 | 0.31 | -0.01 | -0.09 | 0.20 | 2.196 | 0.067 | 3.00 | 14.1 |
| 4.5 | 5.01 | 4.72 | 4.92 | 0.12 | 0.01 | -0.09 | 0.24 | 0.37 | 0.32 | 0.00 | -0.07 | 0.19 | 2.211 | 0.071 | 3.23 | 14.3 |
| 4.6 | 5.14 | 4.81 | 5.03 | 0.12 | 0.01 | -0.12 | 0.27 | 0.35 | 0.29 | 0.00 | -0.03 | 0.14 | 2.235 | 0.068 | 3.18 | 14.6 |
| 4.7 | 5.30 | 4.96 | 5.22 | 0.14 | 0.00 | -0.14 | 0.31 | 0.31 | 0.27 | -0.01 | 0.01 | 0.08 | 2.272 | 0.066 | 3.12 | 15.1 |
| 4.8 | 5.53 | 5.20 | 5.48 | 0.18 | -0.08 | -0.10 | 0.45 | 0.34 | 0.33 | -0.01 | 0.04 | 0.02 | 2.326 | 0.080 | 3.89 | 15.9 |
| 4.9 | 5.62 | 5.42 | 5.73 | 0.22 | -0.18 | -0.05 | 0.63 | 0.47 | 0.50 | 0.05 | -0.05 | -0.01 | 2.367 | 0.113 | 5.59 | 16.6 |
| 5.0 | 5.76 | 5.62 | 5.92 | 0.20 | -0.13 | 0.01 | 0.67 | 0.60 | 0.71 | 0.06 | -0.17 | -0.01 | 2.405 | 0.136 | 6.91 | 17.2 |
| 5.1 | 6.10 | 5.87 | 6.15 | 0.26 | -0.05 | 0.06 | 0.83 | 0.79 | 0.92 | 0.07 | -0.20 | 0.05 | 2.463 | 0.172 | 8.88 | 18.0 |
| 5.2 | 6.35 | 6.08 | 6.34 | 0.30 | 0.01 | 0.09 | 1.22 | 1.06 | 1.26 | 0.18 | -0.19 | 0.10 | 2.513 | 0.235 | 12.38 | 18.9 |
| 5.3 | 6.46 | 6.32 | 6.47 | 0.26 | 0.04 | 0.11 | 1.63 | 1.44 | 1.64 | 0.27 | -0.17 | 0.20 | 2.552 | 0.307 | 16.51 | 19.7 |
| 5.4 | 6.49 | 6.32 | 6.52 | 0.21 | 0.10 | 0.04 | 2.10 | 2.03 | 2.03 | 0.39 | -0.16 | 0.30 | 2.570 | 0.400 | 21.87 | 20.4 |
| 5.5 | 6.37 | 6.06 | 6.55 | 0.03 | 0.11 | -0.09 | 2.49 | 2.28 | 2.53 | 0.40 | -0.08 | 0.40 | 2.559 | 0.475 | 26.48 | 20.6 |
| 5.6 | 6.35 | 6.15 | 6.31 | 0.01 | 0.07 | -0.31 | 2.84 | 2.42 | 2.99 | 0.32 | -0.06 | 0.36 | 2.561 | 0.537 | 30.47 | 21.1 |
| 5.7 | 6.16 | 6.28 | 6.13 | 0.00 | 0.08 | -0.38 | 3.37 | 2.90 | 3.24 | 0.35 | -0.09 | 0.17 | 2.564 | 0.619 | 35.74 | 21.7 |
| 5.8 | 5.83 | 6.13 | 6.05 | -0.07 | 0.10 | -0.30 | 3.75 | 3.54 | 3.61 | 0.37 | -0.03 | 0.10 | 2.552 | 0.712 | 41.86 | 22.3 |
| 5.9 | 5.40 | 5.71 | 5.83 | -0.15 | 0.01 | -0.34 | 4.09 | 4.06 | 4.20 | 0.40 | -0.02 | 0.17 | 2.513 | 0.819 | 48.97 | 22.8 |
| 6.0 | 4.92 | 5.23 | 5.13 | -0.31 | 0.02 | -0.54 | 4.19 | 4.46 | 4.72 | 0.36 | -0.11 | 0.11 | 2.435 | 0.915 | 55.62 | 23.0 |
| 6.1 | 4.56 | 4.48 | 4.34 | -0.39 | 0.05 | -0.63 | 4.30 | 4.84 | 4.70 | 0.21 | -0.14 | -0.17 | 2.332 | 0.989 | 61.16 | 22.9 |
| 6.2 | 4.04 | 3.49 | 3.79 | -0.43 | 0.14 | -0.44 | 4.34 | 4.65 | 4.50 | 0.10 | -0.20 | -0.43 | 2.195 | 1.023 | 64.30 | 22.0 |
| 6.3 | 3.60 | 3.00 | 3.33 | -0.41 | 0.25 | -0.23 | 4.09 | 4.04 | 4.19 | -0.11 | -0.14 | -0.45 | 2.072 | 0.991 | 63.28 | 20.5 |
| 6.4 | 3.39 | 2.84 | 3.08 | -0.26 | 0.33 | -0.11 | 3.83 | 3.53 | 3.70 | -0.22 | -0.08 | -0.43 | 1.990 | 0.926 | 60.09 | 18.8 |
| 6.5 | 3.19 | 2.83 | 3.13 | -0.11 | 0.39 | -0.02 | 3.65 | 3.12 | 3.34 | -0.26 | 0.10 | -0.41 | 1.948 | 0.864 | 56.92 | 17.4 |
| 6.6 | 3.00 | 2.94 | 3.24 | 0.02 | 0.31 | 0.09 | 3.32 | 2.78 | 3.13 | -0.20 | 0.28 | -0.38 | 1.924 | 0.800 | 53.49 | 16.2 |
| 6.7 | 3.04 | 3.10 | 3.36 | 0.09 | 0.15 | 0.15 | 2.97 | 2.57 | 3.07 | -0.12 | 0.39 | -0.29 | 1.929 | 0.745 | 50.58 | 15.5 |
| 6.8 | 3.19 | 3.28 | 3.31 | 0.08 | -0.04 | 0.17 | 2.71 | 2.38 | 3.05 | -0.03 | 0.38 | -0.24 | 1.937 | 0.701 | 48.33 | 15.1 |
| 6.9 | 3.47 | 3.61 | 3.30 | 0.04 | -0.18 | 0.20 | 2.56 | 2.29 | 2.84 | -0.02 | 0.29 | -0.18 | 1.971 | 0.650 | 45.48 | 14.9 |
| 7.0 | 3.73 | 3.91 | 3.52 | 0.06 | -0.20 | 0.21 | 2.64 | 2.45 | 2.71 | -0.03 | 0.15 | -0.14 | 2.032 | 0.640 | 45.42 | 15.5 |
| 7.1 | 3.83 | 4.01 | 3.69 | 0.09 | -0.20 | 0.23 | 2.73 | 2.65 | 2.73 | 0.00 | 0.15 | -0.10 | 2.067 | 0.654 | 47.09 | 16.0 |
| 7.2 | 4.01 | 4.07 | 3.86 | 0.09 | -0.30 | 0.26 | 2.78 | 2.79 | 2.74 | 0.03 | 0.06 | -0.04 | 2.101 | 0.659 | 48.08 | 16.4 |
| 7.3 | 4.19 | 4.17 | 4.12 | 0.09 | -0.27 | 0.27 | 2.98 | 2.92 | 2.81 | 0.03 | -0.08 | 0.05 | 2.149 | 0.675 | 49.92 | 17.1 |
| 7.4 | 4.30 | 4.28 | 4.41 | 0.13 | -0.20 | 0.22 | 3.17 | 3.16 | 3.03 | 0.06 | -0.16 | 0.14 | 2.199 | 0.709 | 53.19 | 18.1 |
| 7.5 | 4.44 | 4.28 | 4.62 | 0.15 | -0.12 | 0.13 | 3.46 | 3.44 | 3.48 | 0.12 | -0.21 | 0.20 | 2.245 | 0.771 | 58.60 | 19.2 |
| 7.6 | 4.53 | 4.24 | 4.59 | 0.11 | -0.02 | 0.04 | 3.82 | 3.68 | 3.93 | 0.19 | -0.18 | 0.17 | 2.271 | 0.839 | 64.63 | 20.3 |
| 7.7 | 4.47 | 4.19 | 4.51 | 0.09 | -0.04 | 0.02 | 4.40 | 3.96 | 4.45 | 0.19 | -0.12 | 0.12 | 2.293 | 0.931 | 72.66 | 21.7 |
| 7.8 | 4.09 | 4.09 | 4.16 | 0.10 | -0.05 | 0.09 | 4.87 | 4.25 | 4.99 | 0.26 | -0.22 | 0.07 | 2.276 | 1.034 | 81.71 | 22.8 |
| 7.9 | 3.68 | 3.98 | 3.60 | 0.01 | 0.08 | 0.17 | 5.18 | 4.65 | 5.30 | 0.35 | -0.20 | 0.23 | 2.241 | 1.126 | 90.15 | 23.8 |
| 8.0 | 3.08 | 3.52 | 3.10 | -0.12 | 0.09 | 0.02 | 5.50 | 5.21 | 5.41 | 0.34 | -0.16 | 0.39 | 2.180 | 1.232 | 99.90 | 25.0 |
| 8.1 | 2.33 | 2.71 | 2.56 | -0.18 | 0.14 | -0.21 | 5.37 | 5.31 | 5.49 | 0.29 | -0.13 | 0.39 | 2.060 | 1.308 | 107.38 | 25.6 |
| 8.2 | 1.94 | 2.14 | 2.01 | -0.22 | 0.14 | -0.36 | 5.02 | 4.98 | 5.31 | 0.25 | -0.08 | 0.24 | 1.939 | 1.316 | 109.36 | 25.3 |
| 8.3 | 1.65 | 1.91 | 1.64 | -0.28 | 0.14 | -0.37 | 4.72 | 4.63 | 5.01 | 0.26 | -0.03 | 0.10 | 1.847 | 1.296 | 109.03 | 24.6 |
| 8.4 | 1.55 | 1.84 | 1.40 | -0.39 | 0.08 | -0.39 | 4.36 | 4.40 | 4.74 | 0.12 | -0.02 | 0.01 | 1.785 | 1.261 | 107.34 | 23.8 |
| 8.5 | 1.59 | 1.71 | 1.20 | -0.32 | 0.08 | -0.37 | 4.19 | 4.34 | 4.46 | 0.02 | -0.07 | -0.13 | 1.743 | 1.242 | 106.96 | 23.3 |
| 8.6 | 1.54 | 1.51 | 1.08 | -0.32 | 0.12 | -0.29 | 4.14 | 4.12 | 4.13 | -0.02 | -0.07 | -0.21 | 1.693 | 1.219 | 106.28 | 22.7 |
| 8.7 | 1.40 | 1.49 | 1.09 | -0.24 | 0.15 | -0.22 | 4.02 | 3.90 | 3.81 | -0.10 | -0.04 | -0.26 | 1.652 | 1.184 | 104.36 | 21.8 |
| 8.8 | 1.36 | 1.55 | 1.26 | -0.21 | 0.16 | -0.14 | 3.82 | 3.76 | 3.60 | -0.08 | -0.02 | -0.29 | 1.639 | 1.137 | 101.44 | 20.7 |
| 8.9 | 1.41 | 1.59 | 1.35 | -0.22 | 0.16 | -0.04 | 3.69 | 3.76 | 3.57 | -0.14 | 0.02 | -0.31 | 1.643 | 1.118 | 100.88 | 20.2 |
| 9.0 | 1.46 | 1.51 | 1.44 | -0.10 | 0.15 | 0.08 | 3.64 | 3.75 | 3.49 | -0.21 | 0.04 | -0.25 | 1.641 | 1.105 | 100.83 | 19.9 |
| 9.1 | 1.53 | 1.47 | 1.56 | 0.01 | 0.13 | 0.10 | 3.64 | 3.67 | 3.56 | -0.12 | 0.07 | -0.14 | 1.651 | 1.098 | 101.26 | 19.8 |
| 9.2 | 1.56 | 1.53 | 1.56 | 0.03 | 0.10 | 0.07 | 3.74 | 3.68 | 3.71 | -0.03 | 0.08 | -0.07 | 1.668 | 1.112 | 103.66 | 20.1 |
| 9.3 | 1.49 | 1.43 | 1.45 | -0.02 | 0.07 | 0.02 | 3.89 | 3.81 | 3.84 | 0.07 | 0.03 | -0.06 | 1.669 | 1.153 | 108.67 | 21.0 |
| 9.4 | 1.26 | 1.26 | 1.25 | -0.13 | 0.16 | -0.01 | 4.06 | 3.81 | 3.94 | 0.08 | 0.01 | -0.09 | 1.641 | 1.198 | 114.17 | 22.0 |
| 9.5 | 0.89 | 1.08 | 0.99 | -0.19 | 0.16 | 0.02 | 4.00 | 3.82 | 3.90 | 0.03 | 0.10 | -0.11 | 1.584 | 1.234 | 118.80 | 22.8 |
| 9.6 | 0.69 | 0.81 | 0.80 | -0.22 | 0.16 | 0.02 | 3.78 | 3.70 | 3.79 | -0.05 | 0.12 | -0.07 | 1.518 | 1.238 | 120.44 | 22.9 |
| 9.7 | 0.54 | 0.69 | 0.62 | -0.17 | 0.13 | -0.01 | 3.63 | 3.43 | 3.66 | -0.09 | 0.22 | -0.09 | 1.456 | 1.227 | 120.63 | 22.8 |
| 9.8 | 0.42 | 0.72 | 0.51 | -0.19 | 0.03 | -0.01 | 3.33 | 3.23 | 3.42 | -0.11 | 0.21 | -0.12 | 1.401 | 1.188 | 117.99 | 21.9 |
| 9.9 | 0.49 | 0.78 | 0.49 | -0.14 | -0.02 | 0.04 | 3.11 | 3.11 | 3.27 | -0.22 | 0.19 | -0.14 | 1.378 | 1.147 | 115.09 | 20.9 |
| 10.0 | 0.54 | 0.82 | 0.47 | -0.01 | -0.04 | 0.07 | 2.96 | 3.09 | 3.07 | -0.21 | 0.14 | -0.11 | 1.362 | 1.116 | 113.09 | 20.2 |
| 10.1 | 0.64 | 0.76 | 0.57 | 0.04 | -0.04 | 0.10 | 2.85 | 3.05 | 2.93 | -0.13 | 0.13 | -0.12 | 1.355 | 1.087 | 111.30 | 19.4 |
| 10.2 | 0.68 | 0.75 | 0.63 | 0.02 | -0.05 | 0.15 | 2.83 | 2.94 | 2.93 | -0.04 | 0.10 | -0.07 | 1.354 | 1.070 | 110.64 | 19.0 |
| 10.3 | 0.72 | 0.77 | 0.56 | -0.07 | -0.04 | 0.13 | 2.77 | 2.90 | 2.90 | -0.05 | 0.09 | 0.02 | 1.345 | 1.061 | 110.78 | 18.8 |
| 10.4 | 0.78 | 0.73 | 0.56 | -0.06 | -0.05 | 0.06 | 2.74 | 2.83 | 2.76 | -0.13 | 0.11 | 0.02 | 1.332 | 1.042 | 109.82 | 18.3 |
| 10.5 | 0.79 | 0.74 | 0.60 | 0.01 | -0.10 | 0.05 | 2.78 | 2.76 | 2.68 | -0.13 | 0.11 | -0.01 | 1.331 | 1.029 | 109.54 | 18.0 |
| 10.6 | 0.73 | 0.75 | 0.64 | 0.04 | -0.12 | 0.07 | 2.76 | 2.71 | 2.62 | -0.10 | 0.04 | 0.00 | 1.322 | 1.021 | 109.66 | 17.8 |
| 10.7 | 0.70 | 0.74 | 0.67 | 0.06 | -0.08 | 0.05 | 2.68 | 2.62 | 2.58 | -0.08 | 0.00 | 0.03 | 1.308 | 1.004 | 108.83 | 17.4 |
| 10.8 | 0.74 | 0.85 | 0.69 | 0.07 | -0.06 | 0.02 | 2.59 | 2.54 | 2.54 | -0.02 | -0.02 | 0.03 | 1.309 | 0.977 | 106.92 | 16.7 |
| 10.9 | 0.80 | 0.91 | 0.75 | 0.02 | -0.01 | 0.00 | 2.57 | 2.60 | 2.48 | 0.00 | -0.01 | 0.01 | 1.323 | 0.964 | 106.49 | 16.4 |
| 11.0 | 0.85 | 0.87 | 0.84 | 0.02 | 0.00 | 0.01 | 2.58 | 2.61 | 2.48 | -0.02 | 0.02 | -0.01 | 1.332 | 0.961 | 107.14 | 16.2 |
| 11.1 | 0.86 | 0.88 | 0.88 | 0.02 | -0.02 | 0.03 | 2.64 | 2.57 | 2.54 | 0.00 | 0.05 | 0.02 | 1.341 | 0.962 | 108.22 | 16.3 |
| 11.2 | 0.82 | 0.91 | 0.88 | 0.02 | -0.06 | -0.02 | 2.66 | 2.57 | 2.59 | 0.02 | 0.04 | 0.03 | 1.344 | 0.970 | 110.06 | 16.5 |
| 11.3 | 0.79 | 0.93 | 0.86 | -0.01 | -0.04 | -0.03 | 2.63 | 2.57 | 2.64 | 0.05 | 0.01 | -0.03 | 1.344 | 0.973 | 111.41 | 16.5 |
| 11.4 | 0.80 | 0.97 | 0.78 | -0.07 | -0.03 | 0.00 | 2.67 | 2.61 | 2.67 | 0.03 | 0.02 | -0.03 | 1.348 | 0.983 | 113.58 | 16.8 |
| 11.5 | 0.72 | 0.94 | 0.74 | -0.07 | -0.05 | -0.01 | 2.70 | 2.68 | 2.65 | -0.02 | 0.01 | -0.03 | 1.340 | 0.999 | 116.43 | 17.2 |
| 11.6 | 0.65 | 0.88 | 0.69 | -0.05 | -0.02 | -0.01 | 2.64 | 2.70 | 2.64 | -0.02 | -0.01 | -0.04 | 1.322 | 1.006 | 118.23 | 17.4 |
| 11.7 | 0.64 | 0.85 | 0.65 | -0.06 | -0.02 | 0.00 | 2.57 | 2.70 | 2.62 | -0.02 | 0.00 | -0.05 | 1.311 | 1.003 | 118.97 | 17.4 |
| 11.8 | 0.66 | 0.82 | 0.63 | -0.07 | 0.01 | 0.00 | 2.55 | 2.73 | 2.57 | -0.03 | -0.01 | -0.05 | 1.307 | 1.002 | 119.83 | 17.4 |
| 11.9 | 0.65 | 0.74 | 0.65 | -0.08 | 0.02 | 0.00 | 2.58 | 2.76 | 2.56 | -0.05 | 0.03 | -0.05 | 1.304 | 1.010 | 121.81 | 17.6 |
| 12.0 | 0.60 | 0.67 | 0.60 | -0.07 | 0.00 | 0.01 | 2.57 | 2.76 | 2.60 | -0.08 | 0.06 | -0.08 | 1.292 | 1.023 | 124.38 | 18.0 |
| 12.1 | 0.59 | 0.55 | 0.53 | -0.05 | -0.05 | 0.05 | 2.53 | 2.72 | 2.55 | -0.09 | 0.06 | -0.08 | 1.269 | 1.025 | 125.71 | 18.1 |
| 12.2 | 0.57 | 0.53 | 0.55 | -0.04 | -0.07 | 0.06 | 2.54 | 2.61 | 2.50 | -0.10 | 0.02 | -0.05 | 1.257 | 1.015 | 125.47 | 17.9 |
| 12.3 | 0.53 | 0.57 | 0.54 | -0.02 | -0.04 | 0.05 | 2.50 | 2.59 | 2.52 | -0.10 | 0.00 | -0.04 | 1.254 | 1.012 | 126.12 | 17.8 |
| 12.4 | 0.55 | 0.55 | 0.51 | -0.02 | -0.02 | 0.06 | 2.47 | 2.61 | 2.52 | -0.11 | 0.02 | -0.06 | 1.251 | 1.014 | 127.41 | 17.9 |
| 12.5 | 0.56 | 0.49 | 0.47 | 0.03 | -0.04 | 0.10 | 2.49 | 2.60 | 2.52 | -0.12 | 0.04 | -0.03 | 1.244 | 1.019 | 129.07 | 18.1 |
| 12.6 | 0.56 | 0.50 | 0.44 | 0.04 | -0.07 | 0.05 | 2.53 | 2.57 | 2.48 | -0.09 | 0.03 | 0.01 | 1.240 | 1.019 | 130.08 | 18.1 |
| 12.7 | 0.51 | 0.46 | 0.45 | 0.04 | -0.09 | 0.04 | 2.60 | 2.61 | 2.49 | -0.08 | 0.00 | -0.03 | 1.241 | 1.034 | 133.06 | 18.5 |
| 12.8 | 0.38 | 0.37 | 0.38 | 0.06 | -0.07 | 0.08 | 2.58 | 2.56 | 2.52 | -0.08 | -0.04 | -0.02 | 1.217 | 1.050 | 136.17 | 19.1 |
| 12.9 | 0.36 | 0.42 | 0.33 | 0.07 | -0.05 | 0.06 | 2.52 | 2.51 | 2.48 | -0.06 | -0.04 | 0.01 | 1.205 | 1.039 | 135.86 | 18.9 |
| 13.0 | 0.32 | 0.42 | 0.32 | 0.07 | -0.04 | 0.04 | 2.53 | 2.61 | 2.47 | -0.03 | -0.04 | 0.00 | 1.207 | 1.051 | 138.50 | 19.2 |
| 13.1 | 0.27 | 0.29 | 0.27 | 0.05 | -0.04 | 0.06 | 2.51 | 2.64 | 2.47 | -0.02 | -0.05 | 0.00 | 1.190 | 1.068 | 141.78 | 19.8 |
| 13.2 | 0.24 | 0.21 | 0.24 | 0.05 | 0.00 | 0.06 | 2.50 | 2.59 | 2.45 | -0.03 | -0.05 | 0.01 | 1.174 | 1.071 | 143.33 | 20.1 |
| 13.3 | 0.20 | 0.16 | 0.19 | 0.07 | -0.01 | 0.06 | 2.52 | 2.61 | 2.46 | -0.02 | -0.02 | 0.03 | 1.165 | 1.084 | 146.12 | 20.5 |
| 13.4 | 0.09 | 0.03 | 0.13 | 0.07 | -0.03 | 0.03 | 2.53 | 2.59 | 2.47 | 0.02 | -0.03 | 0.04 | 1.143 | 1.105 | 150.13 | 21.4 |
| 13.5 | -0.01 | -0.05 | 0.02 | 0.03 | -0.02 | 0.02 | 2.46 | 2.51 | 2.45 | 0.04 | -0.06 | 0.01 | 1.109 | 1.115 | 152.62 | 22.1 |
| 13.6 | -0.08 | -0.11 | -0.05 | 0.01 | 0.00 | 0.03 | 2.38 | 2.44 | 2.37 | 0.03 | -0.07 | 0.01 | 1.077 | 1.113 | 153.44 | 22.4 |
| 13.7 | -0.12 | -0.16 | -0.10 | -0.01 | 0.03 | 0.04 | 2.32 | 2.38 | 2.31 | 0.02 | -0.07 | 0.01 | 1.053 | 1.110 | 154.08 | 22.7 |
| 13.8 | -0.17 | -0.22 | -0.15 | 0.00 | 0.04 | 0.04 | 2.26 | 2.31 | 2.25 | 0.00 | -0.05 | 0.02 | 1.025 | 1.108 | 155.03 | 23.1 |
| 13.9 | -0.20 | -0.25 | -0.17 | 0.00 | 0.07 | 0.05 | 2.18 | 2.22 | 2.17 | 0.00 | -0.05 | 0.02 | 0.997 | 1.096 | 154.43 | 23.1 |
| 14.0 | -0.19 | -0.28 | -0.17 | -0.01 | 0.08 | 0.04 | 2.12 | 2.17 | 2.12 | 0.00 | 0.01 | 0.04 | 0.982 | 1.086 | 154.08 | 23.1 |
| 14.5 | -0.30 | -0.33 | -0.32 | -0.01 | 0.02 | 0.00 | 1.88 | 1.79 | 1.81 | -0.02 | 0.03 | 0.01 | 0.876 | 1.042 | 153.20 | 23.9 |
| 15.0 | -0.32 | -0.34 | -0.37 | 0.00 | -0.02 | -0.02 | 1.50 | 1.53 | 1.52 | -0.04 | 0.02 | 0.03 | 0.778 | 0.974 | 148.06 | 24.3 |
| 15.5 | -0.26 | -0.31 | -0.30 | 0.06 | -0.01 | 0.02 | 1.32 | 1.27 | 1.22 | -0.03 | 0.01 | -0.02 | 0.711 | 0.892 | 140.11 | 23.6 |
| 16.0 | -0.16 | -0.14 | -0.13 | 0.03 | 0.00 | 0.01 | 1.12 | 1.07 | 1.06 | 0.01 | 0.01 | 0.00 | 0.689 | 0.785 | 127.36 | 20.6 |
| 16.5 | -0.06 | -0.03 | -0.02 | 0.03 | -0.02 | 0.01 | 0.98 | 0.98 | 0.99 | 0.00 | 0.02 | 0.00 | 0.688 | 0.715 | 119.56 | 18.1 |
| 17.0 | 0.05 | 0.08 | 0.05 | 0.03 | -0.06 | 0.01 | 0.92 | 0.93 | 0.95 | 0.00 | 0.00 | 0.02 | 0.704 | 0.662 | 114.00 | 15.8 |
| 17.5 | 0.14 | 0.08 | 0.12 | 0.01 | -0.02 | 0.00 | 0.87 | 0.89 | 0.86 | 0.02 | -0.03 | -0.01 | 0.705 | 0.621 | 110.07 | 14.4 |
| 18.0 | 0.14 | 0.13 | 0.15 | 0.03 | -0.01 | 0.03 | 0.84 | 0.80 | 0.85 | 0.02 | -0.02 | -0.01 | 0.702 | 0.592 | 108.08 | 13.6 |
| 18.5 | 0.18 | 0.18 | 0.17 | 0.01 | -0.02 | 0.05 | 0.83 | 0.83 | 0.82 | 0.01 | -0.02 | 0.00 | 0.715 | 0.580 | 108.72 | 12.8 |
| 19.0 | 0.10 | 0.16 | 0.16 | 0.01 | 0.00 | 0.04 | 0.82 | 0.79 | 0.79 | 0.05 | -0.02 | 0.03 | 0.689 | 0.580 | 111.62 | 13.6 |
| 19.5 | 0.12 | 0.17 | 0.13 | -0.02 | 0.02 | 0.00 | 0.71 | 0.74 | 0.76 | 0.03 | -0.03 | 0.06 | 0.668 | 0.551 | 108.98 | 13.5 |
| 20.0 | 0.14 | 0.17 | 0.12 | -0.03 | 0.03 | -0.01 | 0.62 | 0.64 | 0.65 | 0.02 | 0.00 | 0.03 | 0.632 | 0.503 | 101.96 | 13.3 |
| 20.5 | 0.16 | 0.19 | 0.14 | -0.05 | 0.02 | -0.03 | 0.54 | 0.58 | 0.56 | 0.00 | 0.00 | 0.02 | 0.611 | 0.459 | 95.39 | 13.0 |
| 21.0 | 0.22 | 0.23 | 0.20 | -0.05 | 0.01 | -0.04 | 0.50 | 0.54 | 0.51 | -0.03 | 0.00 | 0.01 | 0.622 | 0.413 | 87.97 | 11.3 |
| 21.5 | 0.21 | 0.22 | 0.23 | 0.02 | 0.00 | 0.00 | 0.44 | 0.48 | 0.44 | -0.04 | 0.02 | -0.02 | 0.601 | 0.378 | 82.34 | 11.2 |
| 22.0 | 0.29 | 0.28 | 0.31 | 0.01 | -0.01 | 0.00 | 0.38 | 0.41 | 0.39 | 0.00 | 0.00 | 0.00 | 0.627 | 0.313 | 69.85 | 8.6 |
| 22.5 | 0.35 | 0.34 | 0.34 | 0.01 | 0.00 | 0.00 | 0.35 | 0.37 | 0.37 | -0.01 | 0.00 | 0.01 | 0.650 | 0.278 | 63.50 | 7.1 |
| 23.0 | 0.41 | 0.39 | 0.39 | 0.00 | 0.00 | 0.00 | 0.34 | 0.36 | 0.35 | 0.00 | -0.01 | 0.01 | 0.678 | 0.257 | 60.00 | 5.9 |
| 23.5 | 0.41 | 0.40 | 0.40 | 0.00 | 0.01 | 0.00 | 0.33 | 0.32 | 0.32 | 0.00 | 0.00 | 0.00 | 0.680 | 0.239 | 56.85 | 5.5 |
| 24.0 | 0.45 | 0.44 | 0.44 | 0.00 | 0.00 | 0.00 | 0.29 | 0.30 | 0.29 | 0.00 | 0.00 | 0.01 | 0.697 | 0.210 | 51.06 | 4.7 |
| 24.5 | 0.48 | 0.49 | 0.48 | 0.00 | 0.01 | 0.00 | 0.27 | 0.26 | 0.27 | 0.01 | 0.00 | 0.00 | 0.722 | 0.186 | 46.24 | 3.7 |

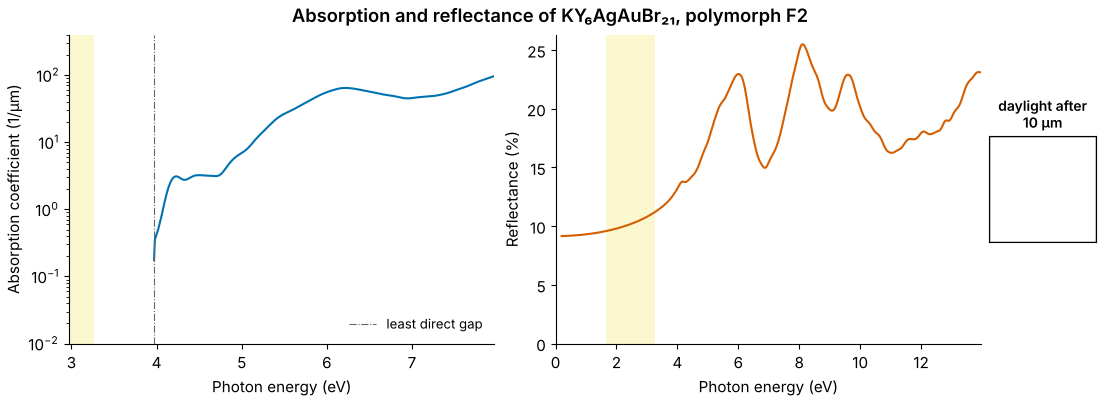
Ordering F2-2 (P1). The absorption coefficient of the mean permittivity (left), and the reflectance face on as a mean over polarisations, smoothed by 0.05 eV (middle), moved up by 0.76 eV to HSE06's gap. Yellow marks the visible range. The square is the colour of daylight after 10 µm of the crystal, with no loss to reflection.

Daylight that has passed 10 µm of the crystal has the CIELAB coordinates L* 100, a* 0, b* 0, which is colourless. With no shift it has L* 100, a* 0, b* 0, which is colourless. Daylight and the eye are the CIE's standards, D65 and the observer of 1931. Excitons, which are left out, absorb below the gap, and so could colour it.

These are the most prominent peaks of the mean ε₂ between bands below 14 eV, after smoothing by 0.1 eV. The shares are those of the transitions within 0.25 eV of each, by the shells on which they start and end.

| Energy (eV) | ε₂ | Largest shares |
| --- | --- | --- |
| 6.10 | 4.48 | Br p → Y d 61% and Br p → Br p 8% |
| 8.06 | 5.28 | Br p → Y d 53% and Br p → Br p 9% |

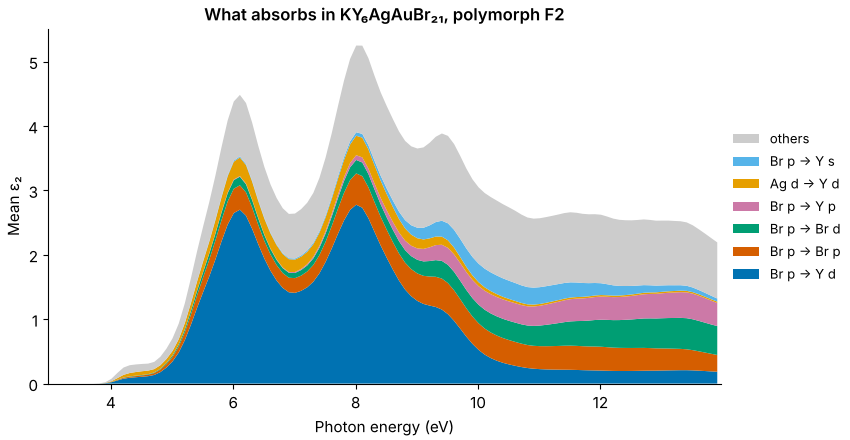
Ordering F2-2 (P1). The mean ε₂, moved up by 0.76 eV to HSE06's gap, smoothed by 0.1 eV and split by the shells on which its transitions start and end. The shares are those at the coarser mesh's points, by the states' weights in the atoms' spheres.

#### Energy loss and films

A fast electron loses energy in proportion to −Im(1/ε), which peaks at a plasmon, where ε₁ passes through zero. A peak at which ε₁ stays far from zero comes from transitions between bands, and the main plasmon can lie above the range shown. Local fields, which are left out, move such peaks, and transitions above 30 eV count here only by their static part.

A free-standing film of thickness d passes the share |(1 − r²) e^(iδ) / (1 − r² e^(2iδ))|² of the light, with r = (√ε − 1)/(√ε + 1) and δ = 2π √ε d/λ. The table gives it in %, for the mean permittivity.

| Wavelength (nm) | 50 nm | 200 nm | 1000 nm |
| --- | --- | --- | --- |
| 193 | 4.2 | 0.0 | 0.0 |
| 248 | 63.1 | 18.5 | 0.1 |
| 355 | 63.9 | 72.6 | 62.9 |
| 405 | 64.6 | 99.2 | 84.3 |
| 486 | 68.4 | 68.4 | 100.0 |
| 589 | 73.9 | 75.7 | 67.3 |
| 656 | 77.0 | 89.8 | 87.1 |
| 1064 | 88.7 | 77.6 | 69.0 |
| 1550 | 94.2 | 69.1 | 70.4 |
| 2500 | 97.6 | 77.5 | 69.2 |

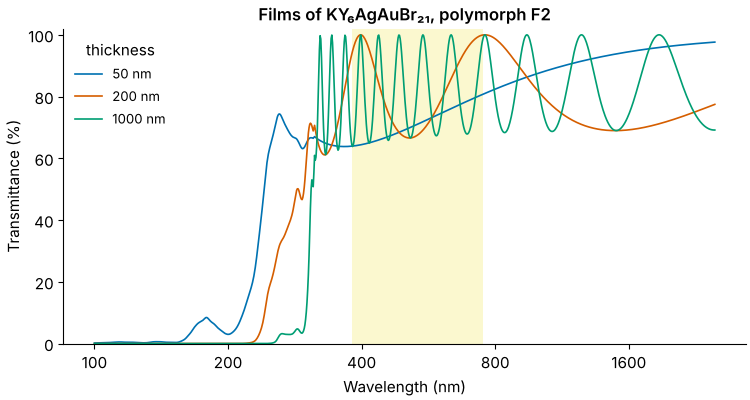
Ordering F2-2 (P1). The transmittance of free-standing films of fine grains, with their interference fringes, moved up by 0.76 eV to HSE06's gap. Yellow marks the visible range.

#### Refractive index

Under the gap the principal indices are the roots of the tensor's eigenvalues, and the birefringence is the greatest less the least. The lattice's part, which lowers the index in the infrared, is left out.

| Wavelength (nm) | Least | Middle | Greatest | Mean | Birefringence |
| --- | --- | --- | --- | --- | --- |
| 355 | 2.012 | 2.043 | 2.051 | 2.035 | 0.039 |
| 405 | 1.965 | 1.993 | 1.996 | 1.985 | 0.031 |
| 486 | 1.926 | 1.950 | 1.953 | 1.943 | 0.026 |
| 589 | 1.901 | 1.923 | 1.925 | 1.916 | 0.024 |
| 656 | 1.891 | 1.912 | 1.915 | 1.906 | 0.024 |
| 1064 | 1.868 | 1.887 | 1.890 | 1.882 | 0.022 |
| 1550 | 1.861 | 1.880 | 1.882 | 1.874 | 0.022 |
| 2500 | 1.857 | 1.875 | 1.878 | 1.870 | 0.021 |
| 5000 | 1.855 | 1.874 | 1.876 | 1.868 | 0.021 |

The Abbe number is (n₅₈₉ − 1)/(n₄₈₆ − n₆₅₆) = 0.9164/0.03669 = 25. Infrared phonons and excitons, which are missing, would both lower it.

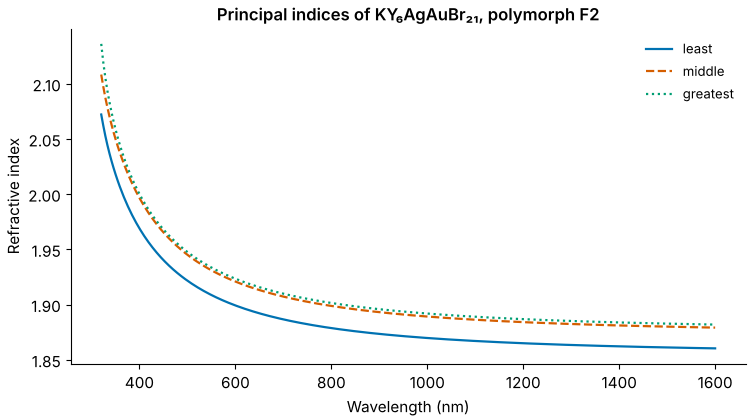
Ordering F2-2 (P1). The three principal refractive indices where the crystal doesn't absorb by direct transitions, moved up by 0.76 eV to HSE06's gap. The lattice's part is left out.

Up to 2.98 eV the mean permittivity fits Sellmeier's form n² = 1.9519 + 1.5365 λ²/(λ² − 0.03716), with λ in µm, and misses by 1.7e-04 as a root mean square. From it come the group index, n − λ dn/dλ, and the dispersion of the group velocity, λ³/(2πc²) d²n/dλ². The lattice's part, which turns the dispersion negative in the infrared, is left out.

| Wavelength (nm) | Index | Group index | Dispersion (fs²/mm) |
| --- | --- | --- | --- |
| 486 | 1.943 | 2.118 | 551 |
| 589 | 1.916 | 2.024 | 385 |
| 656 | 1.906 | 1.990 | 323 |
| 1064 | 1.882 | 1.910 | 168 |
| 1550 | 1.874 | 1.887 | 110 |
| 2500 | 1.870 | 1.875 | 66 |

#### Excitons

The gap is indirect, so this is the exciton between the two band edges, and not the one that light makes directly. The band structure's run gave the edges' curvatures along x, y and z, as inverse masses in units of the free electron's: 0.052, 0.000, 0.010 for holes and 0.283, 0.546, 0.283 for electrons. Their means are 0.021 and 0.371, so the reduced mass is μ = 1/(0.021 + 0.371) = 2.555. With the electronic permittivity ε = 3.49, the hydrogen model binds an exciton by 13.606 eV × μ/ε² = 2857 meV, at a radius of 0.529 Å × ε/μ = 0.7 Å. That radius is under 8 Å, the least at which the model is trusted here, so the number only says that the exciton is tightly bound.

#### As a solar absorber

A film of thickness d with a mirror behind it absorbs the share 1 − exp(−2αd) of each energy in the standard spectrum AM1.5G (ASTM G173, 1000 W/m²), which gives its short-circuit current J. Its dark current is taken as the emission of a perfect absorber with its gap of 3.9651 eV, without spin–orbit coupling, at 300 K: J₀ = 2πq (kT)³ (x² + 2x + 2) exp(−x)/(h³c²) = 1.60e-60 mA/cm², with q the electron's charge and x the gap over kT. So a weak edge lowers the current, and isn't allowed to raise the open-circuit voltage, V = kT ln(J/J₀ + 1)/q. The efficiency is the greatest power on the diode's curve, J × V × the fill factor, over the sunlight's. All the sunlight above the gap would give 0.0 mA/cm² and 0.0%, which is Shockley and Queisser's limit. Defects, reflection and transport are left out.

| Thickness (nm) | J (mA/cm²) | Share of the light above the gap (%) | V (V) | Fill factor | Efficiency (%) |
| --- | --- | --- | --- | --- | --- |
| 50 | 0.00 | 4 | 3.361 | 0.955 | 0.0 |
| 100 | 0.00 | 9 | 3.378 | 0.955 | 0.0 |
| 200 | 0.00 | 16 | 3.394 | 0.956 | 0.0 |
| 500 | 0.00 | 35 | 3.414 | 0.956 | 0.0 |
| 1000 | 0.01 | 54 | 3.425 | 0.956 | 0.0 |
| 2000 | 0.01 | 74 | 3.434 | 0.956 | 0.0 |
| 5000 | 0.01 | 89 | 3.438 | 0.956 | 0.0 |

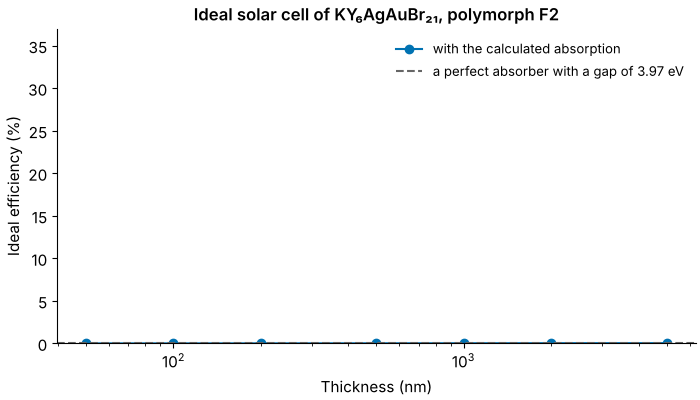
Ordering F2-2 (P1). An ideal solar cell's efficiency against the film's thickness, with two passes of the light and a perfect absorber's dark current.

#### Error bars

Each value was found again from the coarser mesh's spectrum, and with the gap raised by its own error bar. Its error bar is the root of the sum of the two changes' squares. That covers the sampling of the Brillouin zone alone. The last column has each value with r²SCAN+rVV10's own gap, and so shows how much it hangs on the functional. Neither covers excitons, local fields or the lattice's motion.

|  | Finer mesh | Coarser mesh | Gap raised by its error bar | ± | With no shift |
| --- | --- | --- | --- | --- | --- |
| Mean electronic permittivity after the shift | 3.488 | 3.495 | 3.488 | 0.007 | 3.730 |
| Least principal permittivity | 3.439 | 3.445 | 3.439 | 0.006 | 3.672 |
| Greatest principal permittivity | 3.518 | 3.524 | 3.518 | 0.006 | 3.764 |
| Mean index at 589 nm | 1.9164 | 1.9185 | 1.9164 | 0.0021 | 2.0012 |
| Birefringence at 589 nm without local fields | 0.0243 | 0.0243 | 0.0243 | 0.0000 | 0.0296 |
| Abbe number | 25.0 | 25.0 | 25.0 | 0.0 | 17.7 |
| Energy at which absorption first reaches 1 per µm (eV) | 4.074 | 4.085 | 4.075 | 0.011 | 3.332 |
| Absorption 0.5 eV above the least direct gap (1/µm) | 3.22 | 3.34 | 3.22 | 0.12 | 2.64 |
| Absorption 1 eV above the least direct gap (1/µm) | 6.54 | 6.84 | 6.54 | 0.30 | 5.50 |
| Ideal solar efficiency of a 500 nm film (%) | 0.01 | 0.01 | 0.01 | 0.00 | 2.05 |
| Ideal solar efficiency of a 2 µm film (%) | 0.03 | 0.02 | 0.03 | 0.00 | 2.62 |
| Solar limit of a perfect absorber with the same gap (%) | 0.03 | 0.03 | 0.03 | 0.00 | 2.78 |
| Reflectance at 589 nm (%) | 9.87 | 9.90 | 9.87 | 0.03 | 11.13 |

The error bar of HSE06's gaps is the 0.0004 eV between its two meshes, and covers the mesh alone.

### Means over the orderings

The weights are scaled to add to one: 0.684 and 0.316. The spread is the weighted standard deviation, and the error bar is the weighted mean of the orderings' own.

|  | F2-1 (P1) | F2-2 (P1) | Weighted mean | Spread |
| --- | --- | --- | --- | --- |
| Gap in r²SCAN+rVV10 (eV) | 3.12 | 3.21 | 3.15 | 0.04 |
| Least direct gap in r²SCAN+rVV10 (eV) | 3.12 | 3.21 | 3.15 | 0.04 |
| Gap in HSE06 (eV) | 4.00 | 3.97 | 3.99 ± 0.01 | 0.02 |
| Least direct gap after the shift (eV) | 4.01 | 3.97 | 3.99 ± 0.01 | 0.02 |
| Change of the gap by spin–orbit coupling (eV) | -0.03 | -0.07 | -0.04 | 0.02 |
| Gap in HSE06 with r²SCAN's spin–orbit change (eV) | 3.98 | 3.89 | 3.95 ± 0.01 | 0.04 |
| Mean electronic permittivity after the shift | 3.46 | 3.49 | 3.47 ± 0.01 | 0.01 |
| Most that the missing bands could add to it, by the sum rule | 0.09 | 0.09 | 0.09 | 0.00 |
| Least principal permittivity | 3.41 | 3.44 | 3.42 ± 0.01 | 0.02 |
| Greatest principal permittivity | 3.50 | 3.52 | 3.50 ± 0.01 | 0.01 |
| Mean permittivity with no shift | 3.74 | 3.73 | 3.74 | 0.00 |
| Mean index at 589 nm | 1.907 | 1.916 | 1.910 ± 0.002 | 0.004 |
| Birefringence at 589 nm without local fields | 0.028 | 0.024 | 0.027 ± 0.001 | 0.002 |
| Abbe number | 26 | 25 | 26 ± 1 | 1 |
| Energy at which absorption first reaches 1 per µm (eV) | 4.30 | 4.07 | 4.23 ± 0.01 | 0.11 |
| Absorption 0.5 eV above the least direct gap (1/µm) | 3.7 | 3.2 | 3.6 ± 0.1 | 0.2 |
| Absorption 1 eV above the least direct gap (1/µm) | 5.7 | 6.5 | 6.0 ± 0.2 | 0.4 |
| Exciton's radius in the hydrogen model (Å) | 0.9 | 0.7 | 0.8 | 0.1 |
| Reflectance at 589 nm (%) | 9.7 | 9.9 | 9.8 ± 0.1 | 0.1 |

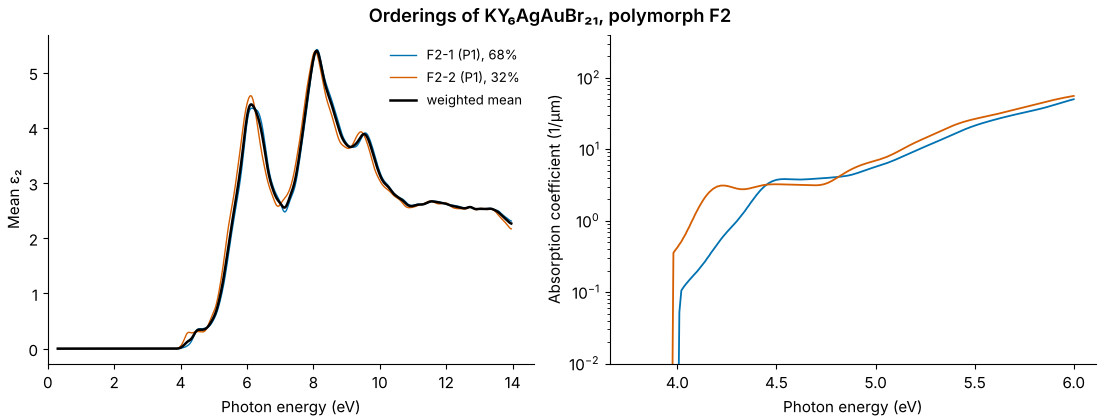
The mean ε₂ of each ordering, with the weight that it stands for at 300 K, and their weighted mean, smoothed by 0.05 eV (left), and each one's absorption near its edge (right). Any shift is each ordering's own.

### Limits

The shift rests on HSE06. Another hybrid can give another gap, which the error bars don't cover.

The exciton's radius is too small for the hydrogen model, so its binding is only a rough size.

Local fields differ between the axes, so they can change the birefringence by far more than its error bar here. A self-consistent response to a field includes them, and this spectrum doesn't.

Gaussians at a few k-points give the absorption just above the edge as separate bumps, and what they spill under the least direct gap is cut from ε₂ but kept in ε₁. So the onset and any thin film's efficiency are rough.

Further known sources of error: the limited number of empty bands.

## The gap against temperature of KY6AgAuBr21 in polymorph F2

Structure: F2-1 (P1), 60 atoms, which stands for 68% of the polymorph's weight at 300 K; these results are for that ordering alone

Atoms move even at 0 K, and that moves the band edges. The shift is found here by freezing the motion. In a supercell every phonon is given its root mean square amplitude at a temperature, with a random sign, and DFT gives the levels of that one arrangement. Each pattern of signs is calculated forward and reversed, which cancels every term that is odd in the displacements, and several patterns show how much is left of the cross terms between modes. The same signs serve at every temperature. Freezing the atoms is sound between levels that lie far more than a phonon's energy apart, and is rough for closer ones.

The levels are from VASP with r²SCAN+rVV10 at a cutoff of 500 eV. The density is summed at the one wave vector (¼, ¼, ¼) of the supercell, which can split degenerate levels a little, and the wave vectors of the band edges are added with no weight. The weighted point alone sets the Fermi level, so the occupations that VASP prints at the others mean nothing, and the edges are found by counting bands. Only differences from the same supercell at rest are used. A single edge's shift is measured from the cell's mean electrostatic potential, and only the gap's is free of that reference.

### The supercells and their phonons

A displaced supercell samples only the phonons whose waves fit it, so it should be wide in every direction. Among the multiples of the cell of its size, the roundest was taken. There is no smaller one to check it against.

| Supercell | Atoms | Rows, in the cell's vectors | Lengths (Å) | Volume (Å³) |
| --- | --- | --- | --- | --- |
| Main | 60 | 1 0 0; 0 1 0; 0 0 1 | 10.93, 12.22, 15.74 | 2011 |

The phonons come from PET-MAD, a potential learned from r²SCAN, which is the one meant here unless another is named, by displacements of 0.02 Å at DFT's lattice. Its atoms were first relaxed, and moved by at most 0.088 Å. The modes are then laid on DFT's own positions. All of that took 90 s of wall time on 16 virtual x86-64 CPUs (Intel(R) Xeon(R) Processor @ 2.80GHz), loading included. The main supercell has 177 modes besides the translations, all real. Their frequencies in THz are:

```
0.34 0.53 0.58 0.61 0.67 0.72 0.72 0.74 0.78 0.83 0.84 0.86 0.89 0.92 0.94 1.02
1.05 1.07 1.09 1.13 1.13 1.17 1.21 1.22 1.25 1.26 1.28 1.31 1.34 1.36 1.40 1.41
1.42 1.43 1.44 1.45 1.48 1.49 1.52 1.53 1.54 1.56 1.59 1.61 1.63 1.63 1.65 1.66
1.68 1.71 1.73 1.75 1.75 1.77 1.79 1.82 1.85 1.90 1.96 2.01 2.03 2.04 2.10 2.13
2.15 2.17 2.19 2.22 2.23 2.31 2.32 2.36 2.43 2.45 2.52 2.56 2.58 2.62 2.68 2.71
2.77 2.79 2.86 2.88 2.91 2.93 2.94 2.99 3.02 3.05 3.09 3.32 3.48 3.56 3.62 3.65
3.67 3.69 3.71 3.72 3.74 3.75 3.77 3.79 3.82 3.84 3.86 3.88 3.90 3.92 3.95 3.96
4.00 4.03 4.04 4.07 4.08 4.13 4.16 4.20 4.27 4.51 4.62 4.63 4.65 4.67 4.69 4.71
4.72 4.76 4.76 4.78 4.83 4.83 4.86 4.88 4.89 4.92 4.99 5.01 5.10 5.15 5.22 5.26
5.30 5.41 5.46 5.46 5.52 5.62 5.67 5.69 5.75 5.87 5.96 6.03 6.13 6.18 6.22 6.29
6.37 6.40 6.42 6.48 6.50 6.53 6.55 6.59 6.72 6.81 6.81 6.86 6.93 6.97 7.10 7.15
7.38
```

A mode of angular frequency ω has the mean square amplitude σ² = (ħ/2ω) coth(ħω/2kT), in coordinates weighted by the square root of the mass. Summed over the modes, that gives each element's root mean square displacement along one axis, in pm:

| T (K) | K | Br | Y | Ag | Au |
| --- | --- | --- | --- | --- | --- |
| 0 | 7.8 | 5.4 | 4.5 | 6.2 | 4.4 |
| 75 | 15.5 | 8.7 | 6.8 | 12.3 | 8.1 |
| 150 | 21.4 | 11.9 | 9.1 | 17.2 | 11.3 |
| 300 | 30.2 | 16.7 | 12.8 | 24.3 | 16.0 |
| 600 | 42.6 | 23.6 | 18.0 | 34.3 | 22.6 |

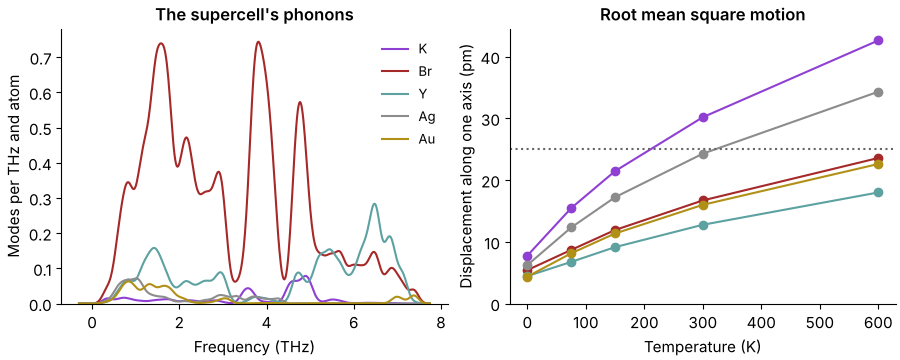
The phonons from which the supercell of 60 atoms is displaced, divided among the elements by their shares of each mode's kinetic energy (left), and each element's harmonic motion (right). Temperatures at which any element passes the dotted line aren't used.

Harmonic motion is taken as a guide only up to 25 pm, and the supercells are displaced as at 0, 75 and 150 K.

### The main supercell, of 60 atoms

At rest its 520 electrons fill 260 bands. VASP's settings, its cycles and its levels round the gap were:

```
ENCUT = 500
EDIFF = 1.8e-05
NBANDS = 314
ISMEAR = 0
SIGMA = 0.02
METAGGA = R2SCAN
LUSE_VDW = True
BPARAM = 11.95
CPARAM = 0.0093
ISYM = -1
```

```
       N       E                     dE             d eps       ncg     rms          rms(c)
DAV:   1    -0.105395062672E+04   -0.10540E+04   -0.11475E+01  2355   0.968E+00    0.540E+00
DAV:   2    -0.105382237559E+04    0.12825E+00   -0.12121E+00  3285   0.406E+00    0.312E+00
DAV:   3    -0.105377693091E+04    0.45445E-01   -0.49688E-01  3195   0.238E+00    0.293E+00
DAV:   4    -0.105377912432E+04   -0.21934E-02   -0.62515E-02  2970   0.628E-01    0.285E+00
DAV:   5    -0.105377863578E+04    0.48855E-03   -0.34948E-02  3060   0.194E+00    0.114E+00
DAV:   6    -0.105378014234E+04   -0.15066E-02   -0.40300E-02  2805   0.455E-01    0.937E-01
DAV:   7    -0.105377479605E+04    0.53463E-02   -0.87560E-03  3285   0.918E-01    0.102E+00
DAV:   8    -0.105377466908E+04    0.12697E-03   -0.11406E-02  3210   0.353E-01    0.437E-01
DAV:   9    -0.105377478080E+04   -0.11172E-03   -0.50087E-04  3285   0.875E-02    0.278E-01
DAV:  10    -0.105377469648E+04    0.84317E-04   -0.76298E-04  3195   0.235E-01    0.407E-02
DAV:  11    -0.105377474077E+04   -0.44283E-04   -0.53269E-04  3255   0.828E-02    0.573E-02
DAV:  12    -0.105377472157E+04    0.19200E-04   -0.19457E-05  1425   0.382E-02    0.211E-02
DAV:  13    -0.105377471873E+04    0.28324E-05   -0.14522E-05  1320   0.252E-02
   1 F= -.10537747E+04 E0= -.10537747E+04  d E =-.329165E-23
```

```
 k-point     2 :       0.0000    0.0000    0.0000
  band No.  band energies     occupation
    255      -0.6289      2.00000
    256      -0.6103      2.00000
    257      -0.4820      2.00000
    258      -0.2273      2.00000
    259      -0.0550      2.00000
    260       0.0214      2.00000
    261       3.1879      0.00000
    262       3.3254      0.00000
    263       3.3789      0.00000
    264       3.4476      0.00000
    265       3.4927      0.00000
    266       3.5375      0.00000
 k-point     3 :       0.0000   -0.5000   -0.5000
  band No.  band energies     occupation
    255      -0.6431      2.00000
    256      -0.5650      2.00000
    257      -0.5291      2.00000
    258      -0.2304      2.00000
    259      -0.0594      2.00000
    260       0.0187      2.00000
    261       3.1431      0.00000
    262       3.3410      0.00000
    263       3.3627      0.00000
    264       3.4403      0.00000
    265       3.4531      0.00000
    266       3.4708      0.00000
```

In the supercell's zone the valence edge lies at Γ, and the conduction edge at (0, −0.5, −0.5). The gap at rest is 3.1431 − 0.0214 = 3.1217 eV, the energy is −1053.7747 eV, and the root mean square force 0.005 eV/Å.

Vibrations mix levels that are closer than a phonon's energy, which here reaches 31 meV. So each edge is followed as the mean of a group of levels, cut off at the widest spacing that starts within 35 meV of the edge and ends beyond 35 meV. That is one level for the valence edge, at 0.0214 eV, and one level for the conduction edge, at 3.1431 eV. Their separation at rest is 3.1217 eV, and its change is taken as the gap's shift.

#### Main supercell at 0 K

Pattern 1, forward: 12 cycles, energy −1053.1622 eV, root mean square force 0.239 eV/Å.

```
 k-point     2 :       0.0000    0.0000    0.0000
  band No.  band energies     occupation
    255      -0.5782      2.00000
    256      -0.5320      2.00000
    257      -0.3967      2.00000
    258      -0.2100      2.00000
    259      -0.0253      2.00000
    260       0.1996      2.00000
    261       3.1483      0.00000
    262       3.3234      0.00000
    263       3.4067      0.00000
    264       3.4652      0.00000
    265       3.4702      0.00000
    266       3.5166      0.00000
 k-point     3 :       0.0000   -0.5000   -0.5000
  band No.  band energies     occupation
    255      -0.5870      2.00000
    256      -0.5176      2.00000
    257      -0.4185      2.00000
    258      -0.2079      2.00000
    259      -0.0372      2.00000
    260       0.1974      2.00000
    261       3.0922      0.00000
    262       3.3204      0.00000
    263       3.3948      0.00000
    264       3.4143      0.00000
    265       3.4640      0.00000
    266       3.5080      0.00000
```

Pattern 1, reversed: 12 cycles, energy −1053.1808 eV, root mean square force 0.230 eV/Å.

```
 k-point     2 :       0.0000    0.0000    0.0000
  band No.  band energies     occupation
    255      -0.7017      2.00000
    256      -0.6615      2.00000
    257      -0.5558      2.00000
    258      -0.2365      2.00000
    259      -0.1524      2.00000
    260      -0.0820      2.00000
    261       3.1521      0.00000
    262       3.2697      0.00000
    263       3.3344      0.00000
    264       3.3967      0.00000
    265       3.4102      0.00000
    266       3.5074      0.00000
 k-point     3 :       0.0000   -0.5000   -0.5000
  band No.  band energies     occupation
    255      -0.6936      2.00000
    256      -0.6477      2.00000
    257      -0.5889      2.00000
    258      -0.2382      2.00000
    259      -0.1641      2.00000
    260      -0.0780      2.00000
    261       3.1396      0.00000
    262       3.2780      0.00000
    263       3.2970      0.00000
    264       3.3771      0.00000
    265       3.4246      0.00000
    266       3.4523      0.00000
```

Pattern 2, forward: 12 cycles, energy −1053.1657 eV, root mean square force 0.224 eV/Å.

```
 k-point     2 :       0.0000    0.0000    0.0000
  band No.  band energies     occupation
    255      -0.6107      2.00000
    256      -0.5383      2.00000
    257      -0.4154      2.00000
    258      -0.2134      2.00000
    259       0.0175      2.00000
    260       0.0622      2.00000
    261       3.1292      0.00000
    262       3.2853      0.00000
    263       3.3258      0.00000
    264       3.3710      0.00000
    265       3.4442      0.00000
    266       3.4637      0.00000
 k-point     3 :       0.0000   -0.5000   -0.5000
  band No.  band energies     occupation
    255      -0.6373      2.00000
    256      -0.4855      2.00000
    257      -0.4660      2.00000
    258      -0.2142      2.00000
    259       0.0124      2.00000
    260       0.0600      2.00000
    261       3.1274      0.00000
    262       3.2332      0.00000
    263       3.3332      0.00000
    264       3.3737      0.00000
    265       3.4034      0.00000
    266       3.4577      0.00000
```

Pattern 2, reversed: 12 cycles, energy −1053.1728 eV, root mean square force 0.224 eV/Å.

```
 k-point     2 :       0.0000    0.0000    0.0000
  band No.  band energies     occupation
    255      -0.6670      2.00000
    256      -0.6197      2.00000
    257      -0.5393      2.00000
    258      -0.2119      2.00000
    259      -0.1377      2.00000
    260      -0.0211      2.00000
    261       3.1937      0.00000
    262       3.3242      0.00000
    263       3.4002      0.00000
    264       3.4642      0.00000
    265       3.4865      0.00000
    266       3.5295      0.00000
 k-point     3 :       0.0000   -0.5000   -0.5000
  band No.  band energies     occupation
    255      -0.6425      2.00000
    256      -0.6309      2.00000
    257      -0.5743      2.00000
    258      -0.2226      2.00000
    259      -0.1389      2.00000
    260      -0.0238      2.00000
    261       3.1424      0.00000
    262       3.3241      0.00000
    263       3.4073      0.00000
    264       3.4338      0.00000
    265       3.4442      0.00000
    266       3.4790      0.00000
```

Pattern 3, forward: 12 cycles, energy −1053.1633 eV, root mean square force 0.244 eV/Å.

```
 k-point     2 :       0.0000    0.0000    0.0000
  band No.  band energies     occupation
    255      -0.6540      2.00000
    256      -0.5902      2.00000
    257      -0.4929      2.00000
    258      -0.2311      2.00000
    259      -0.1368      2.00000
    260      -0.0495      2.00000
    261       3.2080      0.00000
    262       3.3254      0.00000
    263       3.4154      0.00000
    264       3.4612      0.00000
    265       3.5073      0.00000
    266       3.5238      0.00000
 k-point     3 :       0.0000   -0.5000   -0.5000
  band No.  band energies     occupation
    255      -0.6522      2.00000
    256      -0.5538      2.00000
    257      -0.5433      2.00000
    258      -0.2417      2.00000
    259      -0.1405      2.00000
    260      -0.0532      2.00000
    261       3.1493      0.00000
    262       3.3299      0.00000
    263       3.4017      0.00000
    264       3.4439      0.00000
    265       3.4723      0.00000
    266       3.4836      0.00000
```

Pattern 3, reversed: 12 cycles, energy −1053.1651 eV, root mean square force 0.236 eV/Å.

```
 k-point     2 :       0.0000    0.0000    0.0000
  band No.  band energies     occupation
    255      -0.6317      2.00000
    256      -0.5809      2.00000
    257      -0.4480      2.00000
    258      -0.2069      2.00000
    259       0.0332      2.00000
    260       0.1022      2.00000
    261       3.0893      0.00000
    262       3.2577      0.00000
    263       3.3012      0.00000
    264       3.3774      0.00000
    265       3.4368      0.00000
    266       3.4924      0.00000
 k-point     3 :       0.0000   -0.5000   -0.5000
  band No.  band energies     occupation
    255      -0.6431      2.00000
    256      -0.5720      2.00000
    257      -0.4792      2.00000
    258      -0.2068      2.00000
    259       0.0320      2.00000
    260       0.1016      2.00000
    261       3.0986      0.00000
    262       3.1872      0.00000
    263       3.3131      0.00000
    264       3.3578      0.00000
    265       3.4088      0.00000
    266       3.4495      0.00000
```

| Pattern | Separation, forward (eV) | Reversed (eV) | Their mean (eV) | Less that at rest (meV) | Valence edge's shift (meV) | Conduction edge's shift (meV) |
| --- | --- | --- | --- | --- | --- | --- |
| 1 | 2.8926 | 3.2216 | 3.0571 | −64.6 | +37.4 | −27.2 |
| 2 | 3.0652 | 3.1635 | 3.1143 | −7.4 | −0.9 | −8.2 |
| 3 | 3.1988 | 2.9964 | 3.0976 | −24.1 | +4.9 | −19.2 |

The mean shift of the gap is −32.0 meV, with a standard error of 17.0 meV over the 3 patterns.

#### Main supercell at 75 K

Pattern 1, forward: 12 cycles, energy −1052.9625 eV, root mean square force 0.249 eV/Å.

```
 k-point     2 :       0.0000    0.0000    0.0000
  band No.  band energies     occupation
    255      -0.5540      2.00000
    256      -0.5151      2.00000
    257      -0.3911      2.00000
    258      -0.2101      2.00000
    259      -0.0387      2.00000
    260       0.2337      2.00000
    261       3.1432      0.00000
    262       3.3335      0.00000
    263       3.4057      0.00000
    264       3.4643      0.00000
    265       3.4667      0.00000
    266       3.5015      0.00000
 k-point     3 :       0.0000   -0.5000   -0.5000
  band No.  band energies     occupation
    255      -0.5602      2.00000
    256      -0.5131      2.00000
    257      -0.3965      2.00000
    258      -0.2100      2.00000
    259      -0.0553      2.00000
    260       0.2320      2.00000
    261       3.0879      0.00000
    262       3.3203      0.00000
    263       3.3936      0.00000
    264       3.4141      0.00000
    265       3.4643      0.00000
    266       3.4938      0.00000
```

Pattern 1, reversed: 12 cycles, energy −1052.9661 eV, root mean square force 0.242 eV/Å.

```
 k-point     2 :       0.0000    0.0000    0.0000
  band No.  band energies     occupation
    255      -0.7088      2.00000
    256      -0.6634      2.00000
    257      -0.5573      2.00000
    258      -0.2241      2.00000
    259      -0.1573      2.00000
    260      -0.0894      2.00000
    261       3.1428      0.00000
    262       3.2534      0.00000
    263       3.3279      0.00000
    264       3.3768      0.00000
    265       3.4011      0.00000
    266       3.4992      0.00000
 k-point     3 :       0.0000   -0.5000   -0.5000
  band No.  band energies     occupation
    255      -0.7038      2.00000
    256      -0.6627      2.00000
    257      -0.5764      2.00000
    258      -0.2093      2.00000
    259      -0.1879      2.00000
    260      -0.0810      2.00000
    261       3.1320      0.00000
    262       3.2677      0.00000
    263       3.2876      0.00000
    264       3.3507      0.00000
    265       3.4218      0.00000
    266       3.4647      0.00000
```

Pattern 2, forward: 12 cycles, energy −1052.9476 eV, root mean square force 0.236 eV/Å.

```
 k-point     2 :       0.0000    0.0000    0.0000
  band No.  band energies     occupation
    255      -0.6046      2.00000
    256      -0.5221      2.00000
    257      -0.4196      2.00000
    258      -0.2091      2.00000
    259       0.0051      2.00000
    260       0.0530      2.00000
    261       3.1280      0.00000
    262       3.2737      0.00000
    263       3.3296      0.00000
    264       3.3659      0.00000
    265       3.4288      0.00000
    266       3.4516      0.00000
 k-point     3 :       0.0000   -0.5000   -0.5000
  band No.  band energies     occupation
    255      -0.6275      2.00000
    256      -0.4827      2.00000
    257      -0.4556      2.00000
    258      -0.2140      2.00000
    259      -0.0023      2.00000
    260       0.0517      2.00000
    261       3.1381      0.00000
    262       3.2176      0.00000
    263       3.3317      0.00000
    264       3.3607      0.00000
    265       3.4022      0.00000
    266       3.4679      0.00000
```

Pattern 2, reversed: 12 cycles, energy −1052.9610 eV, root mean square force 0.234 eV/Å.

```
 k-point     2 :       0.0000    0.0000    0.0000
  band No.  band energies     occupation
    255      -0.6773      2.00000
    256      -0.6216      2.00000
    257      -0.5389      2.00000
    258      -0.1779      2.00000
    259      -0.1464      2.00000
    260       0.0079      2.00000
    261       3.1679      0.00000
    262       3.3062      0.00000
    263       3.3925      0.00000
    264       3.4590      0.00000
    265       3.4921      0.00000
    266       3.5104      0.00000
 k-point     3 :       0.0000   -0.5000   -0.5000
  band No.  band energies     occupation
    255      -0.6521      2.00000
    256      -0.6359      2.00000
    257      -0.5729      2.00000
    258      -0.2025      2.00000
    259      -0.1341      2.00000
    260       0.0053      2.00000
    261       3.1251      0.00000
    262       3.3020      0.00000
    263       3.3888      0.00000
    264       3.4226      0.00000
    265       3.4348      0.00000
    266       3.4750      0.00000
```

Pattern 3, forward: 12 cycles, energy −1052.9528 eV, root mean square force 0.255 eV/Å.

```
 k-point     2 :       0.0000    0.0000    0.0000
  band No.  band energies     occupation
    255      -0.6584      2.00000
    256      -0.5728      2.00000
    257      -0.4856      2.00000
    258      -0.2040      2.00000
    259      -0.1418      2.00000
    260      -0.0598      2.00000
    261       3.1825      0.00000
    262       3.3330      0.00000
    263       3.4173      0.00000
    264       3.4466      0.00000
    265       3.5011      0.00000
    266       3.5063      0.00000
 k-point     3 :       0.0000   -0.5000   -0.5000
  band No.  band energies     occupation
    255      -0.6390      2.00000
    256      -0.5600      2.00000
    257      -0.5299      2.00000
    258      -0.2157      2.00000
    259      -0.1414      2.00000
    260      -0.0643      2.00000
    261       3.1342      0.00000
    262       3.3215      0.00000
    263       3.3802      0.00000
    264       3.4336      0.00000
    265       3.4713      0.00000
    266       3.4832      0.00000
```

Pattern 3, reversed: 12 cycles, energy −1052.9469 eV, root mean square force 0.248 eV/Å.

```
 k-point     2 :       0.0000    0.0000    0.0000
  band No.  band energies     occupation
    255      -0.6396      2.00000
    256      -0.5727      2.00000
    257      -0.4462      2.00000
    258      -0.2018      2.00000
    259       0.0518      2.00000
    260       0.1102      2.00000
    261       3.0842      0.00000
    262       3.2326      0.00000
    263       3.2941      0.00000
    264       3.3650      0.00000
    265       3.4284      0.00000
    266       3.4771      0.00000
 k-point     3 :       0.0000   -0.5000   -0.5000
  band No.  band energies     occupation
    255      -0.6457      2.00000
    256      -0.5778      2.00000
    257      -0.4707      2.00000
    258      -0.2017      2.00000
    259       0.0501      2.00000
    260       0.1115      2.00000
    261       3.1017      0.00000
    262       3.1600      0.00000
    263       3.3132      0.00000
    264       3.3466      0.00000
    265       3.4036      0.00000
    266       3.4322      0.00000
```

| Pattern | Separation, forward (eV) | Reversed (eV) | Their mean (eV) | Less that at rest (meV) | Valence edge's shift (meV) | Conduction edge's shift (meV) |
| --- | --- | --- | --- | --- | --- | --- |
| 1 | 2.8542 | 3.2214 | 3.0378 | −83.9 | +50.7 | −33.2 |
| 2 | 3.0851 | 3.1172 | 3.1012 | −20.5 | +9.0 | −11.5 |
| 3 | 3.1940 | 2.9915 | 3.0928 | −29.0 | +3.8 | −25.2 |

The mean shift of the gap is −44.5 meV, with a standard error of 19.9 meV over the 3 patterns.

#### Main supercell at 150 K

Pattern 1, forward: 12 cycles, energy −1052.4952 eV, root mean square force 0.292 eV/Å.

```
 k-point     2 :       0.0000    0.0000    0.0000
  band No.  band energies     occupation
    255      -0.5202      2.00000
    256      -0.4963      2.00000
    257      -0.3679      2.00000
    258      -0.1979      2.00000
    259      -0.0516      2.00000
    260       0.2830      2.00000
    261       3.1111      0.00000
    262       3.3389      0.00000
    263       3.4029      0.00000
    264       3.4486      0.00000
    265       3.4561      0.00000
    266       3.4937      0.00000
 k-point     3 :       0.0000   -0.5000   -0.5000
  band No.  band energies     occupation
    255      -0.5257      2.00000
    256      -0.4981      2.00000
    257      -0.3641      2.00000
    258      -0.1977      2.00000
    259      -0.0739      2.00000
    260       0.2817      2.00000
    261       3.0633      0.00000
    262       3.3171      0.00000
    263       3.3737      0.00000
    264       3.4014      0.00000
    265       3.4700      0.00000
    266       3.4887      0.00000
```

Pattern 1, reversed: 14 cycles, energy −1052.4796 eV, root mean square force 0.283 eV/Å.

```
 k-point     2 :       0.0000    0.0000    0.0000
  band No.  band energies     occupation
    255      -0.6784      2.00000
    256      -0.6596      2.00000
    257      -0.5581      2.00000
    258      -0.2517      2.00000
    259      -0.1615      2.00000
    260      -0.0986      2.00000
    261       3.1369      0.00000
    262       3.2269      0.00000
    263       3.3061      0.00000
    264       3.3473      0.00000
    265       3.3872      0.00000
    266       3.4804      0.00000
 k-point     3 :       0.0000   -0.5000   -0.5000
  band No.  band energies     occupation
    255      -0.7030      2.00000
    256      -0.6538      2.00000
    257      -0.5676      2.00000
    258      -0.2380      2.00000
    259      -0.1907      2.00000
    260      -0.0887      2.00000
    261       3.1307      0.00000
    262       3.2388      0.00000
    263       3.2781      0.00000
    264       3.3102      0.00000
    265       3.4094      0.00000
    266       3.4617      0.00000
```

Pattern 2, forward: 12 cycles, energy −1052.4575 eV, root mean square force 0.279 eV/Å.

```
 k-point     2 :       0.0000    0.0000    0.0000
  band No.  band energies     occupation
    255      -0.5905      2.00000
    256      -0.5058      2.00000
    257      -0.4166      2.00000
    258      -0.1816      2.00000
    259      -0.0147      2.00000
    260       0.0564      2.00000
    261       3.0894      0.00000
    262       3.2517      0.00000
    263       3.3255      0.00000
    264       3.3510      0.00000
    265       3.3989      0.00000
    266       3.4199      0.00000
 k-point     3 :       0.0000   -0.5000   -0.5000
  band No.  band energies     occupation
    255      -0.6122      2.00000
    256      -0.4714      2.00000
    257      -0.4450      2.00000
    258      -0.1904      2.00000
    259      -0.0228      2.00000
    260       0.0552      2.00000
    261       3.1295      0.00000
    262       3.1742      0.00000
    263       3.3236      0.00000
    264       3.3294      0.00000
    265       3.3900      0.00000
    266       3.4445      0.00000
```

Pattern 2, reversed: 12 cycles, energy −1052.4724 eV, root mean square force 0.276 eV/Å.

```
 k-point     2 :       0.0000    0.0000    0.0000
  band No.  band energies     occupation
    255      -0.6732      2.00000
    256      -0.6163      2.00000
    257      -0.5356      2.00000
    258      -0.2116      2.00000
    259      -0.0991      2.00000
    260       0.0333      2.00000
    261       3.1424      0.00000
    262       3.2864      0.00000
    263       3.3737      0.00000
    264       3.4475      0.00000
    265       3.4905      0.00000
    266       3.4928      0.00000
 k-point     3 :       0.0000   -0.5000   -0.5000
  band No.  band energies     occupation
    255      -0.6601      2.00000
    256      -0.6257      2.00000
    257      -0.5701      2.00000
    258      -0.2299      2.00000
    259      -0.0943      2.00000
    260       0.0311      2.00000
    261       3.1088      0.00000
    262       3.2745      0.00000
    263       3.3669      0.00000
    264       3.4102      0.00000
    265       3.4178      0.00000
    266       3.4654      0.00000
```

Pattern 3, forward: 12 cycles, energy −1052.4737 eV, root mean square force 0.301 eV/Å.

```
 k-point     2 :       0.0000    0.0000    0.0000
  band No.  band energies     occupation
    255      -0.6562      2.00000
    256      -0.5464      2.00000
    257      -0.4743      2.00000
    258      -0.1849      2.00000
    259      -0.1472      2.00000
    260      -0.0727      2.00000
    261       3.1534      0.00000
    262       3.3281      0.00000
    263       3.4081      0.00000
    264       3.4219      0.00000
    265       3.4753      0.00000
    266       3.4928      0.00000
 k-point     3 :       0.0000   -0.5000   -0.5000
  band No.  band energies     occupation
    255      -0.6255      2.00000
    256      -0.5561      2.00000
    257      -0.5090      2.00000
    258      -0.1984      2.00000
    259      -0.1420      2.00000
    260      -0.0788      2.00000
    261       3.1160      0.00000
    262       3.3018      0.00000
    263       3.3528      0.00000
    264       3.4177      0.00000
    265       3.4632      0.00000
    266       3.4790      0.00000
```

Pattern 3, reversed: 12 cycles, energy −1052.4486 eV, root mean square force 0.293 eV/Å.

```
 k-point     2 :       0.0000    0.0000    0.0000
  band No.  band energies     occupation
    255      -0.6344      2.00000
    256      -0.5654      2.00000
    257      -0.4317      2.00000
    258      -0.1819      2.00000
    259       0.0701      2.00000
    260       0.1292      2.00000
    261       3.0413      0.00000
    262       3.1958      0.00000
    263       3.2749      0.00000
    264       3.3373      0.00000
    265       3.4047      0.00000
    266       3.4505      0.00000
 k-point     3 :       0.0000   -0.5000   -0.5000
  band No.  band energies     occupation
    255      -0.6409      2.00000
    256      -0.5831      2.00000
    257      -0.4528      2.00000
    258      -0.1808      2.00000
    259       0.0673      2.00000
    260       0.1337      2.00000
    261       3.0753      0.00000
    262       3.1119      0.00000
    263       3.2983      0.00000
    264       3.3206      0.00000
    265       3.3801      0.00000
    266       3.4002      0.00000
```

| Pattern | Separation, forward (eV) | Reversed (eV) | Their mean (eV) | Less that at rest (meV) | Valence edge's shift (meV) | Conduction edge's shift (meV) |
| --- | --- | --- | --- | --- | --- | --- |
| 1 | 2.7803 | 3.2293 | 3.0048 | −116.9 | +70.8 | −46.1 |
| 2 | 3.0731 | 3.0755 | 3.0743 | −47.4 | +23.5 | −23.9 |
| 3 | 3.1887 | 2.9461 | 3.0674 | −54.3 | +6.9 | −47.4 |

The mean shift of the gap is −72.9 meV, with a standard error of 22.1 meV over the 3 patterns.

### Wider groups of levels

Displacements also make the edge's levels repel those a little further out. That narrows the gap in the real crystal too, but a supercell holds only a few of those levels, and one that happens to lie close can push far too hard. In a flat band the outermost level is also just that of the site which the displacements favour most. The mean of a wider group, cut off at the widest spacing between 0.15 and 0.35 eV from the edge, has none of these effects among its own levels, real or not, though it keeps those with deeper ones, and may take in other bands that move differently. Its difference from the edge's own shift is counted as an error. In the main supercell the wide groups have 3 and 1 of the valence and conduction levels, whose means lie 3.2301 eV apart at rest.

| Supercell | T (K) | Pattern | Separation, forward (eV) | Reversed (eV) | Their mean less that at rest (meV) |
| --- | --- | --- | --- | --- | --- |
| Main | 0 | 1 | 3.1041 | 3.2966 | −29.7 |
| Main | 0 | 2 | 3.1720 | 3.2660 | −11.1 |
| Main | 0 | 3 | 3.2884 | 3.1224 | −24.6 |
| Main | 75 | 1 | 3.0929 | 3.2889 | −39.1 |
| Main | 75 | 2 | 3.1884 | 3.2306 | −20.6 |
| Main | 75 | 3 | 3.2694 | 3.1150 | −37.9 |
| Main | 150 | 1 | 3.0521 | 3.3013 | −53.4 |
| Main | 150 | 2 | 3.1761 | 3.2013 | −41.4 |
| Main | 150 | 3 | 3.2509 | 3.0695 | −69.8 |

### The amplitudes against DFT's forces

The displaced supercells also test the amplitudes. DFT's forces F do the work W = −F·u against the displacements u, which for harmonic motion is twice the energy E above rest. So 2E − W/2 is the quadratic part of DFT's energy, which should equal the potential's harmonic energy, and W/2 − E is the quartic part.

| T (K) | Pattern | Potential's harmonic energy (eV) | E, mean of the pair (eV) | W, mean of the pair (eV) | Quadratic part (eV) | Quartic part (eV) |
| --- | --- | --- | --- | --- | --- | --- |
| 0 | 1 | 0.611 | 0.603 | 1.209 | 0.602 | 0.001 |
| 0 | 2 | 0.611 | 0.605 | 1.216 | 0.603 | 0.002 |
| 0 | 3 | 0.611 | 0.611 | 1.226 | 0.608 | 0.002 |
| 75 | 1 | 0.818 | 0.810 | 1.638 | 0.802 | 0.008 |
| 75 | 2 | 0.818 | 0.820 | 1.662 | 0.810 | 0.011 |
| 75 | 3 | 0.818 | 0.825 | 1.670 | 0.815 | 0.010 |
| 150 | 1 | 1.282 | 1.287 | 2.637 | 1.256 | 0.031 |
| 150 | 2 | 1.282 | 1.310 | 2.694 | 1.273 | 0.037 |
| 150 | 3 | 1.282 | 1.314 | 2.703 | 1.276 | 0.038 |

The mean work over twice the potential's mean harmonic energy is r = 0.995 at 0 K, r = 1.013 at 75 K and r = 1.045 at 150 K. A ratio above 1, from either part, means that DFT's own amplitudes would be smaller. Their squares, and with them the shift, go as 1/√r at 0 K and nearer to 1/r when warm.

### Along molecular dynamics at 300 K

Harmonic displacements can strain bonds that real motion would keep, both because they run in straight lines and because the potential's modes are laid on DFT's positions, which aren't quite its own. As a check, the main supercell was also run by classical Langevin dynamics in PET-MAD at the static lattice, in steps of 3 fs. Its 11.4 ps took 596 s of wall time on 16 virtual x86-64 CPUs (AMD EPYC), loading included. Every atom was given a mass of 30 u, which leaves classical averages over positions unchanged. This has the potential's full anharmonicity, and no zero-point motion. The shifts are measured from the potential's own structure at rest, which cancels part of its error in the structure. In DFT that structure lies +0.020 eV from the one used above, with a root mean square force of 0.035 eV/Å, and its levels were:

```
 k-point     2 :       0.0000    0.0000    0.0000
  band No.  band energies     occupation
    255      -0.6769      2.00000
    256      -0.6583      2.00000
    257      -0.5200      2.00000
    258      -0.3023      2.00000
    259      -0.0739      2.00000
    260      -0.0363      2.00000
    261       3.1406      0.00000
    262       3.3110      0.00000
    263       3.3808      0.00000
    264       3.4656      0.00000
    265       3.5085      0.00000
    266       3.5570      0.00000
 k-point     3 :       0.0000   -0.5000   -0.5000
  band No.  band energies     occupation
    255      -0.6900      2.00000
    256      -0.6229      2.00000
    257      -0.5648      2.00000
    258      -0.3033      2.00000
    259      -0.0765      2.00000
    260      -0.0401      2.00000
    261       3.1168      0.00000
    262       3.3266      0.00000
    263       3.3494      0.00000
    264       3.4443      0.00000
    265       3.4663      0.00000
    266       3.4877      0.00000
```

Its gap is 3.1531 eV, +31.4 meV from that of DFT's structure. As above, the valence edge is the mean of 1 and the conduction edge of 1 of its levels, and their separation is 3.1168 − (−0.0363) = 3.1531 eV.

Snapshot 1, at 3 ps:

```
 k-point     2 :       0.0000    0.0000    0.0000
  band No.  band energies     occupation
    255      -0.6908      2.00000
    256      -0.5185      2.00000
    257      -0.3914      2.00000
    258      -0.2826      2.00000
    259      -0.1320      2.00000
    260       0.1192      2.00000
    261       2.7092      0.00000
    262       3.1431      0.00000
    263       3.2910      0.00000
    264       3.3857      0.00000
    265       3.4276      0.00000
    266       3.4900      0.00000
 k-point     3 :       0.0000   -0.5000   -0.5000
  band No.  band energies     occupation
    255      -0.6869      2.00000
    256      -0.5307      2.00000
    257      -0.3922      2.00000
    258      -0.2918      2.00000
    259      -0.1288      2.00000
    260       0.1092      2.00000
    261       2.7196      0.00000
    262       3.1563      0.00000
    263       3.2645      0.00000
    264       3.3511      0.00000
    265       3.4233      0.00000
    266       3.4720      0.00000
```

Snapshot 2, at 4.2 ps:

```
 k-point     2 :       0.0000    0.0000    0.0000
  band No.  band energies     occupation
    255      -0.7373      2.00000
    256      -0.6710      2.00000
    257      -0.5958      2.00000
    258      -0.4698      2.00000
    259      -0.2573      2.00000
    260      -0.0373      2.00000
    261       2.8825      0.00000
    262       3.1422      0.00000
    263       3.3559      0.00000
    264       3.4151      0.00000
    265       3.4633      0.00000
    266       3.5010      0.00000
 k-point     3 :       0.0000   -0.5000   -0.5000
  band No.  band energies     occupation
    255      -0.7398      2.00000
    256      -0.6964      2.00000
    257      -0.5979      2.00000
    258      -0.4701      2.00000
    259      -0.2577      2.00000
    260      -0.0360      2.00000
    261       2.9090      0.00000
    262       3.1286      0.00000
    263       3.2668      0.00000
    264       3.3827      0.00000
    265       3.4377      0.00000
    266       3.4947      0.00000
```

Snapshot 3, at 5.4 ps:

```
 k-point     2 :       0.0000    0.0000    0.0000
  band No.  band energies     occupation
    255      -0.5899      2.00000
    256      -0.5683      2.00000
    257      -0.4629      2.00000
    258      -0.3669      2.00000
    259      -0.1426      2.00000
    260      -0.0450      2.00000
    261       2.8637      0.00000
    262       3.1881      0.00000
    263       3.2737      0.00000
    264       3.4157      0.00000
    265       3.4429      0.00000
    266       3.5415      0.00000
 k-point     3 :       0.0000   -0.5000   -0.5000
  band No.  band energies     occupation
    255      -0.6070      2.00000
    256      -0.5610      2.00000
    257      -0.4917      2.00000
    258      -0.3644      2.00000
    259      -0.1489      2.00000
    260      -0.0400      2.00000
    261       2.8807      0.00000
    262       3.1650      0.00000
    263       3.2743      0.00000
    264       3.3530      0.00000
    265       3.4538      0.00000
    266       3.5070      0.00000
```

Snapshot 4, at 6.6 ps:

```
 k-point     2 :       0.0000    0.0000    0.0000
  band No.  band energies     occupation
    255      -0.5630      2.00000
    256      -0.5003      2.00000
    257      -0.3026      2.00000
    258      -0.1270      2.00000
    259       0.1160      2.00000
    260       0.2290      2.00000
    261       3.2040      0.00000
    262       3.2559      0.00000
    263       3.3350      0.00000
    264       3.3999      0.00000
    265       3.4547      0.00000
    266       3.4931      0.00000
 k-point     3 :       0.0000   -0.5000   -0.5000
  band No.  band energies     occupation
    255      -0.6142      2.00000
    256      -0.4888      2.00000
    257      -0.3180      2.00000
    258      -0.1331      2.00000
    259       0.1205      2.00000
    260       0.2283      2.00000
    261       3.1321      0.00000
    262       3.2834      0.00000
    263       3.3318      0.00000
    264       3.3506      0.00000
    265       3.4298      0.00000
    266       3.5045      0.00000
```

Snapshot 5, at 7.8 ps:

```
 k-point     2 :       0.0000    0.0000    0.0000
  band No.  band energies     occupation
    255      -0.6504      2.00000
    256      -0.5624      2.00000
    257      -0.4002      2.00000
    258      -0.3886      2.00000
    259      -0.2710      2.00000
    260      -0.1903      2.00000
    261       2.9908      0.00000
    262       3.1715      0.00000
    263       3.2574      0.00000
    264       3.3082      0.00000
    265       3.3879      0.00000
    266       3.4900      0.00000
 k-point     3 :       0.0000   -0.5000   -0.5000
  band No.  band energies     occupation
    255      -0.6679      2.00000
    256      -0.5582      2.00000
    257      -0.3989      2.00000
    258      -0.3869      2.00000
    259      -0.2771      2.00000
    260      -0.1965      2.00000
    261       2.9795      0.00000
    262       3.1160      0.00000
    263       3.2285      0.00000
    264       3.3176      0.00000
    265       3.3721      0.00000
    266       3.4553      0.00000
```

Snapshot 6, at 9 ps:

```
 k-point     2 :       0.0000    0.0000    0.0000
  band No.  band energies     occupation
    255      -0.7336      2.00000
    256      -0.6706      2.00000
    257      -0.5993      2.00000
    258      -0.3681      2.00000
    259      -0.2280      2.00000
    260      -0.1396      2.00000
    261       3.0295      0.00000
    262       3.1508      0.00000
    263       3.3766      0.00000
    264       3.4492      0.00000
    265       3.5003      0.00000
    266       3.5133      0.00000
 k-point     3 :       0.0000   -0.5000   -0.5000
  band No.  band energies     occupation
    255      -0.7347      2.00000
    256      -0.6660      2.00000
    257      -0.6415      2.00000
    258      -0.3712      2.00000
    259      -0.2302      2.00000
    260      -0.1366      2.00000
    261       2.9925      0.00000
    262       3.1403      0.00000
    263       3.3395      0.00000
    264       3.4547      0.00000
    265       3.4796      0.00000
    266       3.5338      0.00000
```

Snapshot 7, at 10.2 ps:

```
 k-point     2 :       0.0000    0.0000    0.0000
  band No.  band energies     occupation
    255      -0.6226      2.00000
    256      -0.5070      2.00000
    257      -0.4164      2.00000
    258      -0.2733      2.00000
    259      -0.0964      2.00000
    260       0.0363      2.00000
    261       3.0424      0.00000
    262       3.2617      0.00000
    263       3.4179      0.00000
    264       3.4516      0.00000
    265       3.4787      0.00000
    266       3.4939      0.00000
 k-point     3 :       0.0000   -0.5000   -0.5000
  band No.  band energies     occupation
    255      -0.6360      2.00000
    256      -0.4989      2.00000
    257      -0.4399      2.00000
    258      -0.2754      2.00000
    259      -0.1004      2.00000
    260       0.0314      2.00000
    261       3.0779      0.00000
    262       3.2079      0.00000
    263       3.3920      0.00000
    264       3.4265      0.00000
    265       3.4424      0.00000
    266       3.4877      0.00000
```

Snapshot 8, at 11.4 ps:

```
 k-point     2 :       0.0000    0.0000    0.0000
  band No.  band energies     occupation
    255      -0.5407      2.00000
    256      -0.4165      2.00000
    257      -0.3196      2.00000
    258      -0.3080      2.00000
    259       0.0854      2.00000
    260       0.2035      2.00000
    261       2.3587      0.00000
    262       3.1094      0.00000
    263       3.2749      0.00000
    264       3.3773      0.00000
    265       3.3830      0.00000
    266       3.4143      0.00000
 k-point     3 :       0.0000   -0.5000   -0.5000
  band No.  band energies     occupation
    255      -0.5349      2.00000
    256      -0.4052      2.00000
    257      -0.3382      2.00000
    258      -0.3261      2.00000
    259       0.0774      2.00000
    260       0.2051      2.00000
    261       2.3823      0.00000
    262       3.0679      0.00000
    263       3.2483      0.00000
    264       3.3427      0.00000
    265       3.3814      0.00000
    266       3.4149      0.00000
```

| Snapshot | Potential's energy above rest (eV) | DFT's (eV) | Valence edge (eV) | Conduction edge (eV) | Shift of their separation (meV) | The same by the wide groups (meV) |
| --- | --- | --- | --- | --- | --- | --- |
| 1 | 2.380 | 2.349 | 0.1192 | 2.7196 | −552.7 | −436.2 |
| 2 | 2.348 | 2.343 | −0.0373 | 2.9090 | −206.8 | −90.5 |
| 3 | 2.570 | 2.586 | −0.0450 | 2.8807 | −227.4 | −188.8 |
| 4 | 2.166 | 2.135 | 0.2290 | 3.1321 | −250.0 | −194.9 |
| 5 | 2.688 | 2.641 | −0.1903 | 2.9795 | +16.7 | +8.5 |
| 6 | 2.044 | 2.060 | −0.1396 | 2.9925 | −21.0 | −16.6 |
| 7 | 2.397 | 2.368 | 0.0363 | 3.0779 | −111.5 | −65.3 |
| 8 | 2.189 | 2.159 | 0.2035 | 2.3823 | −974.3 | −865.6 |

The mean shift is −290.9 meV, with a standard error of 115.6 meV over the 8 snapshots. The wide groups, of 3 and 1 levels, give −231.2 meV, and that difference, the standard error and the difference between the two gaps at rest make an error bar of 133.8 meV in quadrature. DFT's mean energy above rest is 0.99 times the potential's. In the snapshots the root mean square displacements along one axis are 21.8 pm for K, 16.5 pm for Br, 13.0 pm for Y, 23.8 pm for Ag and 19.8 pm for Au, and the farthest that any atom lies from its site is 0.74 Å.

### Polar waves longer than the supercell

A periodic supercell holds no wave longer than itself, and so misses the long-range field of those longitudinal optical phonons, which binds a free electron and a free hole. That part is added by Fröhlich's model, to lowest order, over a sphere of wave vectors with the volume of the supercell's zone. Its radius is q = (6π²/2011)^(1/3) = 0.3088 Å⁻¹. A phonon of energy ħω and strength s moves an edge of mass m into the gap by s (e²k/π) [(n + 1) arctan(q/k) + (n/2) ln|(q − k)/(q + k)|], where k = √(2mω/ħ), n is its Bose occupation and e² = 14.400 eV Å. The second term, for absorption, works against the first, so this part need not grow on warming. Its singularity at q = k is rounded off over a tenth of k.

The phonons and strengths are the poles of the inverse of the direction-averaged permittivity, from this structure's Born charges, modes at Γ and electronic permittivity, ε∞ = 3.382. Those three are taken from the calculation of the permittivity and Born charges, by perturbation theory and finite displacements. The strengths add up to 0.1305, which is 1/ε∞ less the inverse of the static permittivity. The bands' curvatures are second differences of VASP's r²SCAN levels in the relaxed structure, at each edge and 0.05 Å⁻¹ to either side of it:

| Inverse mass (1/mₑ) | Along x | Along y | Along z |
| --- | --- | --- | --- |
| Holes | 0.094 | 0.010 | 0.052 |
| Electrons | 0.399 | 0.546 | 0.357 |

The masses are the inverses of these, and are capped at 50 electron masses. An inverse mass under 0.1 means that the level moves by under 1 meV over that step, or the wrong way, so it shows little more than that the band is flat there. The formula is averaged over 400 directions d, along each of which the inverse mass is the sum of d²/m over x, y and z.

| Phonon (meV) | Strength s | Hole at 0 K (meV) | Electron at 0 K (meV) | Hole at 75 K (meV) | Electron at 75 K (meV) | Hole at 150 K (meV) | Electron at 150 K (meV) | Hole at 300 K (meV) | Electron at 300 K (meV) |
| --- | --- | --- | --- | --- | --- | --- | --- | --- | --- |
| 1.82 | 0.0004 | 0.2 | 0.1 | 0.7 | 0.3 | 1.2 | 0.6 | 2.2 | 1.1 |
| 2.33 | 0.0001 | 0.1 | 0.0 | 0.2 | 0.1 | 0.4 | 0.2 | 0.7 | 0.3 |
| 2.59 | 0.0004 | 0.2 | 0.1 | 0.5 | 0.3 | 0.9 | 0.5 | 1.6 | 0.9 |
| 2.62 | 0.0001 | 0.1 | 0.0 | 0.2 | 0.1 | 0.4 | 0.2 | 0.7 | 0.4 |
| 2.74 | 0.0003 | 0.2 | 0.1 | 0.4 | 0.2 | 0.7 | 0.4 | 1.2 | 0.7 |
| 3.00 | 0.0004 | 0.3 | 0.1 | 0.5 | 0.3 | 0.8 | 0.5 | 1.5 | 0.9 |
| 3.22 | 0.0002 | 0.2 | 0.1 | 0.3 | 0.2 | 0.5 | 0.3 | 0.9 | 0.5 |
| 3.49 | 0.0004 | 0.3 | 0.1 | 0.4 | 0.2 | 0.7 | 0.4 | 1.2 | 0.8 |
| 3.70 | 0.0003 | 0.2 | 0.1 | 0.4 | 0.2 | 0.6 | 0.4 | 1.1 | 0.7 |
| 3.80 | 0.0003 | 0.2 | 0.1 | 0.3 | 0.2 | 0.5 | 0.3 | 0.8 | 0.5 |
| 3.87 | 0.0004 | 0.3 | 0.1 | 0.5 | 0.2 | 0.7 | 0.4 | 1.2 | 0.8 |
| 4.08 | 0.0008 | 0.6 | 0.3 | 1.0 | 0.5 | 1.5 | 0.9 | 2.5 | 1.7 |
| 4.34 | 0.0003 | 0.2 | 0.1 | 0.4 | 0.2 | 0.5 | 0.3 | 0.9 | 0.6 |
| 4.66 | 0.0001 | 0.1 | 0.0 | 0.1 | 0.1 | 0.2 | 0.1 | 0.3 | 0.2 |
| 4.76 | 0.0002 | 0.2 | 0.1 | 0.3 | 0.1 | 0.4 | 0.2 | 0.6 | 0.4 |
| 5.03 | 0.0003 | 0.3 | 0.1 | 0.4 | 0.2 | 0.5 | 0.3 | 0.8 | 0.6 |
| 5.25 | 0.0002 | 0.1 | 0.1 | 0.2 | 0.1 | 0.2 | 0.2 | 0.3 | 0.3 |
| 5.55 | 0.0001 | 0.1 | 0.0 | 0.1 | 0.1 | 0.1 | 0.1 | 0.2 | 0.2 |
| 5.74 | 0.0003 | 0.3 | 0.1 | 0.3 | 0.2 | 0.4 | 0.3 | 0.6 | 0.5 |
| 5.81 | 0.0003 | 0.3 | 0.1 | 0.3 | 0.2 | 0.4 | 0.3 | 0.6 | 0.5 |
| 5.95 | 0.0004 | 0.3 | 0.1 | 0.4 | 0.2 | 0.5 | 0.3 | 0.7 | 0.6 |
| 5.98 | 0.0002 | 0.1 | 0.1 | 0.2 | 0.1 | 0.2 | 0.1 | 0.3 | 0.2 |
| 6.02 | 0.0004 | 0.3 | 0.1 | 0.4 | 0.2 | 0.5 | 0.4 | 0.7 | 0.6 |
| 6.37 | 0.0002 | 0.1 | 0.1 | 0.2 | 0.1 | 0.2 | 0.2 | 0.3 | 0.3 |
| 6.79 | 0.0002 | 0.2 | 0.1 | 0.2 | 0.1 | 0.2 | 0.2 | 0.3 | 0.3 |
| 6.92 | 0.0004 | 0.3 | 0.2 | 0.4 | 0.2 | 0.5 | 0.3 | 0.6 | 0.6 |
| 7.33 | 0.0002 | 0.2 | 0.1 | 0.2 | 0.1 | 0.3 | 0.2 | 0.3 | 0.3 |
| 7.94 | 0.0002 | 0.2 | 0.1 | 0.2 | 0.1 | 0.2 | 0.1 | 0.2 | 0.3 |
| 8.13 | 0.0005 | 0.5 | 0.2 | 0.5 | 0.3 | 0.6 | 0.5 | 0.6 | 0.8 |
| 8.35 | 0.0002 | 0.2 | 0.1 | 0.2 | 0.1 | 0.2 | 0.2 | 0.2 | 0.3 |
| 8.42 | 0.0001 | 0.1 | 0.1 | 0.1 | 0.1 | 0.1 | 0.1 | 0.1 | 0.2 |
| 8.51 | 0.0003 | 0.3 | 0.1 | 0.3 | 0.2 | 0.3 | 0.3 | 0.3 | 0.4 |
| 8.68 | 0.0004 | 0.4 | 0.2 | 0.4 | 0.2 | 0.4 | 0.3 | 0.4 | 0.6 |
| 8.89 | 0.0008 | 0.7 | 0.3 | 0.7 | 0.4 | 0.7 | 0.6 | 0.8 | 1.0 |
| 8.96 | 0.0003 | 0.2 | 0.1 | 0.2 | 0.2 | 0.2 | 0.2 | 0.3 | 0.4 |
| 9.24 | 0.0014 | 1.3 | 0.6 | 1.3 | 0.8 | 1.3 | 1.1 | 1.3 | 1.8 |
| 9.27 | 0.0021 | 2.0 | 1.0 | 2.0 | 1.2 | 2.0 | 1.7 | 2.0 | 2.8 |
| 9.59 | 0.0004 | 0.4 | 0.2 | 0.4 | 0.2 | 0.4 | 0.3 | 0.3 | 0.5 |
| 9.66 | 0.0009 | 0.8 | 0.4 | 0.8 | 0.5 | 0.8 | 0.7 | 0.7 | 1.1 |
| 9.77 | 0.0007 | 0.7 | 0.3 | 0.7 | 0.4 | 0.7 | 0.6 | 0.6 | 1.0 |
| 10.03 | 0.0003 | 0.3 | 0.1 | 0.3 | 0.2 | 0.2 | 0.2 | 0.2 | 0.3 |
| 10.50 | 0.0008 | 0.7 | 0.4 | 0.7 | 0.4 | 0.7 | 0.6 | 0.6 | 0.9 |
| 10.62 | 0.0005 | 0.5 | 0.3 | 0.5 | 0.3 | 0.5 | 0.4 | 0.4 | 0.7 |
| 10.78 | 0.0002 | 0.2 | 0.1 | 0.2 | 0.1 | 0.2 | 0.2 | 0.1 | 0.2 |
| 10.99 | 0.0001 | 0.1 | 0.1 | 0.1 | 0.1 | 0.1 | 0.1 | 0.1 | 0.1 |
| 11.45 | 0.0002 | 0.2 | 0.1 | 0.2 | 0.1 | 0.2 | 0.2 | 0.1 | 0.3 |
| 11.54 | 0.0007 | 0.7 | 0.4 | 0.7 | 0.4 | 0.6 | 0.6 | 0.5 | 0.9 |
| 12.31 | 0.0001 | 0.1 | 0.1 | 0.1 | 0.1 | 0.1 | 0.1 | 0.1 | 0.2 |
| 12.59 | 0.0002 | 0.2 | 0.1 | 0.2 | 0.1 | 0.2 | 0.1 | 0.1 | 0.2 |
| 14.29 | 0.0008 | 0.8 | 0.4 | 0.8 | 0.5 | 0.6 | 0.6 | 0.4 | 0.8 |
| 14.82 | 0.0001 | 0.1 | 0.1 | 0.1 | 0.1 | 0.1 | 0.1 | 0.1 | 0.1 |
| 14.97 | 0.0002 | 0.3 | 0.1 | 0.3 | 0.2 | 0.2 | 0.2 | 0.1 | 0.3 |
| 15.20 | 0.0003 | 0.3 | 0.2 | 0.3 | 0.2 | 0.3 | 0.2 | 0.1 | 0.3 |
| 15.46 | 0.0005 | 0.5 | 0.3 | 0.5 | 0.3 | 0.4 | 0.3 | 0.2 | 0.5 |
| 15.66 | 0.0005 | 0.6 | 0.3 | 0.5 | 0.3 | 0.5 | 0.4 | 0.3 | 0.6 |
| 15.87 | 0.0004 | 0.4 | 0.2 | 0.4 | 0.2 | 0.3 | 0.3 | 0.2 | 0.4 |
| 15.93 | 0.0002 | 0.2 | 0.1 | 0.2 | 0.1 | 0.2 | 0.2 | 0.1 | 0.2 |
| 16.00 | 0.0003 | 0.3 | 0.1 | 0.3 | 0.2 | 0.2 | 0.2 | 0.1 | 0.3 |
| 16.18 | 0.0005 | 0.5 | 0.3 | 0.5 | 0.3 | 0.4 | 0.4 | 0.2 | 0.5 |
| 16.24 | 0.0005 | 0.5 | 0.3 | 0.5 | 0.3 | 0.4 | 0.3 | 0.2 | 0.5 |
| 16.40 | 0.0001 | 0.2 | 0.1 | 0.1 | 0.1 | 0.1 | 0.1 | 0.1 | 0.1 |
| 16.53 | 0.0006 | 0.6 | 0.3 | 0.6 | 0.3 | 0.5 | 0.4 | 0.3 | 0.6 |
| 16.66 | 0.0003 | 0.3 | 0.2 | 0.3 | 0.2 | 0.3 | 0.2 | 0.1 | 0.3 |
| 16.92 | 0.0007 | 0.8 | 0.4 | 0.7 | 0.4 | 0.6 | 0.5 | 0.3 | 0.7 |
| 17.28 | 0.0005 | 0.5 | 0.3 | 0.5 | 0.3 | 0.4 | 0.3 | 0.2 | 0.5 |
| 17.98 | 0.0004 | 0.4 | 0.2 | 0.4 | 0.2 | 0.3 | 0.3 | 0.2 | 0.4 |
| 18.71 | 0.0006 | 0.6 | 0.3 | 0.6 | 0.4 | 0.5 | 0.4 | 0.3 | 0.6 |
| 19.01 | 0.0001 | 0.1 | 0.1 | 0.1 | 0.1 | 0.1 | 0.1 | 0.1 | 0.1 |
| 19.22 | 0.0002 | 0.2 | 0.1 | 0.2 | 0.1 | 0.2 | 0.1 | 0.1 | 0.2 |
| 19.47 | 0.0001 | 0.2 | 0.1 | 0.2 | 0.1 | 0.1 | 0.1 | 0.1 | 0.1 |
| 19.57 | 0.0002 | 0.2 | 0.1 | 0.2 | 0.1 | 0.2 | 0.1 | 0.1 | 0.2 |
| 19.62 | 0.0001 | 0.1 | 0.1 | 0.1 | 0.1 | 0.1 | 0.1 | 0.1 | 0.1 |
| 20.08 | 0.0002 | 0.2 | 0.1 | 0.2 | 0.1 | 0.2 | 0.1 | 0.1 | 0.2 |
| 20.49 | 0.0003 | 0.3 | 0.2 | 0.3 | 0.2 | 0.3 | 0.2 | 0.2 | 0.3 |
| 21.04 | 0.0002 | 0.3 | 0.1 | 0.3 | 0.1 | 0.2 | 0.2 | 0.1 | 0.2 |
| 21.46 | 0.0004 | 0.5 | 0.3 | 0.5 | 0.3 | 0.4 | 0.3 | 0.3 | 0.4 |
| 21.64 | 0.0011 | 1.3 | 0.7 | 1.2 | 0.7 | 1.1 | 0.8 | 0.7 | 1.1 |
| 22.02 | 0.0014 | 1.6 | 0.9 | 1.6 | 0.9 | 1.4 | 1.0 | 0.9 | 1.3 |
| 22.26 | 0.0002 | 0.3 | 0.2 | 0.3 | 0.2 | 0.2 | 0.2 | 0.1 | 0.2 |
| 22.45 | 0.0002 | 0.2 | 0.1 | 0.2 | 0.1 | 0.2 | 0.1 | 0.1 | 0.2 |
| 22.62 | 0.0001 | 0.2 | 0.1 | 0.2 | 0.1 | 0.1 | 0.1 | 0.1 | 0.1 |
| 23.12 | 0.0005 | 0.6 | 0.3 | 0.6 | 0.3 | 0.5 | 0.4 | 0.3 | 0.5 |
| 23.23 | 0.0002 | 0.3 | 0.1 | 0.2 | 0.1 | 0.2 | 0.2 | 0.1 | 0.2 |
| 23.40 | 0.0006 | 0.7 | 0.4 | 0.7 | 0.4 | 0.6 | 0.4 | 0.4 | 0.6 |
| 23.69 | 0.0031 | 3.6 | 2.1 | 3.5 | 2.1 | 3.2 | 2.3 | 2.1 | 3.0 |
| 23.86 | 0.0027 | 3.1 | 1.8 | 3.1 | 1.8 | 2.8 | 2.0 | 1.9 | 2.6 |
| 24.36 | 0.0067 | 7.7 | 4.4 | 7.6 | 4.5 | 6.8 | 5.0 | 4.7 | 6.3 |
| 24.52 | 0.0001 | 0.2 | 0.1 | 0.2 | 0.1 | 0.1 | 0.1 | 0.1 | 0.1 |
| 24.89 | 0.0060 | 7.0 | 4.1 | 6.9 | 4.1 | 6.3 | 4.5 | 4.3 | 5.7 |
| 25.15 | 0.0005 | 0.5 | 0.3 | 0.5 | 0.3 | 0.5 | 0.3 | 0.3 | 0.4 |
| 25.37 | 0.0020 | 2.4 | 1.4 | 2.3 | 1.4 | 2.1 | 1.5 | 1.5 | 1.9 |
| 25.58 | 0.0029 | 3.4 | 2.0 | 3.4 | 2.0 | 3.1 | 2.2 | 2.2 | 2.8 |
| 25.74 | 0.0010 | 1.2 | 0.7 | 1.2 | 0.7 | 1.1 | 0.8 | 0.8 | 1.0 |
| 26.00 | 0.0003 | 0.3 | 0.2 | 0.3 | 0.2 | 0.3 | 0.2 | 0.2 | 0.3 |
| 26.19 | 0.0012 | 1.4 | 0.8 | 1.4 | 0.8 | 1.3 | 0.9 | 0.9 | 1.1 |
| 26.31 | 0.0003 | 0.4 | 0.2 | 0.4 | 0.2 | 0.3 | 0.2 | 0.2 | 0.3 |
| 26.71 | 0.0004 | 0.4 | 0.3 | 0.4 | 0.3 | 0.4 | 0.3 | 0.3 | 0.3 |
| 27.26 | 0.0011 | 1.3 | 0.7 | 1.2 | 0.7 | 1.1 | 0.8 | 0.9 | 1.0 |
| 27.56 | 0.0023 | 2.7 | 1.6 | 2.6 | 1.6 | 2.5 | 1.7 | 1.8 | 2.1 |
| 27.81 | 0.0002 | 0.3 | 0.2 | 0.3 | 0.2 | 0.3 | 0.2 | 0.2 | 0.2 |
| 28.00 | 0.0010 | 1.2 | 0.7 | 1.2 | 0.7 | 1.1 | 0.8 | 0.8 | 0.9 |
| 28.26 | 0.0073 | 8.6 | 5.1 | 8.5 | 5.1 | 7.9 | 5.5 | 6.0 | 6.7 |
| 28.70 | 0.0130 | 15.3 | 9.2 | 15.2 | 9.2 | 14.3 | 9.8 | 11.0 | 11.9 |
| 29.02 | 0.0206 | 24.4 | 14.6 | 24.2 | 14.7 | 22.7 | 15.6 | 17.6 | 18.8 |
| 29.44 | 0.0202 | 23.9 | 14.4 | 23.8 | 14.5 | 22.4 | 15.4 | 17.5 | 18.4 |
| 30.64 | 0.0049 | 5.8 | 3.5 | 5.8 | 3.5 | 5.5 | 3.7 | 4.4 | 4.4 |
| Sum | 0.1305 | 146.9 | 84.4 | 148.8 | 89.2 | 143.1 | 101.8 | 120.6 | 134.5 |

Both edges move into the gap, so its shift is minus their sum. A band isn't parabolic over the whole sphere, so the sum is repeated with every mass halved and doubled, and the larger change is its error bar.

| T (K) | Shift of the gap (meV) | With the masses halved | Doubled | Error bar |
| --- | --- | --- | --- | --- |
| 0 | −231.3 | −193.3 | −267.2 | 38.0 |
| 75 | −237.9 | −201.5 | −270.7 | 36.4 |
| 150 | −244.8 | −215.7 | −273.8 | 29.2 |
| 300 | −255.0 | −246.0 | −279.0 | 24.0 |

Fröhlich's coupling constant, the sum of s e²k/2ħω averaged over directions, is 15.28 for holes and 5.21 for electrons with these masses. The carriers' calculation uses its own bands' thermally averaged masses and one effective phonon, so its constants differ.

### Thermal expansion

The supercells keep the static lattice. In the calculation of compression and biaxial strain, VASP's relaxations under pressure changed this polymorph's gap by dE/d ln V = 1.78 eV. The calculation of thermal expansion and heat capacity works to first order in the phonons' Grüneisen tensors, in the structure search's learned potential, which isn't PET-MAD. It gave the volume's expansion coefficient, in 10⁻⁶/K, as 75.7 at 100 K, 83.0 at 200 K and 84.7 at 300 K. That is joined by straight lines from zero at 0 K and integrated. This leaves out the expansion by zero-point motion, and takes the cell to swell in the shape in which it shrinks under pressure.

| T (K) | ΔV/V | Shift of the gap (meV) |
| --- | --- | --- |
| 75 | 0.00213 | 1.78 eV × 0.00213 = +3.8 |
| 150 | 0.00766 | 1.78 eV × 0.00766 = +13.6 |
| 300 | 0.02010 | 1.78 eV × 0.02010 = +35.8 |

### Error bars and the sum

The sampling error is the standard error over the patterns. The error from the choice of levels is the difference from the wide groups' mean shifts, of −21.8 meV at 0 K, −32.5 meV at 75 K and −54.9 meV at 150 K. The error from the amplitudes is the shift times |1/√r − 1| at 0 K, and times |1/r − 1| above.

| T (K) | Sampling (meV) | Choice of levels (meV) | Supercell's size, by the wider groups (meV) | Amplitudes (meV) | In quadrature (meV) | DFT's restoring work over the harmonic one |
| --- | --- | --- | --- | --- | --- | --- |
| 0 | 17.0 | 10.2 | not tested | 0.1 | 19.8 | 1.00 |
| 75 | 19.9 | 11.9 | not tested | 0.6 | 23.2 | 1.01 |
| 150 | 22.1 | 18.0 | not tested | 3.1 | 28.7 | 1.04 |

The parts add up as follows, and their bars in quadrature.

| T (K) | In the supercell (meV) | By longer polar waves (meV) | By expansion (meV) | In all (meV) |
| --- | --- | --- | --- | --- |
| 0 | −32 ± 20 | −231 ± 38 | 0 | −263 ± 43 |
| 75 | −44 ± 23 | −238 ± 36 | +4 | −278 ± 43 |
| 150 | −73 ± 29 | −245 ± 29 | +14 | −304 ± 41 |
| 300, by classical dynamics | −291 ± 134 | −255 ± 24 | +36 | −510 ± 136 |

Between 75 and 150 K the slope is (−304 − (−278))/75 = −0.347 meV/K. The patterns' own slopes in the supercell are −0.440, −0.358 and −0.338 meV/K, with a standard error of 0.031. The errors from the levels, the size and the amplitudes change between those temperatures by 0.081, 0.000 and 0.034 meV/K, and all four in quadrature give ±0.093 meV/K.

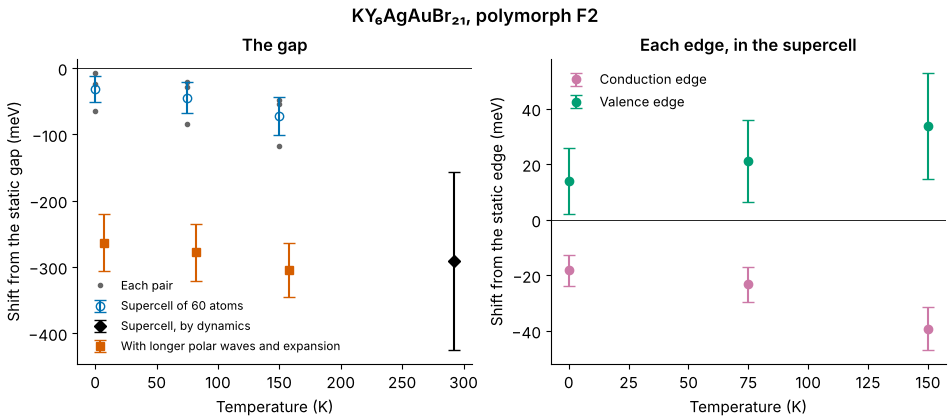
The gap's shift from its value with the atoms at rest, with its error bars (left), and each edge's shift in the main supercell, with its standard error (right). Points of one temperature are set a little apart. The diamond is measured from the potential's own structure at rest.

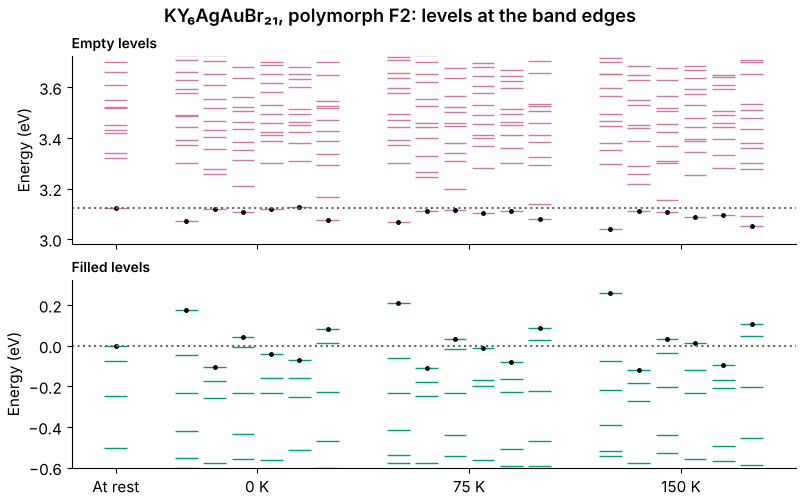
The levels at each band edge's wave vector in the main supercell, at rest and in each displaced arrangement that is used, measured from the highest filled level at rest. Black dots are the means that stand for the edges, and the dotted lines are those at rest.

### Limits

No bar covers the functional's error in the coupling, or the error of the expansion's part. Self-trapping and spin–orbit coupling are left out. Each edge is followed at one wave vector, and another may pass it.

The row by dynamics has 8 snapshots of the potential's anharmonic motion, in which DFT's energy above rest is 0.99 times the potential's and atoms lie up to 0.74 Å from their sites. It is measured from the potential's own structure, whose gap is 3.153 eV and on which DFT's root mean square force is 0.04 eV/Å. Its bar covers that gap's difference from DFT's structure's, sampling and the choice of levels. It lacks the supercell's zero-point motion, so it can't be set against the row at 0 K.

Fröhlich's coupling constant is 15.3 for holes and 5.2 for electrons, from the masses at the very edges and summed over all polar phonons (thermally averaged masses and one effective phonon, as used for mobility, give other values). The longer polar waves are taken only to lowest order, which no bar covers.

The longer polar waves' part is for a free electron and a free hole, and would be smaller for a bound pair. Its bar is from halving and doubling the masses.

The expansion by zero-point motion is left out.

Harmonic motion would pass 25 pm at 300 K, so no harmonic displacements were made above 150 K.

### Wall time and hardware

Phonons by finite displacements in PET-MAD, supercells of 60 atoms: 90 s of wall time on 16 virtual x86-64 CPUs (Intel(R) Xeon(R) Processor @ 2.80GHz), loading included
VASP, r²SCAN+rVV10, self-consistent supercell of 60 atoms: 11 min of wall time in one run, on 60 virtual x86-64 CPUs of shared hosts
VASP, r²SCAN+rVV10, self-consistent supercell of 60 atoms: a median of 21.5 min of wall time each (12 to 25 over 18 runs, to the nearest minute), on 16 virtual x86-64 CPUs of shared hosts
VASP, r²SCAN+rVV10, snapshot of the dynamics in a supercell of 60 atoms: a median of 19 min of wall time each (14 to 33 over 9 runs, to the nearest minute), on 16 virtual x86-64 CPUs of shared hosts
Molecular dynamics in PET-MAD, 60 atoms, 3800 steps: 596 s of wall time on 16 virtual x86-64 CPUs (AMD EPYC), loading included

## NMR shieldings of KY6AgAuBr21, polymorph F2

A magnetic field drives currents in the electrons, whose own field at a nucleus is −σB. The shielding tensor σ has principal values σ₁₁ ≤ σ₂₂ ≤ σ₃₃. Their mean is the isotropic shielding, which places a line under fast spinning. The span σ₃₃ − σ₁₁ and the skew, 3(mean − σ₂₂)/span, give the shape of a powder's line at rest. A spectrum shows shifts and not shieldings, δ = σ(reference) − σ, so each reference here is calculated too.

VASP finds the currents by linear response with gauge-including projectors (GIPAW), at a cutoff of 600 eV and with scalar relativity. It has that response neither for hybrids nor with the kinetic-energy density, so the functional is r²SCAN-L, the form of r²SCAN that takes the density's Laplacian in its place, on the structures as r²SCAN+rVV10 relaxed them. Its gaps are too narrow, which tends to stretch the differences between sites. The k-meshes are moved off Γ, which makes them converge faster, and each crystal is run on two. Their difference is the error bar, which leaves out the functional's error, vibrations and spin–orbit coupling. That last omission matters at and beside Br, Au.

VASP lists each atom's tensor without and with the field of the sample's own magnetisation. The first is used here, and that field is added for a sphere from the valence electrons' susceptibility, since spherical cores add nothing to another nucleus's isotropic shielding. VASP has two approximations to that susceptibility, and this is the one called vGv, whereas its own second column takes pGv. The tensors are then averaged over the crystal's symmetry, of which VASP may use only a part.

Orderings of polymorph F2: F2-1, P1, 60 atoms, standing for orderings with 68% of the polymorph's weight at 300 K; F2-2, P1, 60 atoms, standing for orderings with 32% of the polymorph's weight at 300 K. Taken as metals: Au.

They made up the lowest mixture of competing phases at 0 K in the learned potential of the structure search. DFT may favour another mixture, so a sample that split could hold other phases, with other spectra.

### KY6AgAuBr21, polymorph F2, ordering F2-1

Within 0.02 Å its space group is P1, and its cell of 60 atoms has these vectors in Å, which fix x, y and z: a₁ = (10.9331, 0.0000, 0.0000); a₂ = (3.0267, 11.8438, 0.0000); a₃ = (1.7515, 1.8200, 15.5331). Each atom's number in VASP's tables for this cell (a supercell has its own), its site and its fractional coordinates are:

```
  1 K1    0.10450 0.06709 0.06116
  2 K2    0.88663 0.25900 0.25880
  3 Br1   0.81960 0.85646 0.80063
  4 Br2   0.98202 0.09903 0.87978
  5 Br3   0.03125 0.53253 0.78381
  6 Br4   0.20481 0.79056 0.86289
  7 Br5   0.74890 0.08021 0.57301
  8 Br6   0.88127 0.30883 0.68171
  9 Br7   0.34194 0.37268 0.28644
 10 Br8   0.45561 0.25969 0.05152
 11 Br9   0.64231 0.29715 0.38808
 12 Br10  0.54424 0.39003 0.61143
 13 Br11  0.26785 0.57395 0.07893
 14 Br12  0.12453 0.33625 0.98318
 15 Br13  0.39365 0.47433 0.83517
 16 Br14  0.61372 0.17947 0.82591
 17 Br15  0.80657 0.17184 0.10247
 18 Br16  0.99338 0.47474 0.20968
 19 Br17  0.00094 0.84913 0.10477
 20 Br18  0.18644 0.15557 0.21873
 21 Br19  0.75848 0.41713 0.90912
 22 Br20  0.87885 0.63411 0.01085
 23 Br21  0.32994 0.70311 0.61770
 24 Br22  0.45043 0.60848 0.38794
 25 Br23  0.66692 0.62110 0.70648
 26 Br24  0.54687 0.71425 0.93641
 27 Br25  0.24340 0.90670 0.41464
 28 Br26  0.11938 0.67872 0.31566
 29 Br27  0.38936 0.81298 0.15990
 30 Br28  0.60830 0.50970 0.16573
 31 Br29  0.78589 0.53317 0.46760
 32 Br30  0.96044 0.79673 0.52529
 33 Br31  0.01361 0.22256 0.44287
 34 Br32  0.22340 0.45475 0.53580
 35 Br33  0.73069 0.75031 0.24446
 36 Br34  0.87269 0.99020 0.33428
 37 Br35  0.35510 0.02594 0.93817
 38 Br36  0.45604 0.93302 0.71353
 39 Br37  0.65736 0.94679 0.03459
 40 Br38  0.54141 0.06367 0.26826
 41 Br39  0.24763 0.23566 0.74964
 42 Br40  0.11754 0.01269 0.64284
 43 Br41  0.38582 0.14343 0.49486
 44 Br42  0.60257 0.84835 0.48670
 45 Y1    0.22363 0.35716 0.13641
 46 Y2    0.78188 0.30232 0.52916
 47 Y3    0.36443 0.25508 0.89193
 48 Y4    0.64316 0.39882 0.76688
 49 Y5    0.21052 0.68759 0.47495
 50 Y6    0.78723 0.64357 0.84873
 51 Y7    0.35875 0.60004 0.23101
 52 Y8    0.64078 0.72440 0.09092
 53 Y9    0.21323 0.00694 0.80133
 54 Y10   0.77448 0.96634 0.17880
 55 Y11   0.35486 0.92612 0.56185
 56 Y12   0.63325 0.06476 0.42602
 57 Ag1   0.96133 0.87358 0.92915
 58 Ag2   0.09348 0.40613 0.36317
 59 Au1   0.99815 0.50383 0.51434
 60 Au2   0.99213 0.65946 0.65204
```

| Site | Atoms in the cell | Neighbours (within 1.2 times either atom's nearest, as they are or scaled by covalent radii, with no atom but hydrogen between; a cation among anions lists only those) |
| --- | --- | --- |
| K1 | 1 | 6 Br at 3.11–3.40 Å |
| K2 | 1 | 6 Br at 3.10–3.37 Å |
| Br1 | 1 | 1 Y at 2.71 Å; 1 Ag at 2.74 Å |
| Br2 | 1 | 1 Y at 2.73 Å; 1 Ag at 2.81 Å; 1 K at 3.22 Å |
| Br3 | 1 | 1 Au at 2.42 Å; 1 Y at 2.83 Å |
| Br4 | 1 | 1 Y at 2.71 Å; 1 Ag at 2.75 Å |
| Br5 | 1 | 2 Y at 2.81 Å |
| Br6 | 1 | 2 Y at 2.76–2.83 Å |
| Br7 | 1 | 1 Ag at 2.80 Å; 2 Y at 2.84–2.87 Å |
| Br8 | 1 | 2 Y at 2.80–2.82 Å |
| Br9 | 1 | 2 Y at 2.84 Å; 1 K at 3.15 Å |
| Br10 | 1 | 2 Y at 2.80–2.81 Å |
| Br11 | 1 | 2 Y at 2.78–2.82 Å |
| Br12 | 1 | 2 Y at 2.82–2.86 Å; 1 K at 3.40 Å |
| Br13 | 1 | 2 Y at 2.79–2.80 Å |
| Br14 | 1 | 2 Y at 2.78–2.80 Å |
| Br15 | 1 | 1 Y at 2.72 Å; 2 K at 3.10–3.22 Å |
| Br16 | 1 | 1 Ag at 2.70 Å; 1 Y at 2.79 Å; 1 K at 3.11 Å |
| Br17 | 1 | 1 Y at 2.76 Å; 1 Ag at 2.81 Å; 1 K at 3.11 Å |
| Br18 | 1 | 1 Y at 2.72 Å; 2 K at 3.14–3.23 Å |
| Br19 | 1 | 2 Y at 2.75–2.88 Å |
| Br20 | 1 | 2 Y at 2.80–2.82 Å; 1 Ag at 3.32 Å |
| Br21 | 1 | 2 Y at 2.77–2.81 Å |
| Br22 | 1 | 2 Y at 2.79–2.83 Å |
| Br23 | 1 | 2 Y at 2.80–2.82 Å |
| Br24 | 1 | 2 Y at 2.77–2.82 Å |
| Br25 | 1 | 2 Y at 2.80–2.81 Å |
| Br26 | 1 | 2 Y at 2.81–2.82 Å |
| Br27 | 1 | 2 Y at 2.77–2.85 Å |
| Br28 | 1 | 2 Y at 2.81 Å |
| Br29 | 1 | 1 Au at 2.44 Å; 1 Y at 2.86 Å |
| Br30 | 1 | 1 Au at 2.42 Å; 1 Y at 2.81 Å |
| Br31 | 1 | 1 Ag at 2.70 Å; 1 Y at 2.76 Å; 1 K at 3.28 Å |
| Br32 | 1 | 1 Au at 2.44 Å; 1 Y at 2.85 Å |
| Br33 | 1 | 2 Y at 2.79–2.83 Å |
| Br34 | 1 | 2 Y at 2.85–2.86 Å; 1 K at 3.37 Å |
| Br35 | 1 | 2 Y at 2.82–2.86 Å; 1 K at 3.15 Å |
| Br36 | 1 | 2 Y at 2.76–2.85 Å |
| Br37 | 1 | 2 Y at 2.78–2.79 Å |
| Br38 | 1 | 2 Y at 2.78–2.84 Å |
| Br39 | 1 | 2 Y at 2.76–2.90 Å |
| Br40 | 1 | 2 Y at 2.79–2.80 Å |
| Br41 | 1 | 2 Y at 2.79–2.80 Å |
| Br42 | 1 | 2 Y at 2.77–2.82 Å |
| Y1 | 1 | 6 Br at 2.72–2.87 Å |
| Y2 | 1 | 6 Br at 2.76–2.86 Å |
| Y3 | 1 | 6 Br at 2.76–2.86 Å |
| Y4 | 1 | 6 Br at 2.75–2.83 Å |
| Y5 | 1 | 6 Br at 2.77–2.85 Å |
| Y6 | 1 | 6 Br at 2.71–2.88 Å |
| Y7 | 1 | 6 Br at 2.77–2.84 Å |
| Y8 | 1 | 6 Br at 2.77–2.85 Å |
| Y9 | 1 | 6 Br at 2.71–2.90 Å |
| Y10 | 1 | 6 Br at 2.72–2.86 Å |
| Y11 | 1 | 6 Br at 2.76–2.82 Å |
| Y12 | 1 | 6 Br at 2.77–2.85 Å |
| Ag1 | 1 | 4 Br at 2.74–2.81 Å; 1 Br at 3.32 Å |
| Ag2 | 1 | 3 Br at 2.70–2.80 Å |
| Au1 | 1 | 2 Br at 2.44 Å |
| Au2 | 1 | 2 Br at 2.42 Å |

The main mesh makes the crystal repeat after at least 12.2 Å, with 2 k-points. On it r²SCAN-L's least direct gap is 2.96 eV. VASP's susceptibility, in 10⁻⁶ cm³ per mole of cells, and its tensors, in ppm, are:

```
Approximate magnetic susceptibility, vGv (10^-6 cm^3/mole)
     1       -994.745584         -1.465278         12.782794
     2         -1.461157      -1004.172382          1.756568
     3         12.768054          2.292891      -1003.926908

CSA tensor (J. Mason, Solid State Nucl. Magn. Reson. 2, 285 (1993))
  for chemical shielding  (including the isotropic core contribution)
  BDIR labels direction of applied magnetic field (i.e. B0)
  For BDIR==1, B0 along x-axis, etc.
  Induced field listed along cartesian directions for each BDIR
 ------------------------------------------------------------------------------------------
                 EXCLUDING G=0 CONTRIBUTION              INCLUDING G=0 CONTRIBUTION
 ------------------------------------------------------------------------------------------
  ion  BDIR            X           Y           Z                X           Y           Z
          (   iso_shield        span        skew ) (   iso_shield        span        skew )
 ------------------------------------------------------------------------------------------
    1     1    1171.6509     18.4851      1.6495        1181.1977     18.4937      1.5741
          2      14.6025   1145.9220     19.8381          14.6102   1155.5143     19.8344
          3      -3.1190     13.0806   1170.5647          -3.1928     13.0630   1180.1149
          (    1162.7125     52.7110     -0.5186 ) (    1172.2756     52.6536     -0.5225 )
    2     1    1172.9623     19.8523      0.8277        1182.5090     19.8610      0.7523
          2      15.8244   1148.5293     21.6561          15.8321   1158.1216     21.6524
          3      -3.5439     15.3581   1172.4574          -3.6177     15.3404   1182.0076
          (    1164.6497     56.2460     -0.5027 ) (    1174.2127     56.1946     -0.5063 )
    3     1    1890.4777    286.4828   -207.0281        1900.0244    286.4915   -207.1035
          2     270.2685   2505.3210   -224.2673         270.2762   2514.9133   -224.2709
          3    -212.1619   -286.9721   1905.2256        -212.2357   -286.9897   1914.7758
          (    2100.3414   1046.2206      0.6298 ) (    2109.9045   1046.3582      0.6296 )
    4     1    2418.3948   -333.6919   -155.5481        2427.9415   -333.6832   -155.6236
          2    -333.6021   1927.6932    231.7050        -333.5944   1937.2855    231.7014
          3    -173.5763    225.8573   2205.6280        -173.6501    225.8397   2215.1782
          (    2183.9053    996.2367      0.1958 ) (    2193.4684    996.2260      0.1960 )
    5     1    2391.4011   -182.7680    -23.0748        2400.9478   -182.7593    -23.1502
          2    -177.8597   2154.3982     65.4428        -177.8520   2163.9905     65.4392
          3     -93.5368    125.8968   2277.5086         -93.6106    125.8792   2287.0588
          (    2274.4360    484.9673      0.1271 ) (    2283.9990    484.9508      0.1276 )
    6     1    1778.9754    247.9665     52.5850        1788.5221    247.9752     52.5096
          2     264.7543   2556.2291   -334.4888         264.7620   2565.8213   -334.4924
          3      38.0775   -330.8770   2090.9691          38.0037   -330.8946   2100.5193
          (    2142.0578   1126.9598      0.3628 ) (    2151.6209   1126.9746      0.3630 )
    7     1    1846.7788     73.7103     69.4952        1856.3255     73.7190     69.4198
          2     117.4670   1957.6712     13.9507         117.4748   1967.2635     13.9471
          3      79.4577    -13.0134   1949.7330          79.3839    -13.0310   1959.2833
          (    1918.0610    265.6143     -0.3854 ) (    1927.6241    265.5537     -0.3855 )
    8     1    1890.5653    -45.5841    109.2741        1900.1120    -45.5754    109.1986
          2     -38.5575   1762.0815     22.0797         -38.5498   1771.6738     22.0761
          3      87.9372     44.6045   2069.0608          87.8634     44.5869   2078.6110
          (    1907.2359    376.3371      0.2859 ) (    1916.7989    376.2269      0.2858 )
    9     1    2135.3073     74.1869     76.9412        2144.8540     74.1955     76.8658
          2      47.4650   2261.5869    -68.8869          47.4727   2271.1792    -68.8905
          3     114.3655    -57.6442   2174.3750         114.2917    -57.6619   2183.9253
          (    2190.4231    270.8874     -0.6628 ) (    2199.9861    270.8792     -0.6619 )
   10     1    1990.2812   -106.8984     24.5882        1999.8279   -106.8897     24.5128
          2    -111.4146   1844.8249    104.5637        -111.4069   1854.4172    104.5601
          3       1.7069     78.2164   2080.1251           1.6331     78.1988   2089.6753
          (    1971.7437    354.9457     -0.5384 ) (    1981.3068    354.9172     -0.5379 )
   11     1    2084.6105     56.2593     57.6455        2094.1573     56.2680     57.5700
          2      55.9900   2161.5486    -36.6704          55.9977   2171.1409    -36.6740
          3      71.3214    -34.3350   2103.3341          71.2476    -34.3526   2112.8843
          (    2116.4977    189.4373     -0.6352 ) (    2126.0608    189.4215     -0.6341 )
   12     1    2042.0324   -100.0999     -0.3900        2051.5791   -100.0912     -0.4654
          2     -92.3033   1864.8092     72.3614         -92.2956   1874.4015     72.3577
          3     -18.9929     72.6172   2085.3191         -19.0667     72.5996   2094.8693
          (    1997.3869    321.4743     -0.5299 ) (    2006.9500    321.4730     -0.5291 )
   13     1    1874.5233    131.1664    165.1642        1884.0700    131.1751    165.0888
          2     108.4063   1834.3835     24.0990         108.4140   1843.9757     24.0954
          3     195.5894     25.3936   2056.2526         195.5156     25.3760   2065.8028
          (    1921.7198    490.2537      0.2631 ) (    1931.2829    490.1496      0.2629 )
   14     1    2081.6988    -47.8539     24.2519        2091.2455    -47.8452     24.1764
          2     -31.2940   1985.9859     34.2648         -31.2863   1995.5782     34.2612
          3      46.6653     58.9207   2167.0837          46.5915     58.9031   2176.6339
          (    2078.2561    228.4081     -0.1917 ) (    2087.8192    228.3120     -0.1918 )
   15     1    1962.3345      7.8431   -166.3618        1971.8813      7.8517   -166.4372
          2     -11.4077   2034.6289    -98.9059         -11.4000   2044.2212    -98.9095
          3    -214.1310   -101.1234   1868.6258        -214.2048   -101.1410   1878.1760
          (    1955.1964    448.2304     -0.4162 ) (    1964.7595    448.3742     -0.4161 )
   16     1    1994.1403    -32.0604   -169.6923        2003.6870    -32.0518   -169.7677
          2     -50.1178   1949.9931    -74.4523         -50.1101   1959.5854    -74.4559
          3    -221.5830    -77.5522   1856.7777        -221.6568    -77.5698   1866.3279
          (    1933.6370    443.6418     -0.2975 ) (    1943.2001    443.7745     -0.2976 )
   17     1    1922.6120    201.1321    -78.8450        1932.1587    201.1408    -78.9204
          2     221.3021   2373.4530   -309.6755         221.3098   2383.0452   -309.6792
          3     -80.4085   -317.5297   2052.2351         -80.4823   -317.5473   2061.7853
          (    2116.1000    818.0278      0.8021 ) (    2125.6631    818.0419      0.8024 )
   18     1    2336.1168   -184.0265   -101.0322        2345.6635   -184.0179   -101.1076
          2    -174.7863   2180.6189    113.0594        -174.7786   2190.2112    113.0558
          3    -116.1742    118.4589   2130.9192        -116.2480    118.4413   2140.4695
          (    2215.8850    485.1094      0.7144 ) (    2225.4480    485.0949      0.7148 )
   19     1    2354.0465   -231.8972   -193.5688        2363.5932   -231.8885   -193.6442
          2    -203.1890   2079.9927    150.8837        -203.1813   2089.5850    150.8801
          3    -184.4294    143.7494   2040.4409        -184.5032    143.7318   2049.9911
          (    2158.1601    667.0567      0.7820 ) (    2167.7231    667.0714      0.7822 )
   20     1    1947.2343    206.6042    -93.6954        1956.7810    206.6128    -93.7708
          2     220.8151   2343.3470   -309.1098         220.8228   2352.9393   -309.1134
          3     -85.3797   -300.1726   2079.0660         -85.4535   -300.1902   2088.6163
          (    2123.2158    786.4845      0.7946 ) (    2132.7788    786.5026      0.7949 )
   21     1    1914.4196     68.4245    255.3767        1923.9663     68.4332    255.3013
          2      75.2139   1819.7869     20.8292          75.2216   1829.3792     20.8255
          3     289.2082     73.9801   2134.7419         289.1344     73.9625   2144.2921
          (    1956.3161    611.9373      0.6709 ) (    1965.8792    611.8150      0.6709 )
   22     1    2041.5880   -193.0816    -81.9109        2051.1347   -193.0729    -81.9863
          2    -171.9130   1811.3308     63.0214        -171.9053   1820.9230     63.0177
          3     -85.2470     95.2377   2019.7294         -85.3208     95.2201   2029.2796
          (    1957.5494    500.8214      0.0071 ) (    1967.1125    500.8263      0.0075 )
   23     1    1855.9614    112.2609    128.3805        1865.5081    112.2695    128.3051
          2      88.1543   1877.7279    -28.0278          88.1620   1887.3202    -28.0314
          3     172.5226      8.3745   1933.5886         172.4488      8.3568   1943.1388
          (    1889.0926    370.0697     -0.1105 ) (    1898.6557    369.9519     -0.1108 )
   24     1    1954.7133    -29.2265     39.8268        1964.2600    -29.2179     39.7514
          2     -23.0401   1837.1439     85.6442         -23.0324   1846.7362     85.6406
          3      66.5047     49.8122   2144.4229          66.4309     49.7945   2153.9731
          (    1978.7600    356.0016      0.2067 ) (    1988.3231    355.9144      0.2067 )
   25     1    1908.5450    115.7051     93.6906        1918.0917    115.7138     93.6152
          2      83.6265   2007.6460    -78.1215          83.6342   2017.2383    -78.1251
          3     122.2663    -43.0021   1940.2816         122.1925    -43.0197   1949.8318
          (    1952.1575    308.5930     -0.7112 ) (    1961.7206    308.5633     -0.7107 )
   26     1    1938.6303    -41.1760     78.6430        1948.1771    -41.1674     78.5676
          2     -30.0047   1714.3650    123.0770         -29.9970   1723.9573    123.0733
          3      82.7390     85.5899   2127.5472          82.6652     85.5722   2137.0974
          (    1926.8475    495.7627     -0.0099 ) (    1936.4106    495.6664     -0.0100 )
   27     1    1823.4649    114.5520    114.4870        1833.0116    114.5607    114.4115
          2     141.7630   1944.6749    -34.2147         141.7707   1954.2672    -34.2184
          3     112.7632    -38.2071   1968.7342         112.6895    -38.2248   1978.2844
          (    1912.2913    356.4353     -0.6836 ) (    1921.8544    356.3464     -0.6840 )
   28     1    1927.3420    -29.1234    -45.2066        1936.8887    -29.1148    -45.2821
          2     -18.9833   1862.4583      6.9743         -18.9756   1872.0506      6.9706
          3     -75.8363     40.0995   2005.6922         -75.9101     40.0819   2015.2424
          (    1931.8308    189.9220      0.5538 ) (    1941.3939    189.9347      0.5550 )
   29     1    1989.4337     53.7561   -148.5259        1998.9805     53.7648   -148.6014
          2      34.1681   2161.6755   -167.4341          34.1758   2171.2677   -167.4378
          3    -181.4483   -144.1140   1916.6093        -181.5221   -144.1316   1926.1595
          (    2022.5728    526.3339     -0.0024 ) (    2032.1359    526.4654     -0.0025 )
   30     1    2100.8428    -25.0687   -151.6180        2110.3895    -25.0600   -151.6934
          2     -32.3577   2118.0146   -118.5025         -32.3500   2127.6068   -118.5061
          3    -187.3591    -80.7025   1957.3793        -187.4329    -80.7201   1966.9295
          (    2058.7456    412.2637     -0.5798 ) (    2068.3086    412.4000     -0.5797 )
   31     1    2223.9525     94.7588    -65.5590        2233.4992     94.7675    -65.6344
          2      43.4309   2440.7348   -112.2729          43.4386   2450.3271   -112.2766
          3     -33.4182    -34.5239   2301.7422         -33.4920    -34.5415   2311.2924
          (    2322.1432    302.8923      0.4764 ) (    2331.7062    303.0002      0.4761 )
   32     1    2346.4445   -207.1126    -28.1269        2355.9912   -207.1039    -28.2024
          2    -158.5544   2205.3061     64.3073        -158.5467   2214.8984     64.3036
          3    -103.5842     98.1899   2031.6878        -103.6580     98.1723   2041.2380
          (    2194.4795    494.3037      0.6322 ) (    2204.0425    494.3118      0.6323 )
   33     1    2358.9031   -242.5194   -205.0792        2368.4498   -242.5107   -205.1547
          2    -295.7763   2027.0079    269.5877        -295.7686   2036.6001    269.5840
          3    -193.2937    170.4102   2075.3273        -193.3675    170.3925   2084.8776
          (    2153.7461    834.5606      0.5652 ) (    2163.3092    834.5511      0.5655 )
   34     1    2084.8129     11.0316    -49.1606        2094.3596     11.0402    -49.2360
          2      19.4995   2409.3966    -84.3833          19.5072   2418.9889    -84.3870
          3      47.3214   -124.3318   2298.2766          47.2476   -124.3495   2307.8268
          (    2264.1620    388.5280      0.2179 ) (    2273.7251    388.5725      0.2180 )
   35     1    1933.0194    121.8521    156.4651        1942.5661    121.8608    156.3897
          2     108.1790   1892.1225     18.5198         108.1867   1901.7148     18.5162
          3     185.3857     22.2223   2127.2806         185.3119     22.2047   2136.8308
          (    1984.1408    479.3093      0.2514 ) (    1993.7039    479.2074      0.2511 )
   36     1    2121.5745    -39.1114    -25.3093        2131.1212    -39.1027    -25.3848
          2     -44.7807   2040.4909     20.0449         -44.7730   2050.0832     20.0412
          3     -11.6186     24.6148   2127.6378         -11.6924     24.5972   2137.1880
          (    2096.5677    139.4574     -0.2540 ) (    2106.1308    139.4667     -0.2522 )
   37     1    2077.9304     50.9424     -1.4026        2087.4771     50.9511     -1.4780
          2      42.0680   2192.6197    -36.6837          42.0757   2202.2120    -36.6874
          3      25.1732    -22.2739   2053.9965          25.0994    -22.2915   2063.5467
          (    2108.1822    178.3694      0.5173 ) (    2117.7452    178.3626      0.5188 )
   38     1    1968.6876    -29.0935    134.1205        1978.2343    -29.0848    134.0451
          2     -24.0550   1775.5233    103.4844         -24.0473   1785.1156    103.4808
          3     106.9785     73.6128   2158.3531         106.9047     73.5952   2167.9033
          (    1967.5213    485.0219      0.2153 ) (    1977.0844    484.9105      0.2151 )
   39     1    1881.8362    108.0235     83.8365        1891.3829    108.0322     83.7610
          2      77.5861   1980.0584    -75.4278          77.5938   1989.6507    -75.4314
          3     112.0872    -70.6563   1891.7080         112.0134    -70.6739   1901.2582
          (    1917.8675    305.1587     -0.6411 ) (    1927.4306    305.1539     -0.6403 )
   40     1    1932.5921    -33.6693    123.6119        1942.1388    -33.6606    123.5365
          2     -59.7922   1852.0857     75.3387         -59.7845   1861.6780     75.3351
          3      95.1955     53.0878   2173.1146          95.1217     53.0702   2182.6648
          (    1985.9308    421.7602      0.3391 ) (    1995.4939    421.6515      0.3391 )
   41     1    2009.0688     30.7183    186.7911        2018.6155     30.7269    186.7157
          2      37.6207   1852.8777     75.1195          37.6284   1862.4699     75.1158
          3     238.2687     98.7826   2166.7679         238.1949     98.7650   2176.3181
          (    2009.5714    508.2476      0.8050 ) (    2019.1345    508.1178      0.8050 )
   42     1    1997.9882   -134.8791    -11.4158        2007.5349   -134.8704    -11.4913
          2    -124.7258   1800.5121     76.6138        -124.7181   1810.1043     76.6102
          3     -12.2074     80.9042   2037.9982         -12.2812     80.8866   2047.5484
          (    1945.4995    379.6255     -0.5265 ) (    1955.0626    379.6269     -0.5258 )
   43     1    2051.7559    -58.1066   -126.0404        2061.3026    -58.0980   -126.1158
          2     -71.5758   1966.0944    -71.7002         -71.5681   1975.6867    -71.7039
          3    -209.7800    -67.2487   2005.1636        -209.8538    -67.2663   2014.7138
          (    2007.6713    394.5647     -0.1053 ) (    2017.2344    394.6839     -0.1053 )
   44     1    1947.8342     42.8921   -154.7834        1957.3810     42.9008   -154.8589
          2      23.6466   2092.9157   -131.4195          23.6543   2102.5080   -131.4232
          3    -212.6592   -125.5334   1919.8302        -212.7329   -125.5510   1929.3804
          (    1986.8601    489.0090     -0.1041 ) (    1996.4231    489.1507     -0.1042 )
   45     1    2052.7796     14.0235   -108.2541        2062.3264     14.0321   -108.3295
          2      14.7966   2182.4533    -48.7117          14.8043   2192.0456    -48.7154
          3     -96.4182    -36.6064   2026.2009         -96.4919    -36.6240   2035.7511
          (    2087.1446    273.5105     -0.3554 ) (    2096.7077    273.6471     -0.3557 )
   46     1    2096.1272    -43.5888    -85.9731        2105.6740    -43.5801    -86.0485
          2     -35.4190   2090.1619     41.9756         -35.4113   2099.7542     41.9720
          3     -81.7448     51.0471   2103.2061         -81.8186     51.0295   2112.7563
          (    2096.4984    198.1839      0.5471 ) (    2106.0615    198.3156      0.5460 )
   47     1    2110.6313     43.5518     25.1922        2120.1780     43.5604     25.1168
          2      43.2379   2099.3140     14.1656          43.2456   2108.9063     14.1619
          3      25.8946     14.2254   2137.1697          25.8208     14.2078   2146.7199
          (    2115.7050    111.5896      0.0393 ) (    2125.2681    111.5188      0.0378 )
   48     1    2117.2994     38.2125     26.4901        2126.8461     38.2211     26.4147
          2      37.1934   2087.4867     12.2527          37.2011   2097.0790     12.2490
          3      31.0119     18.8281   2136.2491          30.9381     18.8105   2145.7993
          (    2113.6784    110.6503      0.1800 ) (    2123.2415    110.5689      0.1784 )
   49     1    2119.9457    -16.4659     29.6119        2129.4925    -16.4573     29.5365
          2     -20.2740   2170.4636     19.1934         -20.2663   2180.0559     19.1897
          3      29.0903     33.9829   2124.4082          29.0165     33.9653   2133.9584
          (    2138.2725    101.5788     -0.3552 ) (    2147.8356    101.5335     -0.3529 )
   50     1    2070.0765     62.0503    -37.8449        2079.6232     62.0589    -37.9203
          2      66.0802   2220.3835    -19.0363          66.0879   2229.9757    -19.0399
          3     -31.1304     -9.5076   2006.3416         -31.2042     -9.5252   2015.8918
          (    2098.9338    256.2935      0.4591 ) (    2108.4969    256.4011      0.4585 )
   51     1    2075.5017     26.8220      4.6346        2085.0484     26.8307      4.5591
          2      26.0753   2084.2152     10.6658          26.0830   2093.8075     10.6622
          3       5.0781     11.8396   2132.0615           5.0043     11.8220   2141.6117
          (    2097.2595     83.8910     -0.1736 ) (    2106.8225     83.8581     -0.1756 )
   52     1    2071.9356     29.9028     11.2990        2081.4823     29.9114     11.2235
          2      26.5288   2100.5464      9.3617          26.5365   2110.1387      9.3580
          3      18.0020     18.7714   2140.8327          17.9282     18.7538   2150.3829
          (    2104.4382     98.0367     -0.0698 ) (    2114.0013     97.9907     -0.0715 )
   53     1    2051.3303    -17.9057    -74.9709        2060.8770    -17.8970    -75.0463
          2     -16.2066   2156.6885    -14.9715         -16.1989   2166.2808    -14.9751
          3     -70.6683    -14.5412   2048.6437         -70.7421    -14.5589   2058.1939
          (    2085.5542    185.1675     -0.6023 ) (    2095.1172    185.2819     -0.6029 )
   54     1    2052.2076      2.0411    -93.0529        2061.7543      2.0498    -93.1283
          2       5.5141   2166.0777    -28.3708           5.5218   2175.6700    -28.3744
          3     -85.3123    -16.8423   2024.6683         -85.3861    -16.8599   2034.2185
          (    2080.9845    226.6724     -0.5412 ) (    2090.5476    226.8025     -0.5415 )
   55     1    2121.7146     16.4641     10.2325        2131.2614     16.4728     10.1571
          2      13.8551   2075.9157     21.4956          13.8628   2085.5080     21.4920
          3      14.5229     32.6417   2146.2661          14.4491     32.6241   2155.8163
          (    2114.6321     97.7200     -0.0649 ) (    2124.1952     97.6389     -0.0663 )
   56     1    2113.8995     29.9563      3.2022        2123.4462     29.9649      3.1267
          2      28.5185   2099.9618     13.2599          28.5262   2109.5541     13.2563
          3       3.6444     13.5870   2144.5950           3.5706     13.5694   2154.1453
          (    2119.4854     77.2455     -0.3921 ) (    2129.0485     77.1921     -0.3948 )
   57     1    3234.8865     -2.2741     12.0809        3244.4332     -2.2654     12.0055
          2      21.0302   3233.1701     -6.4258          21.0379   3242.7624     -6.4295
          3      50.4351     17.3029   3239.7996          50.3613     17.2852   3249.3498
          (    3235.9521     65.9139      0.2366 ) (    3245.5151     65.7764      0.2359 )
   58     1    3215.8283     40.8962    -79.4855        3225.3750     40.9048    -79.5610
          2       9.1346   3008.5550    -20.8655           9.1423   3018.1473    -20.8691
          3     -68.0533    -25.9138   3460.6418         -68.1271    -25.9315   3470.1920
          (    3228.3417    477.8708      0.1969 ) (    3237.9048    477.8715      0.1972 )
   59     1    8563.0025   -507.2850    587.2891        8572.5492   -507.2763    587.2137
          2    -341.2073   5698.4688    293.9405        -341.1996   5708.0611    293.9369
          3     559.8278    301.1316   5966.3698         559.7540    301.1140   5975.9200
          (    6742.6137   3362.7950      0.5389 ) (    6752.1768   3362.7069      0.5389 )
   60     1    5787.2504    -81.2915    137.8690        5796.7971    -81.2828    137.7936
          2    -135.8389   7021.2825  -1308.9301        -135.8312   7030.8748  -1308.9337
          3     162.0930  -1451.5801   8423.3287         162.0192  -1451.5977   8432.8789
          (    7077.2872   3503.1440      0.7729 ) (    7086.8503   3503.1562      0.7729 )
```

The susceptibility's mean is -1000.9. For a cell of 2011.4 Å³ that is -0.826×10⁻⁶ by volume, so the sample's own field adds −(8π/3) × (-0.826) = 6.92 ppm. Atom 1's tensor without that term has the diagonal 1171.65, 1145.92, 1170.56, whose mean is 1162.71. With the term, and averaged over like atoms, K1 has 1169.64 ppm. Like atoms differ by at most 0.00 ppm before they are averaged.

| Site | σ₁₁ | σ₂₂ | σ₃₃ | Isotropic |
| --- | --- | --- | --- | --- |
| K1 | 1138.7 | 1178.8 | 1191.4 | 1169.6 |
| K2 | 1138.7 | 1181.1 | 1194.9 | 1171.6 |
| Br1 | 1693.9 | 1887.7 | 2740.2 | 2107.3 |
| Br2 | 1725.3 | 2125.7 | 2721.5 | 2190.8 |
| Br3 | 2049.2 | 2260.7 | 2534.1 | 2281.4 |
| Br4 | 1653.7 | 2012.6 | 2780.7 | 2149.0 |
| Br5 | 1775.1 | 1959.1 | 2040.7 | 1925.0 |
| Br6 | 1744.0 | 1878.3 | 2120.2 | 1914.2 |
| Br7 | 2032.0 | 2257.1 | 2302.9 | 2197.3 |
| Br8 | 1769.4 | 2042.3 | 2124.3 | 1978.7 |
| Br9 | 2008.7 | 2163.5 | 2198.1 | 2123.4 |
| Br10 | 1815.2 | 2061.0 | 2136.7 | 2004.3 |
| Br11 | 1705.0 | 1885.7 | 2195.2 | 1928.6 |
| Br12 | 1963.7 | 2099.8 | 2192.1 | 2085.2 |
| Br13 | 1706.8 | 2024.3 | 2155.2 | 1962.1 |
| Br14 | 1696.7 | 1984.6 | 2140.4 | 1940.6 |
| Br15 | 1823.4 | 1904.2 | 2641.5 | 2123.0 |
| Br16 | 2038.1 | 2107.2 | 2523.1 | 2222.8 |
| Br17 | 1918.5 | 1991.1 | 2585.6 | 2165.1 |
| Br18 | 1841.1 | 1921.7 | 2627.6 | 2130.1 |
| Br19 | 1725.7 | 1826.4 | 2337.6 | 1963.2 |
| Br20 | 1714.7 | 1963.2 | 2215.5 | 1964.5 |
| Br21 | 1704.2 | 1909.7 | 2074.1 | 1896.0 |
| Br22 | 1820.0 | 1961.1 | 2175.9 | 1985.7 |
| Br23 | 1768.3 | 2032.2 | 2076.8 | 1959.1 |
| Br24 | 1685.1 | 1935.4 | 2180.8 | 1933.8 |
| Br25 | 1700.4 | 2000.5 | 2056.8 | 1919.2 |
| Br26 | 1861.3 | 1903.6 | 2051.3 | 1938.8 |
| Br27 | 1766.0 | 2029.9 | 2292.5 | 2029.5 |
| Br28 | 1819.6 | 2145.3 | 2232.0 | 2065.7 |
| Br29 | 2201.6 | 2281.0 | 2504.6 | 2329.1 |
| Br30 | 2006.4 | 2097.2 | 2500.6 | 2201.4 |
| Br31 | 1822.1 | 2003.3 | 2656.6 | 2160.7 |
| Br32 | 2090.9 | 2242.9 | 2479.5 | 2271.1 |
| Br33 | 1771.5 | 1951.0 | 2250.7 | 1991.1 |
| Br34 | 2027.9 | 2115.2 | 2167.4 | 2103.5 |
| Br35 | 2041.4 | 2084.2 | 2219.7 | 2115.1 |
| Br36 | 1749.4 | 1939.7 | 2234.3 | 1974.4 |
| Br37 | 1739.7 | 1989.9 | 2044.8 | 1924.8 |
| Br38 | 1805.9 | 1945.2 | 2227.5 | 1992.9 |
| Br39 | 1830.6 | 1880.1 | 2338.7 | 2016.5 |
| Br40 | 1729.3 | 2018.9 | 2109.0 | 1952.4 |
| Br41 | 1810.3 | 2028.4 | 2205.0 | 2014.6 |
| Br42 | 1740.7 | 2010.8 | 2229.9 | 1993.8 |
| Y1 | 1941.0 | 2126.5 | 2214.7 | 2094.1 |
| Y2 | 2022.3 | 2067.3 | 2220.6 | 2103.4 |
| Y3 | 2067.6 | 2121.2 | 2179.1 | 2122.6 |
| Y4 | 2068.6 | 2114.0 | 2179.2 | 2120.6 |
| Y5 | 2088.5 | 2157.1 | 2190.0 | 2145.2 |
| Y6 | 1997.3 | 2066.7 | 2253.6 | 2105.9 |
| Y7 | 2059.8 | 2109.1 | 2143.7 | 2104.2 |
| Y8 | 2061.2 | 2113.7 | 2159.2 | 2111.4 |
| Y9 | 1981.2 | 2129.7 | 2166.5 | 2092.5 |
| Y10 | 1954.0 | 2128.8 | 2180.8 | 2087.9 |
| Y11 | 2071.7 | 2123.7 | 2169.3 | 2121.6 |
| Y12 | 2082.7 | 2136.6 | 2159.9 | 2126.4 |
| Ag1 | 3212.6 | 3237.7 | 3278.3 | 3242.9 |
| Ag2 | 3012.0 | 3203.8 | 3489.9 | 3235.3 |
| Au1 | 5370.2 | 6145.5 | 8732.9 | 6749.5 |
| Au2 | 5783.9 | 6181.7 | 9287.1 | 7084.2 |

| Site | Atoms | Isotropic shielding (ppm) | Span (ppm) | Skew |
| --- | --- | --- | --- | --- |
| K1 | 1 | 1169.6 | 52.6 | -0.52 |
| K2 | 1 | 1171.6 | 56.2 | -0.51 |
| Br1 | 1 | 2107.3 | 1046.4 | +0.63 |
| Br2 | 1 | 2190.8 | 996.2 | +0.20 |
| Br3 | 1 | 2281.4 | 484.9 | +0.13 |
| Br4 | 1 | 2149.0 | 1127.0 | +0.36 |
| Br5 | 1 | 1925.0 | 265.6 | -0.39 |
| Br6 | 1 | 1914.2 | 376.2 | +0.29 |
| Br7 | 1 | 2197.3 | 270.9 | -0.66 |
| Br8 | 1 | 1978.7 | 354.9 | -0.54 |
| Br9 | 1 | 2123.4 | 189.4 | -0.63 |
| Br10 | 1 | 2004.3 | 321.5 | -0.53 |
| Br11 | 1 | 1928.6 | 490.2 | +0.26 |
| Br12 | 1 | 2085.2 | 228.3 | -0.19 |
| Br13 | 1 | 1962.1 | 448.4 | -0.42 |
| Br14 | 1 | 1940.6 | 443.8 | -0.30 |
| Br15 | 1 | 2123.0 | 818.1 | +0.80 |
| Br16 | 1 | 2222.8 | 485.1 | +0.71 |
| Br17 | 1 | 2165.1 | 667.0 | +0.78 |
| Br18 | 1 | 2130.1 | 786.5 | +0.79 |
| Br19 | 1 | 1963.2 | 611.8 | +0.67 |
| Br20 | 1 | 1964.5 | 500.8 | +0.01 |
| Br21 | 1 | 1896.0 | 369.9 | -0.11 |
| Br22 | 1 | 1985.7 | 355.9 | +0.21 |
| Br23 | 1 | 1959.1 | 308.5 | -0.71 |
| Br24 | 1 | 1933.8 | 495.7 | -0.01 |
| Br25 | 1 | 1919.2 | 356.3 | -0.68 |
| Br26 | 1 | 1938.8 | 190.0 | +0.56 |
| Br27 | 1 | 2029.5 | 526.5 | +0.00 |
| Br28 | 1 | 2065.7 | 412.4 | -0.58 |
| Br29 | 1 | 2329.1 | 303.0 | +0.48 |
| Br30 | 1 | 2201.4 | 494.3 | +0.63 |
| Br31 | 1 | 2160.7 | 834.5 | +0.57 |
| Br32 | 1 | 2271.1 | 388.6 | +0.22 |
| Br33 | 1 | 1991.1 | 479.2 | +0.25 |
| Br34 | 1 | 2103.5 | 139.5 | -0.25 |
| Br35 | 1 | 2115.1 | 178.3 | +0.52 |
| Br36 | 1 | 1974.4 | 484.9 | +0.22 |
| Br37 | 1 | 1924.8 | 305.1 | -0.64 |
| Br38 | 1 | 1992.9 | 421.7 | +0.34 |
| Br39 | 1 | 2016.5 | 508.1 | +0.81 |
| Br40 | 1 | 1952.4 | 379.6 | -0.53 |
| Br41 | 1 | 2014.6 | 394.7 | -0.11 |
| Br42 | 1 | 1993.8 | 489.2 | -0.10 |
| Y1 | 1 | 2094.1 | 273.7 | -0.36 |
| Y2 | 1 | 2103.4 | 198.3 | +0.55 |
| Y3 | 1 | 2122.6 | 111.5 | +0.04 |
| Y4 | 1 | 2120.6 | 110.6 | +0.18 |
| Y5 | 1 | 2145.2 | 101.5 | -0.35 |
| Y6 | 1 | 2105.9 | 256.4 | +0.46 |
| Y7 | 1 | 2104.2 | 83.9 | -0.18 |
| Y8 | 1 | 2111.4 | 98.0 | -0.07 |
| Y9 | 1 | 2092.5 | 185.3 | -0.60 |
| Y10 | 1 | 2087.9 | 226.8 | -0.54 |
| Y11 | 1 | 2121.6 | 97.7 | -0.07 |
| Y12 | 1 | 2126.4 | 77.2 | -0.40 |
| Ag1 | 1 | 3242.9 | 65.8 | +0.24 |
| Ag2 | 1 | 3235.3 | 477.9 | +0.20 |
| Au1 | 1 | 6749.5 | 3362.7 | +0.54 |
| Au2 | 1 | 7084.2 | 3503.2 | +0.77 |

### KY6AgAuBr21, polymorph F2, ordering F2-2

It has no shieldings, since the electrons didn't settle.

### YBr3, a competing phase

Within 0.02 Å its space group is R-3, and its cell of 8 atoms has these vectors in Å, which fix x, y and z: a₁ = (3.5350, -6.1228, 0.0000); a₂ = (-3.5350, -6.1228, 0.0000); a₃ = (0.0000, 4.0819, -6.3443). Each atom's number in VASP's tables for this cell (a supercell has its own), its site and its fractional coordinates are:

```
  1 Br1   0.58269 0.93392 0.75057
  2 Br1   0.76603 0.41732 0.24943
  3 Br1   0.06609 0.76603 0.24943
  4 Br1   0.41731 0.06609 0.24943
  5 Br1   0.93392 0.23397 0.75057
  6 Br1   0.23397 0.58269 0.75057
  7 Y1    0.16634 0.16634 0.49903
  8 Y1    0.83366 0.83366 0.50097
```

| Site | Atoms in the cell | Neighbours (within 1.2 times either atom's nearest, as they are or scaled by covalent radii, with no atom but hydrogen between; a cation among anions lists only those) |
| --- | --- | --- |
| Br1 | 6 | 2 Y at 2.80 Å |
| Y1 | 2 | 6 Br at 2.80 Å |

The main mesh makes the crystal repeat after at least 28.3 Å, with 96 k-points. On it r²SCAN-L's least direct gap is 4.27 eV. VASP's susceptibility, in 10⁻⁶ cm³ per mole of cells, and its tensors, in ppm, are:

```
Approximate magnetic susceptibility, vGv (10^-6 cm^3/mole)
     1       -127.589851         -0.034337         -0.433000
     2         -0.028577       -127.743011          0.004258
     3         -0.409132         -0.005014       -127.801575

CSA tensor (J. Mason, Solid State Nucl. Magn. Reson. 2, 285 (1993))
  for chemical shielding  (including the isotropic core contribution)
  BDIR labels direction of applied magnetic field (i.e. B0)
  For BDIR==1, B0 along x-axis, etc.
  Induced field listed along cartesian directions for each BDIR
 ------------------------------------------------------------------------------------------
                 EXCLUDING G=0 CONTRIBUTION              INCLUDING G=0 CONTRIBUTION
 ------------------------------------------------------------------------------------------
  ion  BDIR            X           Y           Z                X           Y           Z
          (   iso_shield        span        skew ) (   iso_shield        span        skew )
 ------------------------------------------------------------------------------------------
    1     1    2010.4905   -122.6394    -67.9534        2019.5868   -122.6378    -67.9503
          2    -123.6804   1882.5619   -118.5267        -123.6787   1891.6666   -118.5261
          3     -54.6597    -99.2986   1945.7214         -54.6479    -99.2983   1954.8037
          (    1946.2580    351.4876     -0.6229 ) (    1955.3524    351.4834     -0.6228 )
    2     1    2021.3545    117.4000    -68.6214        2030.4508    117.4016    -68.6184
          2     116.3066   1871.7157    118.1322         116.3083   1880.8203    118.1329
          3     -58.5561     97.0457   1945.7457         -58.5443     97.0460   1954.8280
          (    1946.2719    351.4331     -0.6231 ) (    1955.3663    351.4326     -0.6230 )
    3     1    1808.1170      6.8151    136.5845        1817.2132      6.8167    136.5876
          2       5.7229   2085.0983      0.3598           5.7246   2094.2029      0.3605
          3     113.4045      2.2606   1945.8807         113.4163      2.2608   1954.9630
          (    1946.3653    351.2282     -0.6241 ) (    1955.4597    351.2468     -0.6241 )
    4     1    2010.4905   -122.6394    -67.9534        2019.5868   -122.6378    -67.9503
          2    -123.6804   1882.5619   -118.5267        -123.6787   1891.6666   -118.5261
          3     -54.6597    -99.2986   1945.7214         -54.6479    -99.2983   1954.8037
          (    1946.2580    351.4876     -0.6229 ) (    1955.3524    351.4834     -0.6228 )
    5     1    1808.1170      6.8151    136.5845        1817.2132      6.8167    136.5876
          2       5.7229   2085.0983      0.3598           5.7246   2094.2029      0.3605
          3     113.4045      2.2606   1945.8807         113.4163      2.2608   1954.9630
          (    1946.3653    351.2282     -0.6241 ) (    1955.4597    351.2468     -0.6241 )
    6     1    2021.3545    117.4000    -68.6214        2030.4508    117.4016    -68.6184
          2     116.3066   1871.7157    118.1322         116.3083   1880.8203    118.1329
          3     -58.5561     97.0457   1945.7457         -58.5443     97.0460   1954.8280
          (    1946.2719    351.4331     -0.6231 ) (    1955.3663    351.4326     -0.6230 )
    7     1    2127.5393      0.1672     -0.0333        2136.6356      0.1688     -0.0302
          2      -0.1911   2127.6826      0.0454          -0.1894   2136.7872      0.0460
          3      -0.0308      0.0257   2083.7895          -0.0190      0.0259   2092.8718
          (    2113.0038     43.8941     -0.9934 ) (    2122.0982     43.9161     -0.9930 )
    8     1    2127.5393      0.1672     -0.0333        2136.6356      0.1688     -0.0302
          2      -0.1911   2127.6826      0.0454          -0.1894   2136.7872      0.0460
          3      -0.0308      0.0257   2083.7895          -0.0190      0.0259   2092.8718
          (    2113.0038     43.8941     -0.9934 ) (    2122.0982     43.9161     -0.9930 )
```

The susceptibility's mean is -127.7. For a cell of 274.6 Å³ that is -0.772×10⁻⁶ by volume, so the sample's own field adds −(8π/3) × (-0.772) = 6.47 ppm. Atom 1's tensor without that term has the diagonal 2010.49, 1882.56, 1945.72, whose mean is 1946.26. With the term, and averaged over like atoms, Br1 has 1952.77 ppm. Like atoms differ by at most 0.11 ppm before they are averaged.

| Site | σ₁₁ | σ₂₂ | σ₃₃ | Isotropic |
| --- | --- | --- | --- | --- |
| Br1 | 1740.6 | 2025.8 | 2092.0 | 1952.8 |
| Y1 | 2090.3 | 2134.1 | 2134.1 | 2119.5 |

The coarser mesh makes the crystal repeat after at least 19 Å, with 27 k-points. On it r²SCAN-L's least direct gap is 4.25 eV. VASP's susceptibility, in 10⁻⁶ cm³ per mole of cells, and its tensors, in ppm, are:

```
Approximate magnetic susceptibility, vGv (10^-6 cm^3/mole)
     1       -127.695999          0.024916          0.030190
     2         -0.013559       -127.390090         -0.032150
     3         -0.139390         -0.124324       -127.208106

CSA tensor (J. Mason, Solid State Nucl. Magn. Reson. 2, 285 (1993))
  for chemical shielding  (including the isotropic core contribution)
  BDIR labels direction of applied magnetic field (i.e. B0)
  For BDIR==1, B0 along x-axis, etc.
  Induced field listed along cartesian directions for each BDIR
 ------------------------------------------------------------------------------------------
                 EXCLUDING G=0 CONTRIBUTION              INCLUDING G=0 CONTRIBUTION
 ------------------------------------------------------------------------------------------
  ion  BDIR            X           Y           Z                X           Y           Z
          (   iso_shield        span        skew ) (   iso_shield        span        skew )
 ------------------------------------------------------------------------------------------
    1     1    2014.7540   -123.2991    -68.4765        2023.8525   -123.3013    -68.4977
          2    -124.5524   1883.6886   -118.2150        -124.5515   1892.7729   -118.2125
          3     -54.7145    -99.1531   1947.8048         -54.7214    -99.1465   1956.8460
          (    1948.7491    353.9850     -0.6137 ) (    1957.8238    354.0062     -0.6135 )
    2     1    2025.1183    118.4219    -68.8636        2034.2168    118.4197    -68.8849
          2     117.6279   1873.9123    118.1378         117.6288   1882.9966    118.1403
          3     -58.6094     96.7693   1947.8506         -58.6163     96.7759   1956.8918
          (    1948.9604    354.0861     -0.6118 ) (    1958.0351    354.1154     -0.6117 )
    3     1    1811.3310      6.5860    137.5877        1820.4295      6.5838    137.5665
          2       5.2819   2087.4982      0.3227           5.2828   2096.5826      0.3252
          3     113.8251      2.3362   1945.4586         113.8182      2.3427   1954.4999
          (    1948.0959    351.9532     -0.6181 ) (    1957.1707    351.9419     -0.6178 )
    4     1    2014.7540   -123.2991    -68.4765        2023.8525   -123.3013    -68.4977
          2    -124.5524   1883.6886   -118.2150        -124.5515   1892.7729   -118.2125
          3     -54.7145    -99.1531   1947.8048         -54.7214    -99.1465   1956.8460
          (    1948.7491    353.9850     -0.6137 ) (    1957.8238    354.0062     -0.6135 )
    5     1    1811.3310      6.5860    137.5877        1820.4295      6.5838    137.5665
          2       5.2819   2087.4982      0.3227           5.2828   2096.5826      0.3252
          3     113.8251      2.3362   1945.4586         113.8182      2.3427   1954.4999
          (    1948.0959    351.9532     -0.6181 ) (    1957.1707    351.9419     -0.6178 )
    6     1    2025.1183    118.4219    -68.8636        2034.2168    118.4197    -68.8849
          2     117.6279   1873.9123    118.1378         117.6288   1882.9966    118.1403
          3     -58.6094     96.7693   1947.8506         -58.6163     96.7759   1956.8918
          (    1948.9604    354.0861     -0.6118 ) (    1958.0351    354.1154     -0.6117 )
    7     1    2128.1104      0.2190     -0.1370        2137.2090      0.2168     -0.1583
          2      -0.2070   2128.0977      0.1001          -0.2060   2137.1821      0.1026
          3       0.1767      0.0651   2083.4796           0.1698      0.0716   2092.5208
          (    2113.2292     44.6335     -0.9992 ) (    2122.3039     44.6894     -0.9987 )
    8     1    2128.1104      0.2190     -0.1370        2137.2090      0.2168     -0.1583
          2      -0.2070   2128.0977      0.1001          -0.2060   2137.1821      0.1026
          3       0.1767      0.0651   2083.4796           0.1698      0.0716   2092.5208
          (    2113.2292     44.6335     -0.9992 ) (    2122.3039     44.6894     -0.9987 )
```

The susceptibility's mean is -127.4. For a cell of 274.6 Å³ that is -0.771×10⁻⁶ by volume, so the sample's own field adds −(8π/3) × (-0.771) = 6.45 ppm. Atom 1's tensor without that term has the diagonal 2014.75, 1883.69, 1947.80, whose mean is 1948.75. With the term, and averaged over like atoms, Br1 has 1955.06 ppm. Like atoms differ by at most 0.86 ppm before they are averaged.

| Site | σ₁₁ | σ₂₂ | σ₃₃ | Isotropic |
| --- | --- | --- | --- | --- |
| Br1 | 1742.2 | 2027.4 | 2095.5 | 1955.1 |
| Y1 | 2089.9 | 2134.6 | 2134.6 | 2119.7 |

| Site | Atoms | Isotropic shielding (ppm) | Span (ppm) | Skew |
| --- | --- | --- | --- | --- |
| Br1 | 6 | 1952.8 ± 2.3 | 351.4 ± 2.0 | -0.62 |
| Y1 | 2 | 2119.5 ± 0.2 | 43.8 ± 0.8 | -1.00 |

### AgAuBr4, a competing phase

It has no shieldings, since its least direct gap is under 1 eV, where the response converges too slowly with the k-mesh to be trusted.

### AgBr, a competing phase

Within 0.02 Å its space group is Fm-3m, and its cell of 2 atoms has these vectors in Å, which fix x, y and z: a₁ = (0.0000, 2.8698, 2.8698); a₂ = (2.8698, 0.0000, 2.8698); a₃ = (2.8698, 2.8698, 0.0000). Each atom's number in VASP's tables for this cell (a supercell has its own), its site and its fractional coordinates are:

```
  1 Br1   0.00000 0.00000 0.00000
  2 Ag1   0.50000 0.50000 0.50000
```

| Site | Atoms in the cell | Neighbours (within 1.2 times either atom's nearest, as they are or scaled by covalent radii, with no atom but hydrogen between; a cation among anions lists only those) |
| --- | --- | --- |
| Br1 | 1 | 6 Ag at 2.87 Å |
| Ag1 | 1 | 6 Br at 2.87 Å |

The main mesh makes the crystal repeat after at least 34.4 Å, with 864 k-points. On it r²SCAN-L's least direct gap is 3.14 eV. VASP's susceptibility, in 10⁻⁶ cm³ per mole of cells, and its tensors, in ppm, are:

```
Approximate magnetic susceptibility, vGv (10^-6 cm^3/mole)
     1        -29.272669         -0.000000          0.000000
     2         -0.000000        -29.272669         -0.000000
     3          0.000000         -0.000000        -29.272669

CSA tensor (J. Mason, Solid State Nucl. Magn. Reson. 2, 285 (1993))
  for chemical shielding  (including the isotropic core contribution)
  BDIR labels direction of applied magnetic field (i.e. B0)
  For BDIR==1, B0 along x-axis, etc.
  Induced field listed along cartesian directions for each BDIR
 ------------------------------------------------------------------------------------------
                 EXCLUDING G=0 CONTRIBUTION              INCLUDING G=0 CONTRIBUTION
 ------------------------------------------------------------------------------------------
  ion  BDIR            X           Y           Z                X           Y           Z
          (   iso_shield        span        skew ) (   iso_shield        span        skew )
 ------------------------------------------------------------------------------------------
    1     1    2517.0350      0.0000      0.0000        2529.4871      0.0000      0.0000
          2       0.0000   2517.0350     -0.0000           0.0000   2529.4871     -0.0000
          3       0.0000      0.0000   2517.0350           0.0000      0.0000   2529.4871
          (    2517.0350      0.0000      0.0000 ) (    2529.4871      0.0000      0.0000 )
    2     1    3426.8581      0.0000     -0.0000        3439.3102      0.0000     -0.0000
          2       0.0000   3426.8581     -0.0000           0.0000   3439.3102     -0.0000
          3       0.0000      0.0000   3426.8581           0.0000      0.0000   3439.3102
          (    3426.8581      0.0000      0.0000 ) (    3439.3102      0.0000      0.0000 )
```

The susceptibility's mean is -29.3. For a cell of 47.3 Å³ that is -1.028×10⁻⁶ by volume, so the sample's own field adds −(8π/3) × (-1.028) = 8.61 ppm. Atom 1's tensor without that term has the diagonal 2517.03, 2517.03, 2517.03, whose mean is 2517.03. With the term, and averaged over like atoms, Br1 has 2525.65 ppm. Like atoms differ by at most 0.00 ppm before they are averaged.

| Site | σ₁₁ | σ₂₂ | σ₃₃ | Isotropic |
| --- | --- | --- | --- | --- |
| Br1 | 2525.6 | 2525.6 | 2525.6 | 2525.6 |
| Ag1 | 3435.5 | 3435.5 | 3435.5 | 3435.5 |

The coarser mesh makes the crystal repeat after at least 28.7 Å, with 500 k-points. On it r²SCAN-L's least direct gap is 3.20 eV. VASP's susceptibility, in 10⁻⁶ cm³ per mole of cells, and its tensors, in ppm, are:

```
Approximate magnetic susceptibility, vGv (10^-6 cm^3/mole)
     1        -29.526807          0.000000          0.000000
     2          0.000000        -29.526807         -0.000000
     3          0.000000         -0.000000        -29.526807

CSA tensor (J. Mason, Solid State Nucl. Magn. Reson. 2, 285 (1993))
  for chemical shielding  (including the isotropic core contribution)
  BDIR labels direction of applied magnetic field (i.e. B0)
  For BDIR==1, B0 along x-axis, etc.
  Induced field listed along cartesian directions for each BDIR
 ------------------------------------------------------------------------------------------
                 EXCLUDING G=0 CONTRIBUTION              INCLUDING G=0 CONTRIBUTION
 ------------------------------------------------------------------------------------------
  ion  BDIR            X           Y           Z                X           Y           Z
          (   iso_shield        span        skew ) (   iso_shield        span        skew )
 ------------------------------------------------------------------------------------------
    1     1    2516.2753     -0.0000      0.0000        2528.8084     -0.0000      0.0000
          2       0.0000   2516.2753     -0.0000           0.0000   2528.8084     -0.0000
          3       0.0000      0.0000   2516.2753           0.0000      0.0000   2528.8084
          (    2516.2753      0.0000      0.0000 ) (    2528.8084      0.0000      0.0000 )
    2     1    3426.9562      0.0000     -0.0000        3439.4893      0.0000     -0.0000
          2       0.0000   3426.9562      0.0000           0.0000   3439.4893      0.0000
          3       0.0000      0.0000   3426.9562          -0.0000      0.0000   3439.4893
          (    3426.9562      0.0000      0.0000 ) (    3439.4893      0.0000      0.0000 )
```

The susceptibility's mean is -29.5. For a cell of 47.3 Å³ that is -1.037×10⁻⁶ by volume, so the sample's own field adds −(8π/3) × (-1.037) = 8.69 ppm. Atom 1's tensor without that term has the diagonal 2516.28, 2516.28, 2516.28, whose mean is 2516.28. With the term, and averaged over like atoms, Br1 has 2524.96 ppm. Like atoms differ by at most 0.00 ppm before they are averaged.

| Site | σ₁₁ | σ₂₂ | σ₃₃ | Isotropic |
| --- | --- | --- | --- | --- |
| Br1 | 2525.0 | 2525.0 | 2525.0 | 2525.0 |
| Ag1 | 3435.6 | 3435.6 | 3435.6 | 3435.6 |

| Site | Atoms | Isotropic shielding (ppm) | Span (ppm) | Skew |
| --- | --- | --- | --- | --- |
| Br1 | 1 | 2525.6 ± 0.7 | 0.0 ± <0.1 | none |
| Ag1 | 1 | 3435.5 ± 0.2 | 0.0 ± <0.1 | none |

### Au, a competing phase

It has no shieldings, since it has next to no gap in r²SCAN.

### Shifts

The others follow in the same way.

| Element | Reference | Its mean shielding (ppm) |
| --- | --- | --- |
| Br | YBr3 | 1952.8 |
| Y | YBr3 | 2119.5 |
| Ag | AgBr | 3435.5 |

| Phase | Site | Reference | Shift (ppm) |
| --- | --- | --- | --- |
| F2-1 | Br1 | YBr3 | -154.5 |
| F2-1 | Br2 | YBr3 | -238.1 |
| F2-1 | Br3 | YBr3 | -328.6 |
| F2-1 | Br4 | YBr3 | -196.2 |
| F2-1 | Br5 | YBr3 | +27.8 |
| F2-1 | Br6 | YBr3 | +38.6 |
| F2-1 | Br7 | YBr3 | -244.6 |
| F2-1 | Br8 | YBr3 | -25.9 |
| F2-1 | Br9 | YBr3 | -170.7 |
| F2-1 | Br10 | YBr3 | -51.5 |
| F2-1 | Br11 | YBr3 | +24.1 |
| F2-1 | Br12 | YBr3 | -132.4 |
| F2-1 | Br13 | YBr3 | -9.4 |
| F2-1 | Br14 | YBr3 | +12.2 |
| F2-1 | Br15 | YBr3 | -170.3 |
| F2-1 | Br16 | YBr3 | -270.0 |
| F2-1 | Br17 | YBr3 | -212.3 |
| F2-1 | Br18 | YBr3 | -177.4 |
| F2-1 | Br19 | YBr3 | -10.5 |
| F2-1 | Br20 | YBr3 | -11.7 |
| F2-1 | Br21 | YBr3 | +56.8 |
| F2-1 | Br22 | YBr3 | -32.9 |
| F2-1 | Br23 | YBr3 | -6.3 |
| F2-1 | Br24 | YBr3 | +19.0 |
| F2-1 | Br25 | YBr3 | +33.6 |
| F2-1 | Br26 | YBr3 | +14.0 |
| F2-1 | Br27 | YBr3 | -76.7 |
| F2-1 | Br28 | YBr3 | -112.9 |
| F2-1 | Br29 | YBr3 | -376.3 |
| F2-1 | Br30 | YBr3 | -248.6 |
| F2-1 | Br31 | YBr3 | -207.9 |
| F2-1 | Br32 | YBr3 | -318.3 |
| F2-1 | Br33 | YBr3 | -38.3 |
| F2-1 | Br34 | YBr3 | -150.7 |
| F2-1 | Br35 | YBr3 | -162.3 |
| F2-1 | Br36 | YBr3 | -21.7 |
| F2-1 | Br37 | YBr3 | +28.0 |
| F2-1 | Br38 | YBr3 | -40.1 |
| F2-1 | Br39 | YBr3 | -63.7 |
| F2-1 | Br40 | YBr3 | +0.3 |
| F2-1 | Br41 | YBr3 | -61.8 |
| F2-1 | Br42 | YBr3 | -41.0 |
| AgBr | Br1 | YBr3 | -572.9 ± 3.0 |
| F2-1 | Y1 | YBr3 | +25.4 |
| F2-1 | Y2 | YBr3 | +16.1 |
| F2-1 | Y3 | YBr3 | -3.2 |
| F2-1 | Y4 | YBr3 | -1.1 |
| F2-1 | Y5 | YBr3 | -25.7 |
| F2-1 | Y6 | YBr3 | +13.6 |
| F2-1 | Y7 | YBr3 | +15.3 |
| F2-1 | Y8 | YBr3 | +8.1 |
| F2-1 | Y9 | YBr3 | +27.0 |
| F2-1 | Y10 | YBr3 | +31.6 |
| F2-1 | Y11 | YBr3 | -2.1 |
| F2-1 | Y12 | YBr3 | -6.9 |
| F2-1 | Ag1 | AgBr | +192.6 |
| F2-1 | Ag2 | AgBr | +200.2 |

### Pictures

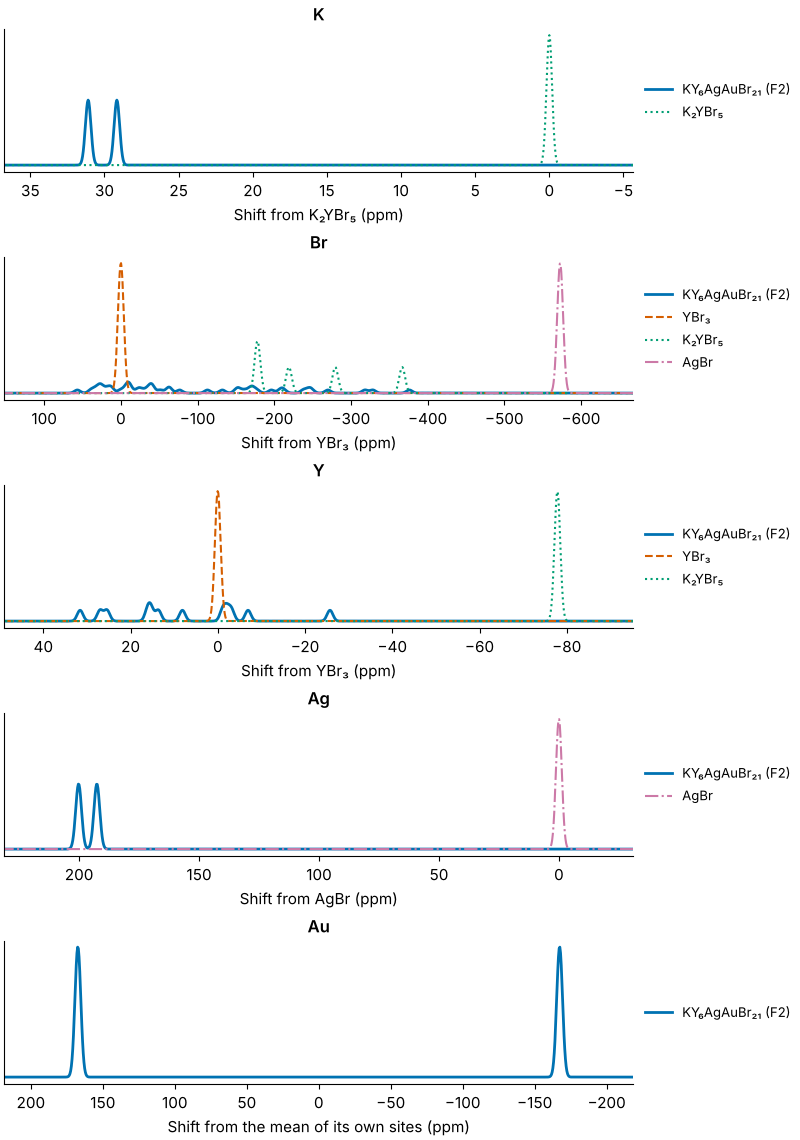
The isotropic NMR lines of KY6AgAuBr21 (F2) and of its competing phases, as fast spinning would leave them, in r²SCAN-L. Areas follow the numbers of atoms. The widths are only for drawing, and quadrupolar shifts and broadening are left out.

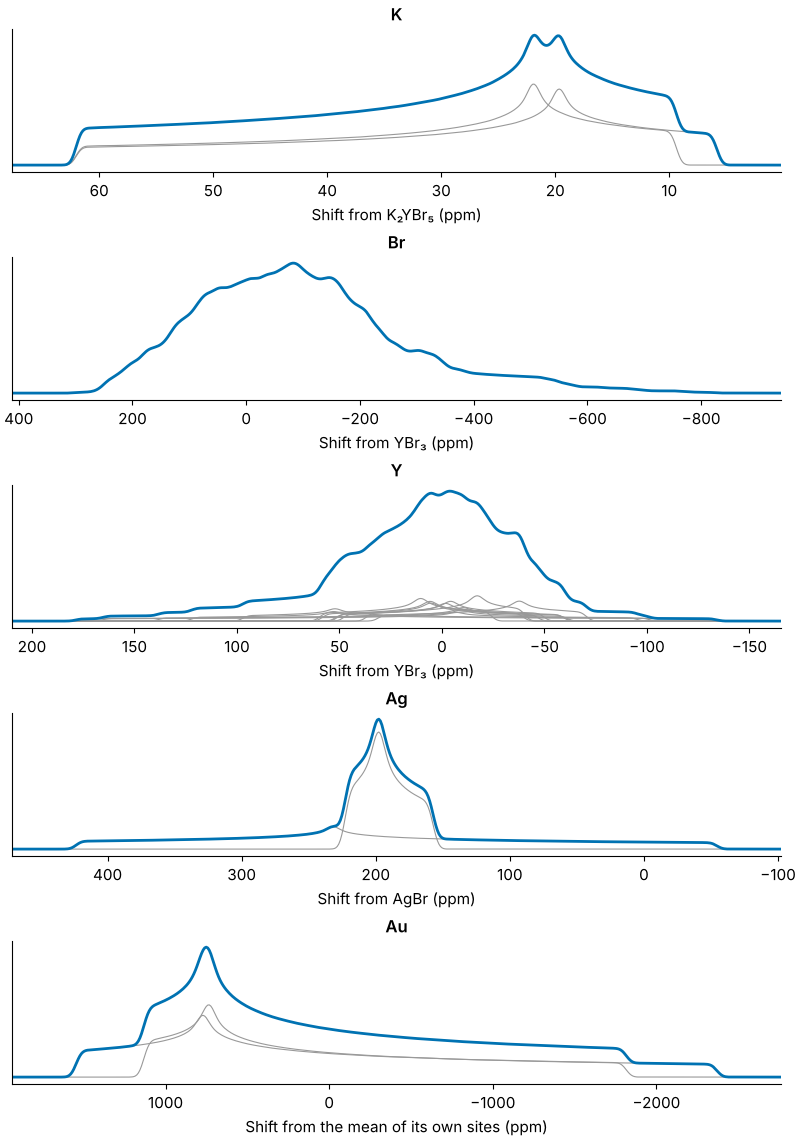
The lines of a powder of KY6AgAuBr21 (F2-1) at rest, from the shieldings' anisotropy alone. Thick lines are the sums, and thin ones single sites. Quadrupolar and dipolar broadening are left out.

### Wall times

Each is the whole time from the start to the converged result. Like runs can differ several times over from one machine to another.

```
VASP, r²SCAN-L, NMR shieldings, KY6AgAuBr21 (F2-1), 60 atoms, 600 eV, 2 k-points: 297.9 min on 16 virtual CPU cores (AMD EPYC)
VASP, r²SCAN-L, NMR shieldings, YBr3, 8 atoms, 600 eV, 96 k-points: 52.6 min on 16 virtual CPU cores (AMD EPYC)
VASP, r²SCAN-L, NMR shieldings, YBr3, 8 atoms, 600 eV, 27 k-points: 10.8 min on 16 virtual CPU cores (AMD EPYC)
VASP, r²SCAN-L, NMR shieldings, AgBr, 2 atoms, 600 eV, 864 k-points: 1.6 min on 16 virtual CPU cores (AMD EPYC)
VASP, r²SCAN-L, NMR shieldings, AgBr, 2 atoms, 600 eV, 500 k-points: 6.5 min on 16 virtual CPU cores (AMD EPYC)
```

## Core-level photoemission of KY6AgAuBr21, polymorph F2

A core electron's binding energy is the cost of taking it out, and has two parts. The first is the depth of its level in the ground state, which follows the electrostatic potential at the atom. The second is the energy that the other electrons gain as they screen the hole. The second's change between crystals can outweigh the first's, so both are calculated. What the hole adds to the depth is E(hole) − E(ground) + the level in that supercell + the images' correction, or in a metal less the Fermi level in place of that correction. Softer PAW files move the zero of all levels, so a supercell's level differs from that in the crystal's own cell.

The depths come from the crystal's own cell, in r²SCAN at a cutoff of 500 eV, on the structure that r²SCAN+rVV10 relaxed. They are repeated in LAK, a meta-GGA of another design, for an error bar. A level includes exchange and correlation, and feels the potential over its own shell, so its shifts differ from shell to shell, and from those of the electrostatic potential at the core. The holes are made one at a time in supercells, in the same functional at 450 eV with the atoms held, and with softer PAW files for the atoms that only screen. They are made on sites that are picked to differ in depth and in neighbours, and each other site takes the screening of the one that is most like it in both.

Every energy with a hole holds a constant of that atom's PAW file, so the sums below aren't binding energies, and only their differences between crystals or sites have meaning. Each crystal's energies are counted from its own valence top, or from its Fermi level if it has no gap. A spectrometer counts from the Fermi level, whose place in a gap depends on the sample, so a measurement would shift all of one insulator's lines together, and their spacings are the safer test. Spin–orbit partners, multiplets and satellites aren't calculated.

Orderings of polymorph F2: F2-1, P1, 60 atoms, standing for orderings with 68% of the polymorph's weight at 300 K; F2-2, P1, 60 atoms, standing for orderings with 32% of the polymorph's weight at 300 K. Taken as metals: Au.

They made up the lowest mixture of competing phases at 0 K in the learned potential of the structure search. DFT may favour another mixture, so a sample that split could hold other phases, with other spectra.

### KY6AgAuBr21, polymorph F2, ordering F2-1

Within 0.02 Å its space group is P1, and its cell of 60 atoms has these vectors in Å, which fix x, y and z: a₁ = (10.9330, -0.0430, 0.0378); a₂ = (3.0732, 11.8318, 0.0160); a₃ = (1.7049, 1.8060, 15.5399). Each atom's number in VASP's tables for this cell (a supercell has its own), its site and its fractional coordinates are:

(This output is printed above, under “Field gradients at the nuclei of KY6AgAuBr21, polymorph F2”.)

(This table is printed above, under “NMR shieldings of KY6AgAuBr21, polymorph F2”.)

The ground state in r²SCAN, on a 2×2×2 mesh, where the highest filled level is at 0.0307 and the lowest empty one at 3.1719 eV. Its core levels, by atom, are:

```
       N       E                     dE             d eps       ncg     rms          rms(c)
DAV:  13    -0.106886063239E+04    0.10661E-04   -0.42285E-06  3600   0.190E-02
   1 F= -.10688606E+04 E0= -.10688606E+04  d E =-.691931E-23

the core state eigenenergies are
   1-  1s  -3553.6161  2s   -358.1298  2p   -285.0827
   2-  1s  -3553.7441  2s   -358.2574  2p   -285.2104
   3-  1s -13386.2027  2s  -1751.7074  2p  -1548.7160  3s   -241.8323  3p   -176.4812
       3d    -67.8969
   4-  1s -13386.1744  2s  -1751.6850  2p  -1548.6929  3s   -241.8193  3p   -176.4685
       3d    -67.8852
   5-  1s -13387.1010  2s  -1752.5941  2p  -1549.6039  3s   -242.7148  3p   -177.3634
       3d    -68.7770
   6-  1s -13386.0051  2s  -1751.5111  2p  -1548.5196  3s   -241.6382  3p   -176.2873
       3d    -67.7032
   7-  1s -13386.7507  2s  -1752.2660  2p  -1549.2733  3s   -242.4065  3p   -177.0560
       3d    -68.4735
   8-  1s -13386.8385  2s  -1752.3553  2p  -1549.3623  3s   -242.4995  3p   -177.1491
       3d    -68.5669
   9-  1s -13387.2000  2s  -1752.7138  2p  -1549.7212  3s   -242.8566  3p   -177.5061
       3d    -68.9233
  10-  1s -13386.6282  2s  -1752.1457  2p  -1549.1527  3s   -242.2903  3p   -176.9398
       3d    -68.3577
  11-  1s -13387.0190  2s  -1752.5416  2p  -1549.5479  3s   -242.6945  3p   -177.3444
       3d    -68.7630
  12-  1s -13386.6783  2s  -1752.1980  2p  -1549.2047  3s   -242.3466  3p   -176.9963
       3d    -68.4144
  13-  1s -13386.6706  2s  -1752.1880  2p  -1549.1949  3s   -242.3328  3p   -176.9824
       3d    -68.4002
  14-  1s -13386.9735  2s  -1752.4888  2p  -1549.4961  3s   -242.6287  3p   -177.2781
       3d    -68.6956
  15-  1s -13386.7357  2s  -1752.2519  2p  -1549.2590  3s   -242.3944  3p   -177.0439
       3d    -68.4616
  16-  1s -13386.6984  2s  -1752.2144  2p  -1549.2216  3s   -242.3567  3p   -177.0062
       3d    -68.4238
  17-  1s -13386.1284  2s  -1751.6480  2p  -1548.6548  3s   -241.7934  3p   -176.4431
       3d    -67.8612
  18-  1s -13386.5507  2s  -1752.0631  2p  -1549.0707  3s   -242.2023  3p   -176.8516
       3d    -68.2685
  19-  1s -13386.3196  2s  -1751.8322  2p  -1548.8398  3s   -241.9695  3p   -176.6188
       3d    -68.0358
  20-  1s -13386.2420  2s  -1751.7605  2p  -1548.7674  3s   -241.9038  3p   -176.5534
       3d    -67.9713
  21-  1s -13386.5189  2s  -1752.0358  2p  -1549.0429  3s   -242.1793  3p   -176.8289
       3d    -68.2466
  22-  1s -13386.7983  2s  -1752.3171  2p  -1549.3239  3s   -242.4651  3p   -177.1148
       3d    -68.5328
  23-  1s -13386.8082  2s  -1752.3251  2p  -1549.3321  3s   -242.4693  3p   -177.1189
       3d    -68.5366
  24-  1s -13386.7609  2s  -1752.2790  2p  -1549.2859  3s   -242.4246  3p   -177.0742
       3d    -68.4922
  25-  1s -13386.7424  2s  -1752.2591  2p  -1549.2662  3s   -242.4025  3p   -177.0520
       3d    -68.4697
  26-  1s -13386.5786  2s  -1752.0968  2p  -1549.1037  3s   -242.2432  3p   -176.8929
       3d    -68.3108
  27-  1s -13386.6922  2s  -1752.2087  2p  -1549.2158  3s   -242.3516  3p   -177.0011
       3d    -68.4188
  28-  1s -13386.9941  2s  -1752.5107  2p  -1549.5178  3s   -242.6547  3p   -177.3043
       3d    -68.7220
  29-  1s -13386.8921  2s  -1752.4079  2p  -1549.4152  3s   -242.5490  3p   -177.1985
       3d    -68.6160
  30-  1s -13386.9076  2s  -1752.4235  2p  -1549.4307  3s   -242.5643  3p   -177.2138
       3d    -68.6313
  31-  1s -13387.3175  2s  -1752.8072  2p  -1549.8174  3s   -242.9203  3p   -177.5687
       3d    -68.9818
  32-  1s -13387.3226  2s  -1752.8172  2p  -1549.8266  3s   -242.9426  3p   -177.5914
       3d    -69.0052
  33-  1s -13386.6566  2s  -1752.1647  2p  -1549.1728  3s   -242.2959  3p   -176.9451
       3d    -68.3613
  34-  1s -13387.4729  2s  -1752.9627  2p  -1549.9729  3s   -243.0786  3p   -177.7271
       3d    -69.1402
  35-  1s -13386.6011  2s  -1752.1181  2p  -1549.1252  3s   -242.2616  3p   -176.9112
       3d    -68.3289
  36-  1s -13387.0039  2s  -1752.5196  2p  -1549.5268  3s   -242.6600  3p   -177.3094
       3d    -68.7269
  37-  1s -13386.8032  2s  -1752.3263  2p  -1549.3325  3s   -242.4803  3p   -177.1302
       3d    -68.5489
  38-  1s -13386.5101  2s  -1752.0279  2p  -1549.0348  3s   -242.1731  3p   -176.8227
       3d    -68.2406
  39-  1s -13386.7553  2s  -1752.2757  2p  -1549.2823  3s   -242.4269  3p   -177.0767
       3d    -68.4950
  40-  1s -13386.6544  2s  -1752.1717  2p  -1549.1787  3s   -242.3158  3p   -176.9653
       3d    -68.3831
  41-  1s -13386.4876  2s  -1752.0032  2p  -1549.0104  3s   -242.1434  3p   -176.7929
       3d    -68.2104
  42-  1s -13386.6623  2s  -1752.1800  2p  -1549.1869  3s   -242.3249  3p   -176.9745
       3d    -68.3924
  43-  1s -13386.8111  2s  -1752.3283  2p  -1549.3353  3s   -242.4722  3p   -177.1218
       3d    -68.5395
  44-  1s -13386.8126  2s  -1752.3296  2p  -1549.3367  3s   -242.4734  3p   -177.1229
       3d    -68.5407
  45-  1s -16947.5216  2s  -2336.5163  2p  -2084.6470  3s   -377.0927  3p   -294.0985
       3d   -157.0789
  46-  1s -16947.6705  2s  -2336.6645  2p  -2084.7953  3s   -377.2377  3p   -294.2434
       3d   -157.2239
  47-  1s -16947.6377  2s  -2336.6306  2p  -2084.7616  3s   -377.2011  3p   -294.2069
       3d   -157.1874
  48-  1s -16947.5507  2s  -2336.5456  2p  -2084.6763  3s   -377.1205  3p   -294.1264
       3d   -157.1068
  49-  1s -16947.7817  2s  -2336.7710  2p  -2084.9024  3s   -377.3376  3p   -294.3432
       3d   -157.3237
  50-  1s -16947.4217  2s  -2336.4138  2p  -2084.5448  3s   -376.9865  3p   -293.9923
       3d   -156.9726
  51-  1s -16947.7485  2s  -2336.7437  2p  -2084.8745  3s   -377.3186  3p   -294.3245
       3d   -157.3049
  52-  1s -16947.6251  2s  -2336.6200  2p  -2084.7508  3s   -377.1948  3p   -294.2006
       3d   -157.1811
  53-  1s -16947.2395  2s  -2336.2315  2p  -2084.3624  3s   -376.8062  3p   -293.8120
       3d   -156.7922
  54-  1s -16947.3952  2s  -2336.3902  2p  -2084.5208  3s   -376.9677  3p   -293.9735
       3d   -156.9538
  55-  1s -16947.5562  2s  -2336.5516  2p  -2084.6823  3s   -377.1274  3p   -294.1332
       3d   -157.1137
  56-  1s -16947.7829  2s  -2336.7753  2p  -2084.9065  3s   -377.3447  3p   -294.3504
       3d   -157.3310
  57-  1s -25429.3198  2s  -3762.7050  2p  -3380.3763  3s   -695.4484  3p   -568.6161
       3d   -368.5520
  58-  1s -25430.0399  2s  -3763.4365  2p  -3381.1074  3s   -696.1771  3p   -569.3449
       3d   -369.2816
  59-  1s -80958.8616  2s -14324.9000  2p -12391.7161  3s  -3398.8047  3p  -2836.5068
       3d  -2237.7543  4s   -747.2627  4p   -561.8338  4d   -338.9431  4f    -91.1877
  60-  1s -80958.5246  2s -14324.5612  2p -12391.3774  3s  -3398.4659  3p  -2836.1680
       3d  -2237.4154  4s   -746.9245  4p   -561.4956  4d   -338.6049  4f    -90.8496
```

The ground state in LAK, on a 2×2×2 mesh, where the highest filled level is at 0.0900 and the lowest empty one at 3.3537 eV. Its core levels, by atom, are:

```
       N       E                     dE             d eps       ncg     rms          rms(c)
DAV:  13     0.989823894231E+03    0.50696E-05   -0.67037E-06  3568   0.281E-02
   1 F= 0.98982389E+03 E0= 0.98982389E+03  d E =-.257680E-43

the core state eigenenergies are
   1-  1s  -3559.6129  2s   -361.0832  2p   -288.0784
   2-  1s  -3559.7419  2s   -361.2118  2p   -288.2071
   3-  1s -13401.2113  2s  -1759.4603  2p  -1557.3065  3s   -245.5486  3p   -179.9139
       3d    -70.6318
   4-  1s -13401.1935  2s  -1759.4475  2p  -1557.2931  3s   -245.5436  3p   -179.9091
       3d    -70.6277
   5-  1s -13402.1029  2s  -1760.3436  2p  -1558.1903  3s   -246.4314  3p   -180.7965
       3d    -71.5123
   6-  1s -13401.0291  2s  -1759.2787  2p  -1557.1249  3s   -245.3679  3p   -179.7332
       3d    -70.4512
   7-  1s -13401.7945  2s  -1760.0511  2p  -1557.8964  3s   -246.1502  3p   -180.5157
       3d    -71.2346
   8-  1s -13401.8771  2s  -1760.1365  2p  -1557.9814  3s   -246.2417  3p   -180.6074
       3d    -71.3268
   9-  1s -13402.2118  2s  -1760.4709  2p  -1558.3156  3s   -246.5785  3p   -180.9442
       3d    -71.6637
  10-  1s -13401.6738  2s  -1759.9331  2p  -1557.7781  3s   -246.0372  3p   -180.4029
       3d    -71.1222
  11-  1s -13402.0617  2s  -1760.3257  2p  -1558.1700  3s   -246.4373  3p   -180.8031
       3d    -71.5230
  12-  1s -13401.7173  2s  -1759.9787  2p  -1557.8233  3s   -246.0864  3p   -180.4521
       3d    -71.1718
  13-  1s -13401.7191  2s  -1759.9781  2p  -1557.8230  3s   -246.0820  3p   -180.4477
       3d    -71.1669
  14-  1s -13402.0242  2s  -1760.2807  2p  -1558.1260  3s   -246.3790  3p   -180.7445
       3d    -71.4633
  15-  1s -13401.7848  2s  -1760.0419  2p  -1557.8871  3s   -246.1423  3p   -180.5079
       3d    -71.2269
  16-  1s -13401.7448  2s  -1760.0021  2p  -1557.8473  3s   -246.1030  3p   -180.4687
       3d    -71.1877
  17-  1s -13401.1893  2s  -1759.4485  2p  -1557.2936  3s   -245.5495  3p   -179.9151
       3d    -70.6343
  18-  1s -13401.5626  2s  -1759.8193  2p  -1557.6645  3s   -245.9216  3p   -180.2872
       3d    -71.0062
  19-  1s -13401.3355  2s  -1759.5919  2p  -1557.4372  3s   -245.6915  3p   -180.0570
       3d    -70.7759
  20-  1s -13401.3046  2s  -1759.5629  2p  -1557.4081  3s   -245.6625  3p   -180.0280
       3d    -70.7471
  21-  1s -13401.5576  2s  -1759.8161  2p  -1557.6612  3s   -245.9189  3p   -180.2845
       3d    -71.0037
  22-  1s -13401.8236  2s  -1760.0856  2p  -1557.9301  3s   -246.1955  3p   -180.5613
       3d    -71.2812
  23-  1s -13401.8495  2s  -1760.1084  2p  -1557.9534  3s   -246.2126  3p   -180.5783
       3d    -71.2976
  24-  1s -13401.8067  2s  -1760.0665  2p  -1557.9114  3s   -246.1712  3p   -180.5369
       3d    -71.2562
  25-  1s -13401.7864  2s  -1760.0452  2p  -1557.8902  3s   -246.1486  3p   -180.5142
       3d    -71.2335
  26-  1s -13401.6210  2s  -1759.8811  2p  -1557.7259  3s   -245.9870  3p   -180.3527
       3d    -71.0722
  27-  1s -13401.7353  2s  -1759.9935  2p  -1557.8386  3s   -246.0957  3p   -180.4613
       3d    -71.1805
  28-  1s -13402.0273  2s  -1760.2876  2p  -1558.1323  3s   -246.3943  3p   -180.7601
       3d    -71.4797
  29-  1s -13401.9466  2s  -1760.2037  2p  -1558.0490  3s   -246.3033  3p   -180.6688
       3d    -71.3877
  30-  1s -13401.9602  2s  -1760.2172  2p  -1558.0625  3s   -246.3164  3p   -180.6819
       3d    -71.4008
  31-  1s -13402.3168  2s  -1760.5546  2p  -1558.4017  3s   -246.6359  3p   -181.0009
       3d    -71.7163
  32-  1s -13402.3126  2s  -1760.5557  2p  -1558.4020  3s   -246.6502  3p   -181.0156
       3d    -71.7318
  33-  1s -13401.6621  2s  -1759.9151  2p  -1557.7608  3s   -246.0106  3p   -180.3760
       3d    -71.0945
  34-  1s -13402.4590  2s  -1760.6981  2p  -1558.5449  3s   -246.7842  3p   -181.1494
       3d    -71.8650
  35-  1s -13401.6523  2s  -1759.9107  2p  -1557.7558  3s   -246.0130  3p   -180.3786
       3d    -71.0977
  36-  1s -13402.0536  2s  -1760.3106  2p  -1558.1559  3s   -246.4094  3p   -180.7749
       3d    -71.4938
  37-  1s -13401.8478  2s  -1760.1123  2p  -1557.9565  3s   -246.2251  3p   -180.5909
       3d    -71.3109
  38-  1s -13401.5523  2s  -1759.8117  2p  -1557.6566  3s   -245.9161  3p   -180.2818
       3d    -71.0011
  39-  1s -13401.7892  2s  -1760.0526  2p  -1557.8970  3s   -246.1653  3p   -180.5313
       3d    -71.2513
  40-  1s -13401.7001  2s  -1759.9592  2p  -1557.8042  3s   -246.0629  3p   -180.4285
       3d    -71.1478
  41-  1s -13401.5360  2s  -1759.7928  2p  -1557.6381  3s   -245.8916  3p   -180.2571
       3d    -70.9760
  42-  1s -13401.7134  2s  -1759.9726  2p  -1557.8175  3s   -246.0765  3p   -180.4422
       3d    -71.1615
  43-  1s -13401.8620  2s  -1760.1206  2p  -1557.9656  3s   -246.2233  3p   -180.5889
       3d    -71.3082
  44-  1s -13401.8643  2s  -1760.1223  2p  -1557.9674  3s   -246.2241  3p   -180.5897
       3d    -71.3088
  45-  1s -16964.4086  2s  -2345.3428  2p  -2094.4146  3s   -381.1270  3p   -297.9414
       3d   -160.4961
  46-  1s -16964.5615  2s  -2345.4937  2p  -2094.5659  3s   -381.2729  3p   -298.0872
       3d   -160.6419
  47-  1s -16964.5295  2s  -2345.4602  2p  -2094.5327  3s   -381.2358  3p   -298.0501
       3d   -160.6049
  48-  1s -16964.4446  2s  -2345.3771  2p  -2094.4492  3s   -381.1567  3p   -297.9710
       3d   -160.5257
  49-  1s -16964.6852  2s  -2345.6128  2p  -2094.6855  3s   -381.3860  3p   -298.2002
       3d   -160.7549
  50-  1s -16964.3155  2s  -2345.2456  2p  -2094.3179  3s   -381.0239  3p   -297.8381
       3d   -160.3928
  51-  1s -16964.6469  2s  -2345.5800  2p  -2094.6521  3s   -381.3603  3p   -298.1746
       3d   -160.7294
  52-  1s -16964.5224  2s  -2345.4552  2p  -2094.5273  3s   -381.2354  3p   -298.0498
       3d   -160.6046
  53-  1s -16964.1123  2s  -2345.0448  2p  -2094.1167  3s   -380.8285  3p   -297.6429
       3d   -160.1975
  54-  1s -16964.2659  2s  -2345.2017  2p  -2094.2733  3s   -380.9890  3p   -297.8035
       3d   -160.3581
  55-  1s -16964.4497  2s  -2345.3831  2p  -2094.4551  3s   -381.1642  3p   -297.9786
       3d   -160.5334
  56-  1s -16964.6751  2s  -2345.6054  2p  -2094.6779  3s   -381.3800  3p   -298.1943
       3d   -160.7491
  57-  1s -25450.5734  2s  -3774.3357  2p  -3393.0609  3s   -700.0740  3p   -573.2555
       3d   -373.4473
  58-  1s -25451.2946  2s  -3775.0669  2p  -3393.7918  3s   -700.8056  3p   -573.9872
       3d   -374.1792
  59-  1s -80992.8648  2s -14346.3653  2p -12415.2642  3s  -3408.3751  3p  -2846.6244
       3d  -2249.1959  4s   -751.7759  4p   -566.2875  4d   -343.4392  4f    -95.0412
  60-  1s -80992.5445  2s -14346.0436  2p -12414.9426  3s  -3408.0515  3p  -2846.3008
       3d  -2248.8725  4s   -751.4498  4p   -565.9611  4d   -343.1125  4f    -94.7140
```

A level's depth is the highest filled level less its own energy:

| Site | Shell | Depth in r²SCAN (eV) | Depth in LAK (eV) |
| --- | --- | --- | --- |
| K1 | 2p | 285.113 | 288.168 |
| K2 | 2p | 285.241 | 288.297 |
| Br1 | 3d | 67.928 | 70.722 |
| Br2 | 3d | 67.916 | 70.718 |
| Br3 | 3d | 68.808 | 71.602 |
| Br4 | 3d | 67.734 | 70.541 |
| Br5 | 3d | 68.504 | 71.325 |
| Br6 | 3d | 68.598 | 71.417 |
| Br7 | 3d | 68.954 | 71.754 |
| Br8 | 3d | 68.388 | 71.212 |
| Br9 | 3d | 68.794 | 71.613 |
| Br10 | 3d | 68.445 | 71.262 |
| Br11 | 3d | 68.431 | 71.257 |
| Br12 | 3d | 68.726 | 71.553 |
| Br13 | 3d | 68.492 | 71.317 |
| Br14 | 3d | 68.454 | 71.278 |
| Br15 | 3d | 67.892 | 70.724 |
| Br16 | 3d | 68.299 | 71.096 |
| Br17 | 3d | 68.066 | 70.866 |
| Br18 | 3d | 68.002 | 70.837 |
| Br19 | 3d | 68.277 | 71.094 |
| Br20 | 3d | 68.563 | 71.371 |
| Br21 | 3d | 68.567 | 71.388 |
| Br22 | 3d | 68.523 | 71.346 |
| Br23 | 3d | 68.500 | 71.324 |
| Br24 | 3d | 68.341 | 71.162 |
| Br25 | 3d | 68.450 | 71.270 |
| Br26 | 3d | 68.753 | 71.570 |
| Br27 | 3d | 68.647 | 71.478 |
| Br28 | 3d | 68.662 | 71.491 |
| Br29 | 3d | 69.013 | 71.806 |
| Br30 | 3d | 69.036 | 71.822 |
| Br31 | 3d | 68.392 | 71.184 |
| Br32 | 3d | 69.171 | 71.955 |
| Br33 | 3d | 68.360 | 71.188 |
| Br34 | 3d | 68.758 | 71.584 |
| Br35 | 3d | 68.580 | 71.401 |
| Br36 | 3d | 68.271 | 71.091 |
| Br37 | 3d | 68.526 | 71.341 |
| Br38 | 3d | 68.414 | 71.238 |
| Br39 | 3d | 68.241 | 71.066 |
| Br40 | 3d | 68.423 | 71.252 |
| Br41 | 3d | 68.570 | 71.398 |
| Br42 | 3d | 68.571 | 71.399 |
| Y1 | 3d | 157.110 | 160.586 |
| Y2 | 3d | 157.255 | 160.732 |
| Y3 | 3d | 157.218 | 160.695 |
| Y4 | 3d | 157.137 | 160.616 |
| Y5 | 3d | 157.354 | 160.845 |
| Y6 | 3d | 157.003 | 160.483 |
| Y7 | 3d | 157.336 | 160.819 |
| Y8 | 3d | 157.212 | 160.695 |
| Y9 | 3d | 156.823 | 160.287 |
| Y10 | 3d | 156.984 | 160.448 |
| Y11 | 3d | 157.144 | 160.623 |
| Y12 | 3d | 157.362 | 160.839 |
| Ag1 | 3d | 368.583 | 373.537 |
| Ag2 | 3d | 369.312 | 374.269 |
| Au1 | 4f | 91.218 | 95.131 |
| Au2 | 4f | 90.880 | 94.804 |

Its holes are made in a supercell of 60 atoms, in which a hole's images lie at least 10.9 Å away. The electron leaves the cell, whose charge a uniform background cancels.

The charge's images are screened by the electrons' permittivity, which r²SCAN gives, for independent particles and at zero frequency, as:

```
  frequency dependent      REAL DIELECTRIC FUNCTION (independent particle, no local field effects) density-density
     E(ev)        X           Y           Z
  ------------------------------------------------
    0.000000    3.735763    3.703236    3.773056
```

Only the diagonal is shown and used.

With it, Ewald's sum for a point charge in this supercell gives 0.419 eV, which the images have taken off the hole's energy and is added back.

A hole in K1's 2p shell, on a 2×2×1 mesh. The settings with the hole are below, and then the last cycles without it and with it.

```
ENCUT = 450
LREAL = Auto
NBANDS = 252
ISMEAR = 0
SIGMA = 0.03
NELECT = 486.0
METAGGA = R2SCAN
ICORELEVEL = 2
CLNT = 1
CLN = 2
CLL = 1
CLZ = 1

       N       E                     dE             d eps       ncg     rms          rms(c)
DAV:   7    -0.107175851657E+04    0.25892E-03   -0.64942E-03  2280   0.138E-01    0.409E-01
DAV:   8    -0.107175853370E+04   -0.17129E-04   -0.54188E-04  2352   0.677E-02
   1 F= -.10717585E+04 E0= -.10717585E+04  d E =-.209035E-12
the core state eigenenergies are
   1-  1s  -3553.6393  2s   -358.1564  2p   -285.1090

       N       E                     dE             d eps       ncg     rms          rms(c)
DAV:  15    -0.120977244589E+04    0.13654E-03   -0.79766E-04  2468   0.725E-02    0.104E-01
DAV:  16    -0.120977239909E+04    0.46807E-04   -0.14851E-04  1304   0.317E-02
   1 F= -.12097724E+04 E0= -.12097724E+04  d E =-.459052E-11
```

VASP's list of core levels for the supercell without the hole has it at -285.1090 eV. So the hole adds (-1209.772) − (-1071.759) + (-285.109) + 0.419 = -422.704 eV to the level's depth.

A hole in K2's 2p shell, on a 2×2×1 mesh. The settings with the hole are below, and then the last cycles without it and with it.

```
ENCUT = 450
LREAL = Auto
NBANDS = 252
ISMEAR = 0
SIGMA = 0.03
NELECT = 486.0
METAGGA = R2SCAN
ICORELEVEL = 2
CLNT = 1
CLN = 2
CLL = 1
CLZ = 1

       N       E                     dE             d eps       ncg     rms          rms(c)
DAV:   7    -0.107175893306E+04    0.10278E-03   -0.52699E-03  2424   0.127E-01    0.401E-01
DAV:   8    -0.107175892671E+04    0.63488E-05   -0.29039E-04  1712   0.562E-02
   1 F= -.10717589E+04 E0= -.10717589E+04  d E =-.783175E-12
the core state eigenenergies are
   1-  1s  -3553.7708  2s   -358.2870  2p   -285.2397

       N       E                     dE             d eps       ncg     rms          rms(c)
DAV:  16    -0.120965004387E+04    0.22728E-03   -0.59622E-04  2400   0.878E-02    0.102E-01
DAV:  17    -0.120965004169E+04    0.21712E-05   -0.57180E-04  2208   0.486E-02
   1 F= -.12096500E+04 E0= -.12096500E+04  d E =-.659944E-22
```

VASP's list of core levels for the supercell without the hole has it at -285.2397 eV. So the hole adds (-1209.650) − (-1071.759) + (-285.240) + 0.419 = -422.712 eV to the level's depth.

A hole in Br2's 3d shell, on a 2×2×1 mesh. The settings with the hole are below, and then the last cycles without it and with it.

```
ENCUT = 450
LREAL = Auto
NBANDS = 251
ISMEAR = 0
SIGMA = 0.03
METAGGA = R2SCAN
ICORELEVEL = 2
CLNT = 2
CLN = 3
CLL = 2
CLZ = 1
NELECT = 484.0

       N       E                     dE             d eps       ncg     rms          rms(c)
DAV:   7    -0.106923865269E+04    0.34855E-03   -0.21209E-03  2144   0.845E-02    0.454E-01
DAV:   8    -0.106923861526E+04    0.37433E-04   -0.21316E-04  1456   0.271E-02
   1 F= -.10692386E+04 E0= -.10692386E+04  d E =-.134180E-12
the core state eigenenergies are
   3-  1s -13386.2982  2s  -1751.8087  2p  -1548.8165  3s   -241.9428  3p   -176.5920
       3d    -68.0087

       N       E                     dE             d eps       ncg     rms          rms(c)
DAV:  15    -0.113551182382E+04    0.10516E-05   -0.65418E-04  2120   0.433E-02    0.122E-01
DAV:  16    -0.113551181713E+04    0.66911E-05   -0.46460E-05  1152   0.159E-02
   1 F= -.11355118E+04 E0= -.11355118E+04  d E =-.886321E-26
```

VASP's list of core levels for the supercell without the hole has it at -68.0087 eV. So the hole adds (-1135.512) − (-1069.239) + (-68.009) + 0.419 = -133.863 eV to the level's depth.

A hole in Br4's 3d shell, on a 2×2×1 mesh. The settings with the hole are below, and then the last cycles without it and with it.

```
ENCUT = 450
LREAL = Auto
NBANDS = 251
ISMEAR = 0
SIGMA = 0.03
METAGGA = R2SCAN
ICORELEVEL = 2
CLNT = 2
CLN = 3
CLL = 2
CLZ = 1
NELECT = 484.0

       N       E                     dE             d eps       ncg     rms          rms(c)
DAV:   7    -0.106923874334E+04    0.32272E-03   -0.20783E-03  2144   0.834E-02    0.445E-01
DAV:   8    -0.106923870827E+04    0.35066E-04   -0.20025E-04  1432   0.265E-02
   1 F= -.10692387E+04 E0= -.10692387E+04  d E =-.115259E-12
the core state eigenenergies are
   3-  1s -13386.1349  2s  -1751.6400  2p  -1548.6486  3s   -241.7657  3p   -176.4146
       3d    -67.8304

       N       E                     dE             d eps       ncg     rms          rms(c)
DAV:  14    -0.113571557442E+04   -0.26977E-03   -0.48942E-03  2136   0.119E-01    0.122E-01
DAV:  15    -0.113571553844E+04    0.35980E-04   -0.36692E-04  1976   0.378E-02
   1 F= -.11357155E+04 E0= -.11357155E+04  d E =-.201252E-24
```

VASP's list of core levels for the supercell without the hole has it at -67.8304 eV. So the hole adds (-1135.716) − (-1069.239) + (-67.830) + 0.419 = -133.888 eV to the level's depth.

A hole in Br7's 3d shell, on a 2×2×1 mesh. The settings with the hole are below, and then the last cycles without it and with it.

```
ENCUT = 450
LREAL = Auto
NBANDS = 251
ISMEAR = 0
SIGMA = 0.03
METAGGA = R2SCAN
ICORELEVEL = 2
CLNT = 2
CLN = 3
CLL = 2
CLZ = 1
NELECT = 484.0

       N       E                     dE             d eps       ncg     rms          rms(c)
DAV:   7    -0.106923927723E+04    0.33054E-03   -0.21080E-03  2144   0.841E-02    0.450E-01
DAV:   8    -0.106923924176E+04    0.35472E-04   -0.20585E-04  1448   0.267E-02
   1 F= -.10692392E+04 E0= -.10692392E+04  d E =-.180721E-12
the core state eigenenergies are
   3-  1s -13387.3283  2s  -1752.8420  2p  -1549.8493  3s   -242.9847  3p   -177.6342
       3d    -69.0513

       N       E                     dE             d eps       ncg     rms          rms(c)
DAV:  16    -0.113453224641E+04    0.14873E-03   -0.42436E-04  1824   0.795E-02    0.597E-02
DAV:  17    -0.113453224634E+04    0.76434E-07   -0.39423E-04  1808   0.378E-02
   1 F= -.11345322E+04 E0= -.11345322E+04  d E =-.534930E-25
```

VASP's list of core levels for the supercell without the hole has it at -69.0513 eV. So the hole adds (-1134.532) − (-1069.239) + (-69.051) + 0.419 = -133.925 eV to the level's depth.

A hole in Br9's 3d shell, on a 2×2×1 mesh. The settings with the hole are below, and then the last cycles without it and with it.

```
ENCUT = 450
LREAL = Auto
NBANDS = 251
ISMEAR = 0
SIGMA = 0.03
METAGGA = R2SCAN
ICORELEVEL = 2
CLNT = 2
CLN = 3
CLL = 2
CLZ = 1
NELECT = 484.0

       N       E                     dE             d eps       ncg     rms          rms(c)
DAV:   7    -0.106923837931E+04    0.29355E-03   -0.20146E-03  2144   0.818E-02    0.437E-01
DAV:   8    -0.106923834749E+04    0.31814E-04   -0.18617E-04  1408   0.258E-02
   1 F= -.10692383E+04 E0= -.10692383E+04  d E =-.179232E-12
the core state eigenenergies are
   3-  1s -13387.1598  2s  -1752.6803  2p  -1549.6869  3s   -242.8297  3p   -177.4794
       3d    -68.8978

       N       E                     dE             d eps       ncg     rms          rms(c)
DAV:  16    -0.113453967470E+04    0.14908E-03   -0.32266E-04  1832   0.775E-02    0.542E-02
DAV:  17    -0.113453964757E+04    0.27122E-04   -0.47128E-04  1872   0.450E-02
   1 F= -.11345396E+04 E0= -.11345396E+04  d E =-.605292E-14
```

VASP's list of core levels for the supercell without the hole has it at -68.8978 eV. So the hole adds (-1134.540) − (-1069.238) + (-68.898) + 0.419 = -133.780 eV to the level's depth.

A hole in Br14's 3d shell, on a 2×2×1 mesh. The settings with the hole are below, and then the last cycles without it and with it.

```
ENCUT = 450
LREAL = Auto
NBANDS = 251
ISMEAR = 0
SIGMA = 0.03
METAGGA = R2SCAN
ICORELEVEL = 2
CLNT = 2
CLN = 3
CLL = 2
CLZ = 1
NELECT = 484.0

       N       E                     dE             d eps       ncg     rms          rms(c)
DAV:   7    -0.106923885043E+04    0.32898E-03   -0.20921E-03  2144   0.838E-02    0.450E-01
DAV:   8    -0.106923881556E+04    0.34876E-04   -0.20447E-04  1432   0.267E-02
   1 F= -.10692388E+04 E0= -.10692388E+04  d E =-.153389E-12
the core state eigenenergies are
   3-  1s -13386.8134  2s  -1752.3303  2p  -1549.3374  3s   -242.4742  3p   -177.1238
       3d    -68.5416

       N       E                     dE             d eps       ncg     rms          rms(c)
DAV:  16    -0.113488822930E+04    0.57658E-04   -0.12630E-03  1944   0.614E-02    0.105E-01
DAV:  17    -0.113488822675E+04    0.25521E-05   -0.89042E-05  1288   0.209E-02
   1 F= -.11348882E+04 E0= -.11348882E+04  d E =-.599621E-36
```

VASP's list of core levels for the supercell without the hole has it at -68.5416 eV. So the hole adds (-1134.888) − (-1069.239) + (-68.542) + 0.419 = -133.772 eV to the level's depth.

A hole in Br18's 3d shell, on a 2×2×1 mesh. The settings with the hole are below, and then the last cycles without it and with it.

```
ENCUT = 450
LREAL = Auto
NBANDS = 251
ISMEAR = 0
SIGMA = 0.03
METAGGA = R2SCAN
ICORELEVEL = 2
CLNT = 2
CLN = 3
CLL = 2
CLZ = 1
NELECT = 484.0

       N       E                     dE             d eps       ncg     rms          rms(c)
DAV:   7    -0.106923812653E+04    0.29744E-03   -0.19728E-03  2136   0.811E-02    0.435E-01
DAV:   8    -0.106923809205E+04    0.34476E-04   -0.19061E-04  1416   0.260E-02
   1 F= -.10692381E+04 E0= -.10692381E+04  d E =-.176242E-12
the core state eigenenergies are
   3-  1s -13386.3836  2s  -1751.9000  2p  -1548.9071  3s   -242.0398  3p   -176.6893
       3d    -68.1070

       N       E                     dE             d eps       ncg     rms          rms(c)
DAV:  15    -0.113526944209E+04   -0.74147E-04   -0.35624E-03  2448   0.105E-01    0.113E-01
DAV:  16    -0.113526945272E+04   -0.10633E-04   -0.29441E-04  1800   0.319E-02
   1 F= -.11352695E+04 E0= -.11352695E+04  d E =-.622869E-11
```

VASP's list of core levels for the supercell without the hole has it at -68.1070 eV. So the hole adds (-1135.269) − (-1069.238) + (-68.107) + 0.419 = -133.719 eV to the level's depth.

A hole in Br31's 3d shell, on a 2×2×1 mesh. The settings with the hole are below, and then the last cycles without it and with it.

```
ENCUT = 450
LREAL = Auto
NBANDS = 251
ISMEAR = 0
SIGMA = 0.03
METAGGA = R2SCAN
ICORELEVEL = 2
CLNT = 2
CLN = 3
CLL = 2
CLZ = 1
NELECT = 484.0

       N       E                     dE             d eps       ncg     rms          rms(c)
DAV:   7    -0.106923785458E+04    0.30144E-03   -0.19991E-03  2144   0.817E-02    0.438E-01
DAV:   8    -0.106923782024E+04    0.34340E-04   -0.19396E-04  1416   0.261E-02
   1 F= -.10692378E+04 E0= -.10692378E+04  d E =-.138153E-12
the core state eigenenergies are
   3-  1s -13386.8256  2s  -1752.3281  2p  -1549.3370  3s   -242.4500  3p   -177.0988
       3d    -68.5143

       N       E                     dE             d eps       ncg     rms          rms(c)
DAV:  14    -0.113511220589E+04   -0.22968E-03   -0.62379E-03  2136   0.148E-01    0.156E-01
DAV:  15    -0.113511218462E+04    0.21269E-04   -0.58236E-04  2168   0.383E-02
   1 F= -.11351122E+04 E0= -.11351122E+04  d E =-.795258E-14
```

VASP's list of core levels for the supercell without the hole has it at -68.5143 eV. So the hole adds (-1135.112) − (-1069.238) + (-68.514) + 0.419 = -133.970 eV to the level's depth.

A hole in Br32's 3d shell, on a 2×2×1 mesh. The settings with the hole are below, and then the last cycles without it and with it.

```
ENCUT = 450
LREAL = Auto
NBANDS = 251
ISMEAR = 0
SIGMA = 0.03
METAGGA = R2SCAN
ICORELEVEL = 2
CLNT = 2
CLN = 3
CLL = 2
CLZ = 1
NELECT = 484.0

       N       E                     dE             d eps       ncg     rms          rms(c)
DAV:   7    -0.106923974418E+04    0.35380E-03   -0.21404E-03  2144   0.848E-02    0.459E-01
DAV:   8    -0.106923970437E+04    0.39805E-04   -0.21629E-04  1464   0.274E-02
   1 F= -.10692397E+04 E0= -.10692397E+04  d E =-.129262E-12
the core state eigenenergies are
   3-  1s -13387.6376  2s  -1753.1233  2p  -1550.1340  3s   -243.2323  3p   -177.8805
       3d    -69.2931

       N       E                     dE             d eps       ncg     rms          rms(c)
DAV:  17    -0.113453259101E+04    0.14562E-04   -0.66707E-04  1952   0.462E-02    0.728E-02
DAV:  18    -0.113453258500E+04    0.60194E-05   -0.64760E-05  1152   0.173E-02
   1 F= -.11345326E+04 E0= -.11345326E+04  d E =-.111726E-29
```

VASP's list of core levels for the supercell without the hole has it at -69.2931 eV. So the hole adds (-1134.533) − (-1069.240) + (-69.293) + 0.419 = -134.167 eV to the level's depth.

A hole in Y1's 3d shell, on a 2×2×1 mesh. The settings with the hole are below, and then the last cycles without it and with it.

```
ENCUT = 450
LREAL = Auto
NBANDS = 251
ISMEAR = 0
SIGMA = 0.03
METAGGA = R2SCAN
ICORELEVEL = 2
CLNT = 3
CLN = 3
CLL = 2
CLZ = 1
NELECT = 484.0

       N       E                     dE             d eps       ncg     rms          rms(c)
DAV:   7    -0.106923294074E+04    0.30066E-03   -0.20313E-03  2144   0.822E-02    0.441E-01
DAV:   8    -0.106923290853E+04    0.32203E-04   -0.18948E-04  1416   0.260E-02
   1 F= -.10692329E+04 E0= -.10692329E+04  d E =-.156126E-12
the core state eigenenergies are
  45-  1s -16947.6363  2s  -2336.6323  2p  -2084.7628  3s   -377.2113  3p   -294.2171
       3d   -157.1975

       N       E                     dE             d eps       ncg     rms          rms(c)
DAV:  27    -0.121341706259E+04    0.15725E-03   -0.45899E-04  2032   0.402E-02    0.154E-01
DAV:  28    -0.121341705607E+04    0.65188E-05   -0.68453E-05  1184   0.184E-02
   1 F= -.12134171E+04 E0= -.12134171E+04  d E =-.707189E-12
```

VASP's list of core levels for the supercell without the hole has it at -157.1975 eV. So the hole adds (-1213.417) − (-1069.233) + (-157.197) + 0.419 = -300.963 eV to the level's depth.

A hole in Y5's 3d shell, on a 2×2×1 mesh. The settings with the hole are below, and then the last cycles without it and with it.

```
ENCUT = 450
LREAL = Auto
NBANDS = 251
ISMEAR = 0
SIGMA = 0.03
METAGGA = R2SCAN
ICORELEVEL = 2
CLNT = 3
CLN = 3
CLL = 2
CLZ = 1
NELECT = 484.0

       N       E                     dE             d eps       ncg     rms          rms(c)
DAV:   7    -0.106923294073E+04    0.30066E-03   -0.20313E-03  2144   0.822E-02    0.441E-01
DAV:   8    -0.106923290853E+04    0.32202E-04   -0.18948E-04  1416   0.260E-02
   1 F= -.10692329E+04 E0= -.10692329E+04  d E =-.156126E-12
the core state eigenenergies are
  45-  1s -16947.8942  2s  -2336.8852  2p  -2085.0164  3s   -377.4549  3p   -294.4606
       3d   -157.4411

       N       E                     dE             d eps       ncg     rms          rms(c)
DAV:  15    -0.121324900407E+04    0.17316E-03   -0.11046E-03  2080   0.110E-01    0.181E-01
DAV:  16    -0.121324896258E+04    0.41492E-04   -0.24519E-04  1560   0.351E-02
   1 F= -.12132490E+04 E0= -.12132490E+04  d E =-.117522E-25
```

VASP's list of core levels for the supercell without the hole has it at -157.4411 eV. So the hole adds (-1213.249) − (-1069.233) + (-157.441) + 0.419 = -301.038 eV to the level's depth.

A hole in Y6's 3d shell, on a 2×2×1 mesh. The settings with the hole are below, and then the last cycles without it and with it.

```
ENCUT = 450
LREAL = Auto
NBANDS = 251
ISMEAR = 0
SIGMA = 0.03
METAGGA = R2SCAN
ICORELEVEL = 2
CLNT = 3
CLN = 3
CLL = 2
CLZ = 1
NELECT = 484.0

       N       E                     dE             d eps       ncg     rms          rms(c)
DAV:   7    -0.106923294073E+04    0.30066E-03   -0.20313E-03  2144   0.822E-02    0.441E-01
DAV:   8    -0.106923290853E+04    0.32201E-04   -0.18948E-04  1416   0.260E-02
   1 F= -.10692329E+04 E0= -.10692329E+04  d E =-.156126E-12
the core state eigenenergies are
  45-  1s -16947.5373  2s  -2336.5306  2p  -2084.6615  3s   -377.1059  3p   -294.1117
       3d   -157.0921

       N       E                     dE             d eps       ncg     rms          rms(c)
DAV:  15    -0.121357454381E+04    0.78646E-04   -0.54101E-04  2240   0.520E-02    0.980E-02
DAV:  16    -0.121357450971E+04    0.34099E-04   -0.12808E-04  1280   0.311E-02
   1 F= -.12135745E+04 E0= -.12135745E+04  d E =-.604754E-13
```

VASP's list of core levels for the supercell without the hole has it at -157.0921 eV. So the hole adds (-1213.575) − (-1069.233) + (-157.092) + 0.419 = -301.015 eV to the level's depth.

A hole in Y8's 3d shell, on a 2×2×1 mesh. The settings with the hole are below, and then the last cycles without it and with it.

```
ENCUT = 450
LREAL = Auto
NBANDS = 251
ISMEAR = 0
SIGMA = 0.03
METAGGA = R2SCAN
ICORELEVEL = 2
CLNT = 3
CLN = 3
CLL = 2
CLZ = 1
NELECT = 484.0

       N       E                     dE             d eps       ncg     rms          rms(c)
DAV:   7    -0.106923294073E+04    0.30066E-03   -0.20313E-03  2144   0.822E-02    0.441E-01
DAV:   8    -0.106923290853E+04    0.32201E-04   -0.18948E-04  1416   0.260E-02
   1 F= -.10692329E+04 E0= -.10692329E+04  d E =-.156126E-12
the core state eigenenergies are
  45-  1s -16947.7341  2s  -2336.7307  2p  -2084.8612  3s   -377.3087  3p   -294.3145
       3d   -157.2950

       N       E                     dE             d eps       ncg     rms          rms(c)
DAV:  15    -0.121334177109E+04    0.69667E-04   -0.32996E-04  1816   0.496E-02    0.136E-01
DAV:  16    -0.121334175486E+04    0.16237E-04   -0.15368E-04  1288   0.348E-02
   1 F= -.12133418E+04 E0= -.12133418E+04  d E =-.351919E-24
```

VASP's list of core levels for the supercell without the hole has it at -157.2950 eV. So the hole adds (-1213.342) − (-1069.233) + (-157.295) + 0.419 = -300.985 eV to the level's depth.

A hole in Y9's 3d shell, on a 2×2×1 mesh. The settings with the hole are below, and then the last cycles without it and with it.

```
ENCUT = 450
LREAL = Auto
NBANDS = 251
ISMEAR = 0
SIGMA = 0.03
METAGGA = R2SCAN
ICORELEVEL = 2
CLNT = 3
CLN = 3
CLL = 2
CLZ = 1
NELECT = 484.0

       N       E                     dE             d eps       ncg     rms          rms(c)
DAV:   7    -0.106923294075E+04    0.30066E-03   -0.20313E-03  2144   0.822E-02    0.441E-01
DAV:   8    -0.106923290855E+04    0.32201E-04   -0.18948E-04  1416   0.260E-02
   1 F= -.10692329E+04 E0= -.10692329E+04  d E =-.156126E-12
the core state eigenenergies are
  45-  1s -16947.3503  2s  -2336.3435  2p  -2084.4743  3s   -376.9209  3p   -293.9267
       3d   -156.9069

       N       E                     dE             d eps       ncg     rms          rms(c)
DAV:  12    -0.121371790782E+04   -0.43459E-03   -0.36112E-03  2144   0.113E-01    0.420E-01
DAV:  13    -0.121371785027E+04    0.57551E-04   -0.53739E-04  2088   0.721E-02
   1 F= -.12137179E+04 E0= -.12137179E+04  d E =-.462224E-37
```

VASP's list of core levels for the supercell without the hole has it at -156.9069 eV. So the hole adds (-1213.718) − (-1069.233) + (-156.907) + 0.419 = -300.973 eV to the level's depth.

A hole in Y12's 3d shell, on a 2×2×1 mesh. The settings with the hole are below, and then the last cycles without it and with it.

```
ENCUT = 450
LREAL = Auto
NBANDS = 251
ISMEAR = 0
SIGMA = 0.03
METAGGA = R2SCAN
ICORELEVEL = 2
CLNT = 3
CLN = 3
CLL = 2
CLZ = 1
NELECT = 484.0

       N       E                     dE             d eps       ncg     rms          rms(c)
DAV:   7    -0.106923294075E+04    0.30066E-03   -0.20313E-03  2144   0.822E-02    0.441E-01
DAV:   8    -0.106923290855E+04    0.32201E-04   -0.18948E-04  1416   0.260E-02
   1 F= -.10692329E+04 E0= -.10692329E+04  d E =-.156126E-12
the core state eigenenergies are
  45-  1s -16947.8901  2s  -2336.8845  2p  -2085.0154  3s   -377.4573  3p   -294.4631
       3d   -157.4436

       N       E                     dE             d eps       ncg     rms          rms(c)
DAV:  33    -0.121316649607E+04    0.89924E-04   -0.21415E-04  1520   0.323E-02    0.156E-01
DAV:  34    -0.121316645611E+04    0.39970E-04   -0.78617E-05  1264   0.177E-02
   1 F= -.12131665E+04 E0= -.12131665E+04  d E =-.138130E-28
```

VASP's list of core levels for the supercell without the hole has it at -157.4436 eV. So the hole adds (-1213.166) − (-1069.233) + (-157.444) + 0.419 = -300.958 eV to the level's depth.

A hole in Ag1's 3d shell, on a 2×2×1 mesh. The settings with the hole are below, and then the last cycles without it and with it.

```
ENCUT = 450
LREAL = Auto
NBANDS = 255
ISMEAR = 0
SIGMA = 0.03
NELECT = 492.0
METAGGA = R2SCAN
ICORELEVEL = 2
CLNT = 4
CLN = 3
CLL = 2
CLZ = 1

       N       E                     dE             d eps       ncg     rms          rms(c)
DAV:   7    -0.106712072366E+04    0.41180E-03   -0.40809E-03  3344   0.367E-01    0.277E-01
DAV:   8    -0.106712075777E+04   -0.34116E-04   -0.55452E-04  2200   0.657E-02
   1 F= -.10671208E+04 E0= -.10671208E+04  d E =-.555513E-14
the core state eigenenergies are
  57-  1s -25429.2722  2s  -3762.6888  2p  -3380.3553  3s   -695.4893  3p   -568.6569
       3d   -368.5884

       N       E                     dE             d eps       ncg     rms          rms(c)
DAV:  14    -0.149209872472E+04    0.16714E-03   -0.17988E-03  3096   0.118E-01    0.119E-01
DAV:  15    -0.149209871747E+04    0.72514E-05   -0.49770E-04  2112   0.426E-02
   1 F= -.14920987E+04 E0= -.14920987E+04  d E =-.243547E-44
```

VASP's list of core levels for the supercell without the hole has it at -368.5884 eV. So the hole adds (-1492.099) − (-1067.121) + (-368.588) + 0.419 = -793.147 eV to the level's depth.

A hole in Ag2's 3d shell, on a 2×2×1 mesh. The settings with the hole are below, and then the last cycles without it and with it.

```
ENCUT = 450
LREAL = Auto
NBANDS = 255
ISMEAR = 0
SIGMA = 0.03
NELECT = 492.0
METAGGA = R2SCAN
ICORELEVEL = 2
CLNT = 4
CLN = 3
CLL = 2
CLZ = 1

       N       E                     dE             d eps       ncg     rms          rms(c)
DAV:   7    -0.106711883976E+04    0.29227E-03   -0.35215E-03  3136   0.242E-01    0.371E-01
DAV:   8    -0.106711883340E+04    0.63626E-05   -0.32616E-04  1984   0.616E-02
   1 F= -.10671188E+04 E0= -.10671188E+04  d E =-.356031E-22
the core state eigenenergies are
  57-  1s -25429.9720  2s  -3763.4012  2p  -3381.0670  3s   -696.2023  3p   -569.3700
       3d   -369.3020

       N       E                     dE             d eps       ncg     rms          rms(c)
DAV:  16    -0.149150623265E+04    0.63802E-04   -0.96968E-04  2112   0.758E-02    0.437E-02
DAV:  17    -0.149150626159E+04   -0.28945E-04   -0.36815E-04  1832   0.393E-02
   1 F= -.14915063E+04 E0= -.14915063E+04  d E =-.310670E-23
```

VASP's list of core levels for the supercell without the hole has it at -369.3020 eV. So the hole adds (-1491.506) − (-1067.119) + (-369.302) + 0.419 = -793.270 eV to the level's depth.

A hole in Au1's 4f shell, on a 2×2×1 mesh. The settings with the hole are below, and then the last cycles without it and with it.

```
ENCUT = 450
LREAL = Auto
NBANDS = 255
ISMEAR = 0
SIGMA = 0.03
NELECT = 492.0
METAGGA = R2SCAN
ICORELEVEL = 2
CLNT = 5
CLN = 4
CLL = 3
CLZ = 1

       N       E                     dE             d eps       ncg     rms          rms(c)
DAV:   9    -0.106852089434E+04   -0.77291E-04   -0.92544E-05  1360   0.112E-01    0.115E-01
DAV:  10    -0.106852090929E+04   -0.14948E-04   -0.49366E-05  1192   0.660E-02
   1 F= -.10685209E+04 E0= -.10685209E+04  d E =-.671366E-67
the core state eigenenergies are
  59-  1s -80959.0023  2s -14325.0413  2p -12391.8575  3s  -3398.9429  3p  -2836.6450
       3d  -2237.8930  4s   -747.3960  4p   -561.9666  4d   -339.0754  4f    -91.3189

       N       E                     dE             d eps       ncg     rms          rms(c)
DAV:  16    -0.143405820920E+04   -0.64587E-04   -0.12227E-03  2400   0.693E-02    0.223E-01
DAV:  17    -0.143405819513E+04    0.14066E-04   -0.67560E-05  1296   0.364E-02
   1 F= -.14340582E+04 E0= -.14340582E+04  d E =-.137567E-51
```

VASP's list of core levels for the supercell without the hole has it at -91.3189 eV. So the hole adds (-1434.058) − (-1068.521) + (-91.319) + 0.419 = -456.437 eV to the level's depth.

A hole in Au2's 4f shell, on a 2×2×1 mesh. The settings with the hole are below, and then the last cycles without it and with it.

```
ENCUT = 450
LREAL = Auto
NBANDS = 255
ISMEAR = 0
SIGMA = 0.03
NELECT = 492.0
METAGGA = R2SCAN
ICORELEVEL = 2
CLNT = 5
CLN = 4
CLL = 3
CLZ = 1

       N       E                     dE             d eps       ncg     rms          rms(c)
DAV:   9    -0.106852129411E+04   -0.67123E-04   -0.11129E-04  1424   0.903E-02    0.893E-02
DAV:  10    -0.106852129270E+04    0.14112E-05   -0.73997E-05  1304   0.108E-01
   1 F= -.10685213E+04 E0= -.10685213E+04  d E =-.198445E-13
the core state eigenenergies are
  59-  1s -80958.6808  2s -14324.7180  2p -12391.5343  3s  -3398.6195  3p  -2836.3216
       3d  -2237.5695  4s   -747.0729  4p   -561.6435  4d   -338.7523  4f    -90.9957

       N       E                     dE             d eps       ncg     rms          rms(c)
DAV:  16    -0.143431185939E+04    0.14304E-03   -0.58595E-04  2688   0.986E-02    0.213E-01
DAV:  17    -0.143431180911E+04    0.50278E-04   -0.14727E-04  1352   0.595E-02
   1 F= -.14343118E+04 E0= -.14343118E+04  d E =-.287880E-95
```

VASP's list of core levels for the supercell without the hole has it at -90.9957 eV. So the hole adds (-1434.312) − (-1068.521) + (-90.996) + 0.419 = -456.367 eV to the level's depth.

| Site | Depth (eV) | Hole taken from | What it adds (eV) | Sum (eV) |
| --- | --- | --- | --- | --- |
| K1 | 285.113 | K1 | -422.704 | -137.591 |
| K2 | 285.241 | K2 | -422.712 | -137.471 |
| Br1 | 67.928 | Br4 | -133.888 | -65.961 |
| Br2 | 67.916 | Br2 | -133.863 | -65.947 |
| Br3 | 68.808 | Br32 | -134.167 | -65.359 |
| Br4 | 67.734 | Br4 | -133.888 | -66.154 |
| Br5 | 68.504 | Br14 | -133.772 | -65.268 |
| Br6 | 68.598 | Br14 | -133.772 | -65.174 |
| Br7 | 68.954 | Br7 | -133.925 | -64.971 |
| Br8 | 68.388 | Br14 | -133.772 | -65.384 |
| Br9 | 68.794 | Br9 | -133.780 | -64.986 |
| Br10 | 68.445 | Br14 | -133.772 | -65.327 |
| Br11 | 68.431 | Br14 | -133.772 | -65.341 |
| Br12 | 68.726 | Br9 | -133.780 | -65.054 |
| Br13 | 68.492 | Br14 | -133.772 | -65.280 |
| Br14 | 68.454 | Br14 | -133.772 | -65.318 |
| Br15 | 67.892 | Br18 | -133.719 | -65.828 |
| Br16 | 68.299 | Br31 | -133.970 | -65.671 |
| Br17 | 68.066 | Br2 | -133.863 | -65.796 |
| Br18 | 68.002 | Br18 | -133.719 | -65.717 |
| Br19 | 68.277 | Br14 | -133.772 | -65.495 |
| Br20 | 68.563 | Br14 | -133.772 | -65.209 |
| Br21 | 68.567 | Br14 | -133.772 | -65.205 |
| Br22 | 68.523 | Br14 | -133.772 | -65.249 |
| Br23 | 68.500 | Br14 | -133.772 | -65.272 |
| Br24 | 68.341 | Br14 | -133.772 | -65.431 |
| Br25 | 68.450 | Br14 | -133.772 | -65.323 |
| Br26 | 68.753 | Br14 | -133.772 | -65.019 |
| Br27 | 68.647 | Br14 | -133.772 | -65.125 |
| Br28 | 68.662 | Br14 | -133.772 | -65.110 |
| Br29 | 69.013 | Br32 | -134.167 | -65.155 |
| Br30 | 69.036 | Br32 | -134.167 | -65.131 |
| Br31 | 68.392 | Br31 | -133.970 | -65.578 |
| Br32 | 69.171 | Br32 | -134.167 | -64.996 |
| Br33 | 68.360 | Br14 | -133.772 | -65.412 |
| Br34 | 68.758 | Br9 | -133.780 | -65.023 |
| Br35 | 68.580 | Br9 | -133.780 | -65.201 |
| Br36 | 68.271 | Br14 | -133.772 | -65.501 |
| Br37 | 68.526 | Br14 | -133.772 | -65.246 |
| Br38 | 68.414 | Br14 | -133.772 | -65.358 |
| Br39 | 68.241 | Br14 | -133.772 | -65.531 |
| Br40 | 68.423 | Br14 | -133.772 | -65.349 |
| Br41 | 68.570 | Br14 | -133.772 | -65.202 |
| Br42 | 68.571 | Br14 | -133.772 | -65.201 |
| Y1 | 157.110 | Y1 | -300.963 | -143.853 |
| Y2 | 157.255 | Y8 | -300.985 | -143.730 |
| Y3 | 157.218 | Y8 | -300.985 | -143.767 |
| Y4 | 157.137 | Y8 | -300.985 | -143.847 |
| Y5 | 157.354 | Y5 | -301.038 | -143.684 |
| Y6 | 157.003 | Y6 | -301.015 | -144.011 |
| Y7 | 157.336 | Y12 | -300.958 | -143.623 |
| Y8 | 157.212 | Y8 | -300.985 | -143.773 |
| Y9 | 156.823 | Y9 | -300.973 | -144.150 |
| Y10 | 156.984 | Y8 | -300.985 | -144.000 |
| Y11 | 157.144 | Y8 | -300.985 | -143.841 |
| Y12 | 157.362 | Y12 | -300.958 | -143.597 |
| Ag1 | 368.583 | Ag1 | -793.147 | -424.565 |
| Ag2 | 369.312 | Ag2 | -793.270 | -423.958 |
| Au1 | 91.218 | Au1 | -456.437 | -365.219 |
| Au2 | 90.880 | Au2 | -456.367 | -365.487 |

### KY6AgAuBr21, polymorph F2, ordering F2-2

Within 0.02 Å its space group is P1, and its cell of 60 atoms has these vectors in Å, which fix x, y and z: a₁ = (10.9075, -0.0536, 0.0177); a₂ = (3.0644, 11.8421, 0.0025); a₃ = (1.7704, 1.7214, 15.6069). Each atom's number in VASP's tables for this cell (a supercell has its own), its site and its fractional coordinates are:

(This output is printed above, under “Field gradients at the nuclei of KY6AgAuBr21, polymorph F2”.)

(This table is printed above, under “Field gradients at the nuclei of KY6AgAuBr21, polymorph F2”.)

The ground state in r²SCAN, on a 2×2×2 mesh, where the highest filled level is at -0.0846 and the lowest empty one at 3.1396 eV. Its core levels, by atom, are:

```
       N       E                     dE             d eps       ncg     rms          rms(c)
DAV:  13    -0.106884862902E+04    0.76664E-05   -0.26704E-05  4192   0.480E-02
   1 F= -.10688486E+04 E0= -.10688486E+04  d E =-.252818E-42

the core state eigenenergies are
   1-  1s  -3553.4332  2s   -357.9501  2p   -284.9027
   2-  1s  -3553.5916  2s   -358.1095  2p   -285.0620
   3-  1s -13385.9868  2s  -1751.5027  2p  -1548.5100  3s   -241.6429  3p   -176.2924
       3d    -67.7099
   4-  1s -13386.0104  2s  -1751.5298  2p  -1548.5366  3s   -241.6745  3p   -176.3241
       3d    -67.7422
   5-  1s -13387.0730  2s  -1752.5658  2p  -1549.5756  3s   -242.6854  3p   -177.3340
       3d    -68.7475
   6-  1s -13385.7245  2s  -1751.2400  2p  -1548.2473  3s   -241.3782  3p   -176.0276
       3d    -67.4451
   7-  1s -13386.7597  2s  -1752.2762  2p  -1549.2833  3s   -242.4192  3p   -177.0687
       3d    -68.4864
   8-  1s -13386.8693  2s  -1752.3856  2p  -1549.3928  3s   -242.5291  3p   -177.1787
       3d    -68.5963
   9-  1s -13387.2488  2s  -1752.7608  2p  -1549.7684  3s   -242.9001  3p   -177.5495
       3d    -68.9665
  10-  1s -13386.6870  2s  -1752.2026  2p  -1549.2099  3s   -242.3434  3p   -176.9929
       3d    -68.4104
  11-  1s -13386.9956  2s  -1752.5102  2p  -1549.5176  3s   -242.6503  3p   -177.2998
       3d    -68.7171
  12-  1s -13386.7106  2s  -1752.2290  2p  -1549.2359  3s   -242.3750  3p   -177.0247
       3d    -68.4426
  13-  1s -13386.7808  2s  -1752.2974  2p  -1549.3045  3s   -242.4403  3p   -177.0898
       3d    -68.5075
  14-  1s -13387.0149  2s  -1752.5319  2p  -1549.5389  3s   -242.6749  3p   -177.3245
       3d    -68.7422
  15-  1s -13386.7394  2s  -1752.2553  2p  -1549.2625  3s   -242.3975  3p   -177.0470
       3d    -68.4646
  16-  1s -13386.7708  2s  -1752.2868  2p  -1549.2940  3s   -242.4290  3p   -177.0785
       3d    -68.4961
  17-  1s -13386.4955  2s  -1752.0016  2p  -1549.0101  3s   -242.1280  3p   -176.7770
       3d    -68.1929
  18-  1s -13386.7449  2s  -1752.2466  2p  -1549.2556  3s   -242.3696  3p   -177.0184
       3d    -68.4336
  19-  1s -13386.2215  2s  -1751.7429  2p  -1548.7494  3s   -241.8914  3p   -176.5411
       3d    -67.9595
  20-  1s -13386.4557  2s  -1751.9678  2p  -1548.9755  3s   -242.1041  3p   -176.7534
       3d    -68.1703
  21-  1s -13386.5778  2s  -1752.0947  2p  -1549.1017  3s   -242.2382  3p   -176.8877
       3d    -68.3055
  22-  1s -13386.9481  2s  -1752.4658  2p  -1549.4728  3s   -242.6102  3p   -177.2598
       3d    -68.6776
  23-  1s -13386.8154  2s  -1752.3319  2p  -1549.3390  3s   -242.4755  3p   -177.1251
       3d    -68.5428
  24-  1s -13386.7974  2s  -1752.3148  2p  -1549.3218  3s   -242.4590  3p   -177.1086
       3d    -68.5264
  25-  1s -13386.7436  2s  -1752.2621  2p  -1549.2689  3s   -242.4094  3p   -177.0591
       3d    -68.4771
  26-  1s -13386.6397  2s  -1752.1569  2p  -1549.1639  3s   -242.3012  3p   -176.9508
       3d    -68.3686
  27-  1s -13386.7035  2s  -1752.2193  2p  -1549.2265  3s   -242.3608  3p   -177.0103
       3d    -68.4279
  28-  1s -13387.1590  2s  -1752.6725  2p  -1549.6799  3s   -242.8123  3p   -177.4618
       3d    -68.8789
  29-  1s -13386.9511  2s  -1752.4664  2p  -1549.4737  3s   -242.6067  3p   -177.2562
       3d    -68.6737
  30-  1s -13386.9096  2s  -1752.4255  2p  -1549.4327  3s   -242.5673  3p   -177.2169
       3d    -68.6344
  31-  1s -13387.3737  2s  -1752.8636  2p  -1549.8738  3s   -242.9772  3p   -177.6256
       3d    -69.0387
  32-  1s -13387.3040  2s  -1752.7992  2p  -1549.8086  3s   -242.9266  3p   -177.5754
       3d    -68.9893
  33-  1s -13386.7935  2s  -1752.2971  2p  -1549.3059  3s   -242.4227  3p   -177.0716
       3d    -68.4871
  34-  1s -13387.4217  2s  -1752.9125  2p  -1549.9226  3s   -243.0297  3p   -177.6783
       3d    -69.0915
  35-  1s -13386.6782  2s  -1752.1937  2p  -1549.2010  3s   -242.3341  3p   -176.9835
       3d    -68.4010
  36-  1s -13387.0116  2s  -1752.5283  2p  -1549.5353  3s   -242.6731  3p   -177.3227
       3d    -68.7404
  37-  1s -13386.8177  2s  -1752.3385  2p  -1549.3451  3s   -242.4885  3p   -177.1383
       3d    -68.5566
  38-  1s -13386.4762  2s  -1751.9951  2p  -1549.0019  3s   -242.1428  3p   -176.7925
       3d    -68.2105
  39-  1s -13387.0008  2s  -1752.5192  2p  -1549.5261  3s   -242.6649  3p   -177.3145
       3d    -68.7325
  40-  1s -13386.6823  2s  -1752.2017  2p  -1549.2084  3s   -242.3501  3p   -176.9998
       3d    -68.4180
  41-  1s -13386.4744  2s  -1751.9917  2p  -1548.9987  3s   -242.1354  3p   -176.7850
       3d    -68.2028
  42-  1s -13386.6382  2s  -1752.1555  2p  -1549.1625  3s   -242.2998  3p   -176.9494
       3d    -68.3672
  43-  1s -13386.8062  2s  -1752.3235  2p  -1549.3305  3s   -242.4675  3p   -177.1171
       3d    -68.5349
  44-  1s -13386.7722  2s  -1752.2893  2p  -1549.2963  3s   -242.4331  3p   -177.0827
       3d    -68.5005
  45-  1s -16947.6563  2s  -2336.6498  2p  -2084.7807  3s   -377.2223  3p   -294.2281
       3d   -157.2086
  46-  1s -16947.7310  2s  -2336.7249  2p  -2084.8559  3s   -377.2959  3p   -294.3017
       3d   -157.2823
  47-  1s -16947.6366  2s  -2336.6307  2p  -2084.7616  3s   -377.2036  3p   -294.2094
       3d   -157.1899
  48-  1s -16947.5741  2s  -2336.5697  2p  -2084.7003  3s   -377.1458  3p   -294.1516
       3d   -157.1320
  49-  1s -16947.8115  2s  -2336.8001  2p  -2084.9316  3s   -377.3655  3p   -294.3711
       3d   -157.3516
  50-  1s -16947.4116  2s  -2336.4041  2p  -2084.5349  3s   -376.9797  3p   -293.9854
       3d   -156.9657
  51-  1s -16947.8321  2s  -2336.8267  2p  -2084.9575  3s   -377.3996  3p   -294.4053
       3d   -157.3859
  52-  1s -16947.7800  2s  -2336.7736  2p  -2084.9046  3s   -377.3441  3p   -294.3498
       3d   -157.3304
  53-  1s -16947.1220  2s  -2336.1160  2p  -2084.2465  3s   -376.6959  3p   -293.7018
       3d   -156.6819
  54-  1s -16947.4922  2s  -2336.4884  2p  -2084.6189  3s   -377.0665  3p   -294.0724
       3d   -157.0528
  55-  1s -16947.5565  2s  -2336.5515  2p  -2084.6822  3s   -377.1267  3p   -294.1325
       3d   -157.1129
  56-  1s -16947.7000  2s  -2336.6947  2p  -2084.8255  3s   -377.2692  3p   -294.2750
       3d   -157.2554
  57-  1s -25429.6211  2s  -3762.9972  2p  -3380.6690  3s   -695.7404  3p   -568.9081
       3d   -368.8435
  58-  1s -25430.0474  2s  -3763.4400  2p  -3381.1110  3s   -696.1810  3p   -569.3488
       3d   -369.2852
  59-  1s -80958.9026  2s -14324.9412  2p -12391.7573  3s  -3398.8463  3p  -2836.5484
       3d  -2237.7959  4s   -747.3048  4p   -561.8760  4d   -338.9853  4f    -91.2300
  60-  1s -80958.4696  2s -14324.5058  2p -12391.3219  3s  -3398.4113  3p  -2836.1134
       3d  -2237.3606  4s   -746.8709  4p   -561.4421  4d   -338.5514  4f    -90.7963
```

The ground state in LAK, on a 2×2×2 mesh, where the highest filled level is at 0.0104 and the lowest empty one at 3.3133 eV. Its core levels, by atom, are:

```
       N       E                     dE             d eps       ncg     rms          rms(c)
DAV:  11     0.989896830119E+03   -0.94749E-05   -0.91127E-05  5860   0.303E-02
   1 F= 0.98989683E+03 E0= 0.98989683E+03  d E =-.168879E-60

the core state eigenenergies are
   1-  1s  -3559.4102  2s   -360.8832  2p   -287.8782
   2-  1s  -3559.5868  2s   -361.0609  2p   -288.0558
   3-  1s -13401.0221  2s  -1759.2793  2p  -1557.1246  3s   -245.3782  3p   -179.7438
       3d    -70.4629
   4-  1s -13401.0686  2s  -1759.3276  2p  -1557.1727  3s   -245.4281  3p   -179.7936
       3d    -70.5128
   5-  1s -13402.0728  2s  -1760.3133  2p  -1558.1600  3s   -246.4002  3p   -180.7653
       3d    -71.4810
   6-  1s -13400.7897  2s  -1759.0448  2p  -1556.8904  3s   -245.1389  3p   -179.5043
       3d    -70.2230
   7-  1s -13401.8055  2s  -1760.0635  2p  -1557.9086  3s   -246.1655  3p   -180.5311
       3d    -71.2503
   8-  1s -13401.9040  2s  -1760.1633  2p  -1558.0082  3s   -246.2684  3p   -180.6342
       3d    -71.3536
   9-  1s -13402.2622  2s  -1760.5197  2p  -1558.3648  3s   -246.6243  3p   -180.9900
       3d    -71.7093
  10-  1s -13401.7344  2s  -1759.9915  2p  -1557.8367  3s   -246.0911  3p   -180.4566
       3d    -71.1756
  11-  1s -13402.0273  2s  -1760.2855  2p  -1558.1305  3s   -246.3880  3p   -180.7536
       3d    -71.4728
  12-  1s -13401.7512  2s  -1760.0115  2p  -1557.8563  3s   -246.1172  3p   -180.4829
       3d    -71.2023
  13-  1s -13401.8299  2s  -1760.0879  2p  -1557.9330  3s   -246.1897  3p   -180.5553
       3d    -71.2744
  14-  1s -13402.0625  2s  -1760.3209  2p  -1558.1660  3s   -246.4226  3p   -180.7882
       3d    -71.5073
  15-  1s -13401.7840  2s  -1760.0414  2p  -1557.8866  3s   -246.1426  3p   -180.5082
       3d    -71.2273
  16-  1s -13401.8178  2s  -1760.0750  2p  -1557.9202  3s   -246.1756  3p   -180.5412
       3d    -71.2602
  17-  1s -13401.5093  2s  -1759.7593  2p  -1557.6054  3s   -245.8481  3p   -180.2133
       3d    -70.9312
  18-  1s -13401.7278  2s  -1759.9772  2p  -1557.8232  3s   -246.0687  3p   -180.4341
       3d    -71.1522
  19-  1s -13401.2802  2s  -1759.5414  2p  -1557.3862  3s   -245.6461  3p   -180.0117
       3d    -70.7312
  20-  1s -13401.4781  2s  -1759.7339  2p  -1557.5792  3s   -245.8323  3p   -180.1978
       3d    -70.9166
  21-  1s -13401.6204  2s  -1759.8788  2p  -1557.7238  3s   -245.9812  3p   -180.3468
       3d    -71.0660
  22-  1s -13401.9906  2s  -1760.2497  2p  -1558.0946  3s   -246.3527  3p   -180.7182
       3d    -71.4375
  23-  1s -13401.8593  2s  -1760.1180  2p  -1557.9630  3s   -246.2219  3p   -180.5876
       3d    -71.3069
  24-  1s -13401.8450  2s  -1760.1042  2p  -1557.9491  3s   -246.2079  3p   -180.5735
       3d    -71.2928
  25-  1s -13401.7841  2s  -1760.0454  2p  -1557.8901  3s   -246.1539  3p   -180.5198
       3d    -71.2394
  26-  1s -13401.6824  2s  -1759.9415  2p  -1557.7864  3s   -246.0456  3p   -180.4112
       3d    -71.1306
  27-  1s -13401.7537  2s  -1760.0111  2p  -1557.8563  3s   -246.1116  3p   -180.4771
       3d    -71.1961
  28-  1s -13402.1776  2s  -1760.4364  2p  -1558.2813  3s   -246.5415  3p   -180.9073
       3d    -71.6268
  29-  1s -13402.0048  2s  -1760.2612  2p  -1558.1065  3s   -246.3597  3p   -180.7252
       3d    -71.4441
  30-  1s -13401.9568  2s  -1760.2142  2p  -1558.0594  3s   -246.3152  3p   -180.6807
       3d    -71.3998
  31-  1s -13402.3744  2s  -1760.6126  2p  -1558.4596  3s   -246.6949  3p   -181.0599
       3d    -71.7754
  32-  1s -13402.2907  2s  -1760.5351  2p  -1558.3812  3s   -246.6325  3p   -180.9979
       3d    -71.7143
  33-  1s -13401.7688  2s  -1760.0208  2p  -1557.8665  3s   -246.1161  3p   -180.4816
       3d    -71.2001
  34-  1s -13402.4100  2s  -1760.6502  2p  -1558.4969  3s   -246.7380  3p   -181.1033
       3d    -71.8192
  35-  1s -13401.7298  2s  -1759.9867  2p  -1557.8320  3s   -246.0859  3p   -180.4514
       3d    -71.1703
  36-  1s -13402.0320  2s  -1760.2930  2p  -1558.1377  3s   -246.4014  3p   -180.7672
       3d    -71.4869
  37-  1s -13401.8615  2s  -1760.1240  2p  -1557.9685  3s   -246.2330  3p   -180.5988
       3d    -71.3185
  38-  1s -13401.5189  2s  -1759.7798  2p  -1557.6245  3s   -245.8872  3p   -180.2530
       3d    -70.9726
  39-  1s -13402.0446  2s  -1760.3045  2p  -1558.1494  3s   -246.4090  3p   -180.7747
       3d    -71.4940
  40-  1s -13401.7259  2s  -1759.9872  2p  -1557.8319  3s   -246.0953  3p   -180.4611
       3d    -71.1807
  41-  1s -13401.5202  2s  -1759.7791  2p  -1557.6242  3s   -245.8821  3p   -180.2477
       3d    -70.9669
  42-  1s -13401.6882  2s  -1759.9470  2p  -1557.7920  3s   -246.0504  3p   -180.4160
       3d    -71.1353
  43-  1s -13401.8592  2s  -1760.1179  2p  -1557.9629  3s   -246.2209  3p   -180.5865
       3d    -71.3058
  44-  1s -13401.8220  2s  -1760.0806  2p  -1557.9256  3s   -246.1834  3p   -180.5490
       3d    -71.2682
  45-  1s -16964.5596  2s  -2345.4905  2p  -2094.5628  3s   -381.2679  3p   -298.0822
       3d   -160.6370
  46-  1s -16964.6351  2s  -2345.5659  2p  -2094.6384  3s   -381.3414  3p   -298.1557
       3d   -160.7105
  47-  1s -16964.5252  2s  -2345.4575  2p  -2094.5298  3s   -381.2363  3p   -298.0506
       3d   -160.6054
  48-  1s -16964.4669  2s  -2345.4003  2p  -2094.4723  3s   -381.1816  3p   -297.9960
       3d   -160.5508
  49-  1s -16964.7249  2s  -2345.6509  2p  -2094.7238  3s   -381.4216  3p   -298.2357
       3d   -160.7904
  50-  1s -16964.3009  2s  -2345.2321  2p  -2094.3042  3s   -381.0140  3p   -297.8284
       3d   -160.3829
  51-  1s -16964.7293  2s  -2345.6615  2p  -2094.7338  3s   -381.4395  3p   -298.2538
       3d   -160.8087
  52-  1s -16964.6827  2s  -2345.6127  2p  -2094.6853  3s   -381.3862  3p   -298.2004
       3d   -160.7553
  53-  1s -16963.9935  2s  -2344.9285  2p  -2094.0000  3s   -380.7180  3p   -297.5324
       3d   -160.0869
  54-  1s -16964.3769  2s  -2345.3121  2p  -2094.3838  3s   -381.0972  3p   -297.9116
       3d   -160.4663
  55-  1s -16964.4501  2s  -2345.3832  2p  -2094.4553  3s   -381.1640  3p   -297.9783
       3d   -160.5331
  56-  1s -16964.5969  2s  -2345.5297  2p  -2094.6018  3s   -381.3096  3p   -298.1239
       3d   -160.6787
  57-  1s -25450.8916  2s  -3774.6452  2p  -3393.3707  3s   -700.3827  3p   -573.5642
       3d   -373.7557
  58-  1s -25451.3108  2s  -3775.0793  2p  -3393.8043  3s   -700.8194  3p   -574.0010
       3d   -374.1928
  59-  1s -80992.9029  2s -14346.4037  2p -12415.3025  3s  -3408.4144  3p  -2846.6637
       3d  -2249.2351  4s   -751.8167  4p   -566.3284  4d   -343.4802  4f    -95.0825
  60-  1s -80992.4854  2s -14345.9841  2p -12414.8831  3s  -3407.9933  3p  -2846.2426
       3d  -2248.8141  4s   -751.3934  4p   -565.9048  4d   -343.0564  4f    -94.6583
```

A level's depth is the highest filled level less its own energy:

| Site | Shell | Depth in r²SCAN (eV) | Depth in LAK (eV) |
| --- | --- | --- | --- |
| K1 | 2p | 284.818 | 287.889 |
| K2 | 2p | 284.977 | 288.066 |
| Br1 | 3d | 67.625 | 70.473 |
| Br2 | 3d | 67.658 | 70.523 |
| Br3 | 3d | 68.663 | 71.491 |
| Br4 | 3d | 67.361 | 70.233 |
| Br5 | 3d | 68.402 | 71.261 |
| Br6 | 3d | 68.512 | 71.364 |
| Br7 | 3d | 68.882 | 71.720 |
| Br8 | 3d | 68.326 | 71.186 |
| Br9 | 3d | 68.633 | 71.483 |
| Br10 | 3d | 68.358 | 71.213 |
| Br11 | 3d | 68.423 | 71.285 |
| Br12 | 3d | 68.658 | 71.518 |
| Br13 | 3d | 68.380 | 71.238 |
| Br14 | 3d | 68.412 | 71.271 |
| Br15 | 3d | 68.108 | 70.942 |
| Br16 | 3d | 68.349 | 71.163 |
| Br17 | 3d | 67.875 | 70.742 |
| Br18 | 3d | 68.086 | 70.927 |
| Br19 | 3d | 68.221 | 71.076 |
| Br20 | 3d | 68.593 | 71.448 |
| Br21 | 3d | 68.458 | 71.317 |
| Br22 | 3d | 68.442 | 71.303 |
| Br23 | 3d | 68.392 | 71.250 |
| Br24 | 3d | 68.284 | 71.141 |
| Br25 | 3d | 68.343 | 71.207 |
| Br26 | 3d | 68.794 | 71.637 |
| Br27 | 3d | 68.589 | 71.455 |
| Br28 | 3d | 68.550 | 71.410 |
| Br29 | 3d | 68.954 | 71.786 |
| Br30 | 3d | 68.905 | 71.725 |
| Br31 | 3d | 68.403 | 71.211 |
| Br32 | 3d | 69.007 | 71.830 |
| Br33 | 3d | 68.316 | 71.181 |
| Br34 | 3d | 68.656 | 71.497 |
| Br35 | 3d | 68.472 | 71.329 |
| Br36 | 3d | 68.126 | 70.983 |
| Br37 | 3d | 68.648 | 71.504 |
| Br38 | 3d | 68.333 | 71.191 |
| Br39 | 3d | 68.118 | 70.977 |
| Br40 | 3d | 68.283 | 71.146 |
| Br41 | 3d | 68.450 | 71.316 |
| Br42 | 3d | 68.416 | 71.279 |
| Y1 | 3d | 157.124 | 160.647 |
| Y2 | 3d | 157.198 | 160.721 |
| Y3 | 3d | 157.105 | 160.616 |
| Y4 | 3d | 157.047 | 160.561 |
| Y5 | 3d | 157.267 | 160.801 |
| Y6 | 3d | 156.881 | 160.393 |
| Y7 | 3d | 157.301 | 160.819 |
| Y8 | 3d | 157.246 | 160.766 |
| Y9 | 3d | 156.597 | 160.097 |
| Y10 | 3d | 156.968 | 160.477 |
| Y11 | 3d | 157.028 | 160.543 |
| Y12 | 3d | 157.171 | 160.689 |
| Ag1 | 3d | 368.759 | 373.766 |
| Ag2 | 3d | 369.201 | 374.203 |
| Au1 | 4f | 91.145 | 95.093 |
| Au2 | 4f | 90.712 | 94.669 |

Its holes are made in a supercell of 60 atoms, in which a hole's images lie at least 10.9 Å away. The electron leaves the cell, whose charge a uniform background cancels.

The charge's images are screened by the electrons' permittivity, which r²SCAN gives, for independent particles and at zero frequency, as:

```
  frequency dependent      REAL DIELECTRIC FUNCTION (independent particle, no local field effects) density-density
     E(ev)        X           Y           Z
  ------------------------------------------------
    0.000000    3.730043    3.700839    3.755121
```

Only the diagonal is shown and used.

With it, Ewald's sum for a point charge in this supercell gives 0.419 eV, which the images have taken off the hole's energy and is added back.

A hole in K1's 2p shell, on a 2×2×1 mesh. The settings with the hole are below, and then the last cycles without it and with it.

```
ENCUT = 450
LREAL = Auto
NBANDS = 252
ISMEAR = 0
SIGMA = 0.03
NELECT = 486.0
METAGGA = R2SCAN
ICORELEVEL = 2
CLNT = 1
CLN = 2
CLL = 1
CLZ = 1

       N       E                     dE             d eps       ncg     rms          rms(c)
DAV:   7    -0.107174106701E+04    0.15681E-03   -0.71614E-03  2424   0.145E-01    0.401E-01
DAV:   8    -0.107174110210E+04   -0.35096E-04   -0.49602E-04  2268   0.624E-02
   1 F= -.10717411E+04 E0= -.10717411E+04  d E =-.987615E-26
the core state eigenenergies are
   1-  1s  -3553.4539  2s   -357.9739  2p   -284.9262

       N       E                     dE             d eps       ncg     rms          rms(c)
DAV:  17    -0.120994635603E+04   -0.29925E-06   -0.69843E-04  2016   0.474E-02    0.128E-01
DAV:  18    -0.120994633012E+04    0.25916E-04   -0.58599E-05  1144   0.247E-02
   1 F= -.12099463E+04 E0= -.12099463E+04  d E =-.983843E-32
```

VASP's list of core levels for the supercell without the hole has it at -284.9262 eV. So the hole adds (-1209.946) − (-1071.741) + (-284.926) + 0.419 = -422.713 eV to the level's depth.

A hole in K2's 2p shell, on a 2×2×1 mesh. The settings with the hole are below, and then the last cycles without it and with it.

```
ENCUT = 450
LREAL = Auto
NBANDS = 252
ISMEAR = 0
SIGMA = 0.03
NELECT = 486.0
METAGGA = R2SCAN
ICORELEVEL = 2
CLNT = 1
CLN = 2
CLL = 1
CLZ = 1

       N       E                     dE             d eps       ncg     rms          rms(c)
DAV:   7    -0.107174306188E+04    0.22908E-04   -0.68112E-03  2488   0.144E-01    0.373E-01
DAV:   8    -0.107174307388E+04   -0.11996E-04   -0.42516E-04  2168   0.598E-02
   1 F= -.10717431E+04 E0= -.10717431E+04  d E =-.105432E-29
the core state eigenenergies are
   1-  1s  -3553.6136  2s   -358.1349  2p   -285.0871

       N       E                     dE             d eps       ncg     rms          rms(c)
DAV:  15    -0.120980892666E+04    0.96566E-04   -0.89709E-04  2080   0.660E-02    0.106E-01
DAV:  16    -0.120980890281E+04    0.23851E-04   -0.65292E-05  1168   0.276E-02
   1 F= -.12098089E+04 E0= -.12098089E+04  d E =-.804291E-16
```

VASP's list of core levels for the supercell without the hole has it at -285.0871 eV. So the hole adds (-1209.809) − (-1071.743) + (-285.087) + 0.419 = -422.734 eV to the level's depth.

A hole in Br4's 3d shell, on a 2×2×1 mesh. The settings with the hole are below, and then the last cycles without it and with it.

```
ENCUT = 450
LREAL = Auto
NBANDS = 251
ISMEAR = 0
SIGMA = 0.03
METAGGA = R2SCAN
ICORELEVEL = 2
CLNT = 2
CLN = 3
CLL = 2
CLZ = 1
NELECT = 484.0

       N       E                     dE             d eps       ncg     rms          rms(c)
DAV:   7    -0.106921962497E+04    0.19082E-03   -0.20764E-03  2128   0.786E-02    0.342E-01
DAV:   8    -0.106921960793E+04    0.17042E-04   -0.16537E-04  1376   0.251E-02
   1 F= -.10692196E+04 E0= -.10692196E+04  d E =-.669381E-11
the core state eigenenergies are
   3-  1s -13385.8379  2s  -1751.3544  2p  -1548.3616  3s   -241.4943  3p   -176.1438
       3d    -67.5614

       N       E                     dE             d eps       ncg     rms          rms(c)
DAV:  15    -0.113577027429E+04   -0.93684E-04   -0.40623E-03  2152   0.108E-01    0.103E-01
DAV:  16    -0.113577030436E+04   -0.30070E-04   -0.39892E-04  1952   0.330E-02
   1 F= -.11357703E+04 E0= -.11357703E+04  d E =-.161998E-35
```

VASP's list of core levels for the supercell without the hole has it at -67.5614 eV. So the hole adds (-1135.770) − (-1069.220) + (-67.561) + 0.419 = -133.693 eV to the level's depth.

A hole in Br7's 3d shell, on a 2×2×1 mesh. The settings with the hole are below, and then the last cycles without it and with it.

```
ENCUT = 450
LREAL = Auto
NBANDS = 251
ISMEAR = 0
SIGMA = 0.03
METAGGA = R2SCAN
ICORELEVEL = 2
CLNT = 2
CLN = 3
CLL = 2
CLZ = 1
NELECT = 484.0

       N       E                     dE             d eps       ncg     rms          rms(c)
DAV:   7    -0.106921971692E+04    0.18213E-03   -0.20741E-03  2128   0.785E-02    0.343E-01
DAV:   8    -0.106921969944E+04    0.17475E-04   -0.16492E-04  1368   0.251E-02
   1 F= -.10692197E+04 E0= -.10692197E+04  d E =-.623943E-11
the core state eigenenergies are
   3-  1s -13387.3895  2s  -1752.8999  2p  -1549.9077  3s   -243.0366  3p   -177.6859
       3d    -69.1026

       N       E                     dE             d eps       ncg     rms          rms(c)
DAV:  17    -0.113447272137E+04    0.15271E-04   -0.10642E-03  2440   0.725E-02    0.768E-02
DAV:  18    -0.113447274537E+04   -0.23993E-04   -0.25996E-04  1856   0.266E-02
   1 F= -.11344727E+04 E0= -.11344727E+04  d E =-.254467E-26
```

VASP's list of core levels for the supercell without the hole has it at -69.1026 eV. So the hole adds (-1134.473) − (-1069.220) + (-69.103) + 0.419 = -133.937 eV to the level's depth.

A hole in Br12's 3d shell, on a 2×2×1 mesh. The settings with the hole are below, and then the last cycles without it and with it.

```
ENCUT = 450
LREAL = Auto
NBANDS = 251
ISMEAR = 0
SIGMA = 0.03
METAGGA = R2SCAN
ICORELEVEL = 2
CLNT = 2
CLN = 3
CLL = 2
CLZ = 1
NELECT = 484.0

       N       E                     dE             d eps       ncg     rms          rms(c)
DAV:   7    -0.106921924834E+04    0.18332E-03   -0.20632E-03  2128   0.783E-02    0.341E-01
DAV:   8    -0.106921923127E+04    0.17066E-04   -0.16328E-04  1376   0.249E-02
   1 F= -.10692192E+04 E0= -.10692192E+04  d E =-.575367E-11
the core state eigenenergies are
   3-  1s -13387.1399  2s  -1752.6571  2p  -1549.6642  3s   -242.8005  3p   -177.4501
       3d    -68.8679

       N       E                     dE             d eps       ncg     rms          rms(c)
DAV:  15    -0.113454919059E+04   -0.87040E-04   -0.24249E-03  2184   0.853E-02    0.105E-01
DAV:  16    -0.113454916558E+04    0.25014E-04   -0.19013E-04  1392   0.260E-02
   1 F= -.11345492E+04 E0= -.11345492E+04  d E =-.203336E-32
```

VASP's list of core levels for the supercell without the hole has it at -68.8679 eV. So the hole adds (-1134.549) − (-1069.219) + (-68.868) + 0.419 = -133.779 eV to the level's depth.

A hole in Br15's 3d shell, on a 2×2×1 mesh. The settings with the hole are below, and then the last cycles without it and with it.

```
ENCUT = 450
LREAL = Auto
NBANDS = 251
ISMEAR = 0
SIGMA = 0.03
METAGGA = R2SCAN
ICORELEVEL = 2
CLNT = 2
CLN = 3
CLL = 2
CLZ = 1
NELECT = 484.0

       N       E                     dE             d eps       ncg     rms          rms(c)
DAV:   7    -0.106921923638E+04    0.17789E-03   -0.20497E-03  2128   0.779E-02    0.338E-01
DAV:   8    -0.106921921971E+04    0.16670E-04   -0.16146E-04  1360   0.250E-02
   1 F= -.10692192E+04 E0= -.10692192E+04  d E =-.681951E-32
the core state eigenenergies are
   3-  1s -13386.6394  2s  -1752.1434  2p  -1549.1521  3s   -242.2664  3p   -176.9152
       3d    -68.3309

       N       E                     dE             d eps       ncg     rms          rms(c)
DAV:  15    -0.113516655309E+04   -0.10296E-03   -0.27912E-03  2032   0.883E-02    0.117E-01
DAV:  16    -0.113516658895E+04   -0.35862E-04   -0.13933E-04  1336   0.254E-02
   1 F= -.11351666E+04 E0= -.11351666E+04  d E =-.272703E-19
```

VASP's list of core levels for the supercell without the hole has it at -68.3309 eV. So the hole adds (-1135.167) − (-1069.219) + (-68.331) + 0.419 = -133.860 eV to the level's depth.

A hole in Br16's 3d shell, on a 2×2×1 mesh. The settings with the hole are below, and then the last cycles without it and with it.

```
ENCUT = 450
LREAL = Auto
NBANDS = 251
ISMEAR = 0
SIGMA = 0.03
METAGGA = R2SCAN
ICORELEVEL = 2
CLNT = 2
CLN = 3
CLL = 2
CLZ = 1
NELECT = 484.0

       N       E                     dE             d eps       ncg     rms          rms(c)
DAV:   7    -0.106921928125E+04    0.18009E-03   -0.20239E-03  2128   0.776E-02    0.340E-01
DAV:   8    -0.106921926290E+04    0.18354E-04   -0.16839E-04  1352   0.250E-02
   1 F= -.10692193E+04 E0= -.10692193E+04  d E =-.705860E-11
the core state eigenenergies are
   3-  1s -13386.9166  2s  -1752.4127  2p  -1549.4224  3s   -242.5263  3p   -177.1748
       3d    -68.5892

       N       E                     dE             d eps       ncg     rms          rms(c)
DAV:  15    -0.113509192035E+04   -0.43308E-04   -0.11562E-03  2168   0.538E-02    0.100E-01
DAV:  16    -0.113509190773E+04    0.12619E-04   -0.71266E-05  1152   0.190E-02
   1 F= -.11350919E+04 E0= -.11350919E+04  d E =-.800740E-33
```

VASP's list of core levels for the supercell without the hole has it at -68.5892 eV. So the hole adds (-1135.092) − (-1069.219) + (-68.589) + 0.419 = -134.043 eV to the level's depth.

A hole in Br17's 3d shell, on a 2×2×1 mesh. The settings with the hole are below, and then the last cycles without it and with it.

```
ENCUT = 450
LREAL = Auto
NBANDS = 251
ISMEAR = 0
SIGMA = 0.03
METAGGA = R2SCAN
ICORELEVEL = 2
CLNT = 2
CLN = 3
CLL = 2
CLZ = 1
NELECT = 484.0

       N       E                     dE             d eps       ncg     rms          rms(c)
DAV:   7    -0.106921846943E+04    0.18074E-03   -0.20368E-03  2112   0.778E-02    0.336E-01
DAV:   8    -0.106921845346E+04    0.15970E-04   -0.16662E-04  1376   0.251E-02
   1 F= -.10692185E+04 E0= -.10692185E+04  d E =-.794756E-11
the core state eigenenergies are
   3-  1s -13386.3468  2s  -1751.8678  2p  -1548.8744  3s   -242.0157  3p   -176.6654
       3d    -68.0838

       N       E                     dE             d eps       ncg     rms          rms(c)
DAV:  16    -0.113524096071E+04   -0.89328E-04   -0.10271E-03  1888   0.513E-02    0.121E-01
DAV:  17    -0.113524094138E+04    0.19331E-04   -0.74866E-05  1160   0.223E-02
   1 F= -.11352409E+04 E0= -.11352409E+04  d E =-.478123E-24
```

VASP's list of core levels for the supercell without the hole has it at -68.0838 eV. So the hole adds (-1135.241) − (-1069.218) + (-68.084) + 0.419 = -133.688 eV to the level's depth.

A hole in Br21's 3d shell, on a 2×2×1 mesh. The settings with the hole are below, and then the last cycles without it and with it.

```
ENCUT = 450
LREAL = Auto
NBANDS = 251
ISMEAR = 0
SIGMA = 0.03
METAGGA = R2SCAN
ICORELEVEL = 2
CLNT = 2
CLN = 3
CLL = 2
CLZ = 1
NELECT = 484.0

       N       E                     dE             d eps       ncg     rms          rms(c)
DAV:   7    -0.106921916876E+04    0.18575E-03   -0.20888E-03  2128   0.788E-02    0.343E-01
DAV:   8    -0.106921915204E+04    0.16722E-04   -0.16767E-04  1384   0.251E-02
   1 F= -.10692192E+04 E0= -.10692192E+04  d E =-.654144E-11
the core state eigenenergies are
   3-  1s -13386.9364  2s  -1752.4533  2p  -1549.4604  3s   -242.5977  3p   -177.2473
       3d    -68.6650

       N       E                     dE             d eps       ncg     rms          rms(c)
DAV:  17    -0.113480081267E+04    0.15668E-03   -0.69276E-04  1960   0.768E-02    0.918E-02
DAV:  18    -0.113480079611E+04    0.16555E-04   -0.37081E-04  1776   0.409E-02
   1 F= -.11348008E+04 E0= -.11348008E+04  d E =-.227785E-23
```

VASP's list of core levels for the supercell without the hole has it at -68.6650 eV. So the hole adds (-1134.801) − (-1069.219) + (-68.665) + 0.419 = -133.828 eV to the level's depth.

A hole in Br32's 3d shell, on a 2×2×1 mesh. The settings with the hole are below, and then the last cycles without it and with it.

```
ENCUT = 450
LREAL = Auto
NBANDS = 251
ISMEAR = 0
SIGMA = 0.03
METAGGA = R2SCAN
ICORELEVEL = 2
CLNT = 2
CLN = 3
CLL = 2
CLZ = 1
NELECT = 484.0

       N       E                     dE             d eps       ncg     rms          rms(c)
DAV:   7    -0.106921970099E+04    0.18940E-03   -0.20750E-03  2128   0.786E-02    0.349E-01
DAV:   8    -0.106921968143E+04    0.19560E-04   -0.16614E-04  1368   0.253E-02
   1 F= -.10692197E+04 E0= -.10692197E+04  d E =-.639375E-11
the core state eigenenergies are
   3-  1s -13387.5757  2s  -1753.0636  2p  -1550.0740  3s   -243.1760  3p   -177.8244
       3d    -69.2373

       N       E                     dE             d eps       ncg     rms          rms(c)
DAV:  15    -0.113457697082E+04    0.62326E-05   -0.67710E-04  1952   0.461E-02    0.974E-02
DAV:  16    -0.113457693562E+04    0.35194E-04   -0.13295E-04  1216   0.305E-02
   1 F= -.11345769E+04 E0= -.11345769E+04  d E =-.409431E-25
```

VASP's list of core levels for the supercell without the hole has it at -69.2373 eV. So the hole adds (-1134.577) − (-1069.220) + (-69.237) + 0.419 = -134.176 eV to the level's depth.

A hole in Y1's 3d shell, on a 2×2×1 mesh. The settings with the hole are below, and then the last cycles without it and with it.

```
ENCUT = 450
LREAL = Auto
NBANDS = 251
ISMEAR = 0
SIGMA = 0.03
METAGGA = R2SCAN
ICORELEVEL = 2
CLNT = 3
CLN = 3
CLL = 2
CLZ = 1
NELECT = 484.0

       N       E                     dE             d eps       ncg     rms          rms(c)
DAV:   7    -0.106921358540E+04    0.17420E-03   -0.20452E-03  2128   0.778E-02    0.339E-01
DAV:   8    -0.106921357012E+04    0.15279E-04   -0.15874E-04  1352   0.247E-02
   1 F= -.10692136E+04 E0= -.10692136E+04  d E =-.662955E-11
the core state eigenenergies are
  45-  1s -16947.7760  2s  -2336.7701  2p  -2084.9010  3s   -377.3441  3p   -294.3499
       3d   -157.3304

       N       E                     dE             d eps       ncg     rms          rms(c)
DAV:  17    -0.121330358112E+04    0.26042E-03   -0.28067E-03  2248   0.110E-01    0.266E-01
DAV:  18    -0.121330356213E+04    0.18992E-04   -0.55717E-04  1920   0.445E-02
   1 F= -.12133036E+04 E0= -.12133036E+04  d E =-.144412E-11
```

VASP's list of core levels for the supercell without the hole has it at -157.3304 eV. So the hole adds (-1213.304) − (-1069.214) + (-157.330) + 0.419 = -301.002 eV to the level's depth.

A hole in Y2's 3d shell, on a 2×2×1 mesh. The settings with the hole are below, and then the last cycles without it and with it.

```
ENCUT = 450
LREAL = Auto
NBANDS = 251
ISMEAR = 0
SIGMA = 0.03
METAGGA = R2SCAN
ICORELEVEL = 2
CLNT = 3
CLN = 3
CLL = 2
CLZ = 1
NELECT = 484.0

       N       E                     dE             d eps       ncg     rms          rms(c)
DAV:   7    -0.106921358540E+04    0.17420E-03   -0.20452E-03  2128   0.778E-02    0.339E-01
DAV:   8    -0.106921357013E+04    0.15278E-04   -0.15874E-04  1352   0.247E-02
   1 F= -.10692136E+04 E0= -.10692136E+04  d E =-.662955E-11
the core state eigenenergies are
  45-  1s -16947.8508  2s  -2336.8455  2p  -2084.9764  3s   -377.4181  3p   -294.4239
       3d   -157.4045

       N       E                     dE             d eps       ncg     rms          rms(c)
DAV:  16    -0.121324782281E+04    0.95824E-04   -0.22820E-04  1496   0.497E-02    0.659E-02
DAV:  17    -0.121324778908E+04    0.33723E-04   -0.31893E-04  1656   0.400E-02
   1 F= -.12132478E+04 E0= -.12132478E+04  d E =-.974425E-12
```

VASP's list of core levels for the supercell without the hole has it at -157.4045 eV. So the hole adds (-1213.248) − (-1069.214) + (-157.405) + 0.419 = -301.020 eV to the level's depth.

A hole in Y5's 3d shell, on a 2×2×1 mesh. The settings with the hole are below, and then the last cycles without it and with it.

```
ENCUT = 450
LREAL = Auto
NBANDS = 251
ISMEAR = 0
SIGMA = 0.03
METAGGA = R2SCAN
ICORELEVEL = 2
CLNT = 3
CLN = 3
CLL = 2
CLZ = 1
NELECT = 484.0

       N       E                     dE             d eps       ncg     rms          rms(c)
DAV:   7    -0.106921358542E+04    0.17420E-03   -0.20452E-03  2128   0.778E-02    0.339E-01
DAV:   8    -0.106921357014E+04    0.15277E-04   -0.15874E-04  1352   0.247E-02
   1 F= -.10692136E+04 E0= -.10692136E+04  d E =-.662955E-11
the core state eigenenergies are
  45-  1s -16947.9295  2s  -2336.9188  2p  -2085.0503  3s   -377.4859  3p   -294.4916
       3d   -157.4720

       N       E                     dE             d eps       ncg     rms          rms(c)
DAV:  18    -0.121321442713E+04    0.11725E-03   -0.59294E-04  2208   0.765E-02    0.168E-01
DAV:  19    -0.121321444467E+04   -0.17544E-04   -0.29922E-04  1680   0.266E-02
   1 F= -.12132144E+04 E0= -.12132144E+04  d E =-.913955E-20
```

VASP's list of core levels for the supercell without the hole has it at -157.4720 eV. So the hole adds (-1213.214) − (-1069.214) + (-157.472) + 0.419 = -301.054 eV to the level's depth.

A hole in Y6's 3d shell, on a 2×2×1 mesh. The settings with the hole are below, and then the last cycles without it and with it.

```
ENCUT = 450
LREAL = Auto
NBANDS = 251
ISMEAR = 0
SIGMA = 0.03
METAGGA = R2SCAN
ICORELEVEL = 2
CLNT = 3
CLN = 3
CLL = 2
CLZ = 1
NELECT = 484.0

       N       E                     dE             d eps       ncg     rms          rms(c)
DAV:   7    -0.106921358540E+04    0.17420E-03   -0.20452E-03  2128   0.778E-02    0.339E-01
DAV:   8    -0.106921357013E+04    0.15278E-04   -0.15874E-04  1352   0.247E-02
   1 F= -.10692136E+04 E0= -.10692136E+04  d E =-.662955E-11
the core state eigenenergies are
  45-  1s -16947.5330  2s  -2336.5261  2p  -2084.6569  3s   -377.1029  3p   -294.1087
       3d   -157.0890

       N       E                     dE             d eps       ncg     rms          rms(c)
DAV:  32    -0.121352801808E+04    0.37646E-03   -0.18946E-03  2440   0.114E-01    0.111E-01
DAV:  33    -0.121352805391E+04   -0.35827E-04   -0.38259E-04  1856   0.339E-02
   1 F= -.12135281E+04 E0= -.12135281E+04  d E =-.109654E-11
```

VASP's list of core levels for the supercell without the hole has it at -157.0890 eV. So the hole adds (-1213.528) − (-1069.214) + (-157.089) + 0.419 = -300.985 eV to the level's depth.

A hole in Y7's 3d shell, on a 2×2×1 mesh. The settings with the hole are below, and then the last cycles without it and with it.

```
ENCUT = 450
LREAL = Auto
NBANDS = 251
ISMEAR = 0
SIGMA = 0.03
METAGGA = R2SCAN
ICORELEVEL = 2
CLNT = 3
CLN = 3
CLL = 2
CLZ = 1
NELECT = 484.0

       N       E                     dE             d eps       ncg     rms          rms(c)
DAV:   7    -0.106921358540E+04    0.17420E-03   -0.20452E-03  2128   0.778E-02    0.339E-01
DAV:   8    -0.106921357012E+04    0.15278E-04   -0.15874E-04  1352   0.247E-02
   1 F= -.10692136E+04 E0= -.10692136E+04  d E =-.662955E-11
the core state eigenenergies are
  45-  1s -16947.9530  2s  -2336.9483  2p  -2085.0790  3s   -377.5226  3p   -294.5284
       3d   -157.5089

       N       E                     dE             d eps       ncg     rms          rms(c)
DAV:  14    -0.121310618428E+04   -0.26984E-03   -0.27821E-03  2112   0.104E-01    0.220E-01
DAV:  15    -0.121310619452E+04   -0.10236E-04   -0.43244E-04  2168   0.379E-02
   1 F= -.12131062E+04 E0= -.12131062E+04  d E =-.205358E-45
```

VASP's list of core levels for the supercell without the hole has it at -157.5089 eV. So the hole adds (-1213.106) − (-1069.214) + (-157.509) + 0.419 = -300.983 eV to the level's depth.

A hole in Y9's 3d shell, on a 2×2×1 mesh. The settings with the hole are below, and then the last cycles without it and with it.

```
ENCUT = 450
LREAL = Auto
NBANDS = 251
ISMEAR = 0
SIGMA = 0.03
METAGGA = R2SCAN
ICORELEVEL = 2
CLNT = 3
CLN = 3
CLL = 2
CLZ = 1
NELECT = 484.0

       N       E                     dE             d eps       ncg     rms          rms(c)
DAV:   7    -0.106921358540E+04    0.17420E-03   -0.20452E-03  2128   0.778E-02    0.339E-01
DAV:   8    -0.106921357012E+04    0.15279E-04   -0.15874E-04  1352   0.247E-02
   1 F= -.10692136E+04 E0= -.10692136E+04  d E =-.662955E-11
the core state eigenenergies are
  45-  1s -16947.2384  2s  -2336.2329  2p  -2084.3634  3s   -376.8141  3p   -293.8199
       3d   -156.8001

       N       E                     dE             d eps       ncg     rms          rms(c)
DAV:  20    -0.121375713656E+04    0.37590E-04   -0.20997E-03  2128   0.822E-02    0.224E-01
DAV:  21    -0.121375711344E+04    0.23126E-04   -0.16416E-04  1448   0.324E-02
   1 F= -.12137571E+04 E0= -.12137571E+04  d E =-.142178E-34
```

VASP's list of core levels for the supercell without the hole has it at -156.8001 eV. So the hole adds (-1213.757) − (-1069.214) + (-156.800) + 0.419 = -300.925 eV to the level's depth.

A hole in Y10's 3d shell, on a 2×2×1 mesh. The settings with the hole are below, and then the last cycles without it and with it.

```
ENCUT = 450
LREAL = Auto
NBANDS = 251
ISMEAR = 0
SIGMA = 0.03
METAGGA = R2SCAN
ICORELEVEL = 2
CLNT = 3
CLN = 3
CLL = 2
CLZ = 1
NELECT = 484.0

       N       E                     dE             d eps       ncg     rms          rms(c)
DAV:   7    -0.106921358540E+04    0.17420E-03   -0.20452E-03  2128   0.778E-02    0.339E-01
DAV:   8    -0.106921357012E+04    0.15279E-04   -0.15874E-04  1352   0.247E-02
   1 F= -.10692136E+04 E0= -.10692136E+04  d E =-.662955E-11
the core state eigenenergies are
  45-  1s -16947.6093  2s  -2336.6063  2p  -2084.7367  3s   -377.1860  3p   -294.1919
       3d   -157.1723

       N       E                     dE             d eps       ncg     rms          rms(c)
DAV:  30    -0.121340858013E+04    0.53440E-03   -0.20295E-03  2432   0.994E-02    0.156E-01
DAV:  31    -0.121340855351E+04    0.26627E-04   -0.34426E-04  1840   0.358E-02
   1 F= -.12134086E+04 E0= -.12134086E+04  d E =-.485412E-22
```

VASP's list of core levels for the supercell without the hole has it at -157.1723 eV. So the hole adds (-1213.409) − (-1069.214) + (-157.172) + 0.419 = -300.949 eV to the level's depth.

A hole in Ag1's 3d shell, on a 2×2×1 mesh. The settings with the hole are below, and then the last cycles without it and with it.

```
ENCUT = 450
LREAL = Auto
NBANDS = 255
ISMEAR = 0
SIGMA = 0.03
NELECT = 492.0
METAGGA = R2SCAN
ICORELEVEL = 2
CLNT = 4
CLN = 3
CLL = 2
CLZ = 1

       N       E                     dE             d eps       ncg     rms          rms(c)
DAV:   7    -0.106710329370E+04    0.14625E-03   -0.35409E-03  3296   0.210E-01    0.351E-01
DAV:   8    -0.106710327020E+04    0.23502E-04   -0.10047E-04  1224   0.546E-02
   1 F= -.10671033E+04 E0= -.10671033E+04  d E =-.603277E-28
the core state eigenenergies are
  57-  1s -25429.5620  2s  -3762.9717  2p  -3380.6382  3s   -695.7775  3p   -568.9450
       3d   -368.8756

       N       E                     dE             d eps       ncg     rms          rms(c)
DAV:  16    -0.149175716543E+04    0.17157E-03   -0.72569E-04  2184   0.867E-02    0.420E-02
DAV:  17    -0.149175718255E+04   -0.17122E-04   -0.51482E-04  2128   0.447E-02
   1 F= -.14917572E+04 E0= -.14917572E+04  d E =-.163350E-14
```

VASP's list of core levels for the supercell without the hole has it at -368.8756 eV. So the hole adds (-1491.757) − (-1067.103) + (-368.876) + 0.419 = -793.111 eV to the level's depth.

A hole in Ag2's 3d shell, on a 2×2×1 mesh. The settings with the hole are below, and then the last cycles without it and with it.

```
ENCUT = 450
LREAL = Auto
NBANDS = 255
ISMEAR = 0
SIGMA = 0.03
NELECT = 492.0
METAGGA = R2SCAN
ICORELEVEL = 2
CLNT = 4
CLN = 3
CLL = 2
CLZ = 1

       N       E                     dE             d eps       ncg     rms          rms(c)
DAV:   7    -0.106710080342E+04    0.27033E-03   -0.35237E-03  3048   0.253E-01    0.371E-01
DAV:   8    -0.106710078382E+04    0.19604E-04   -0.33958E-04  1984   0.782E-02
   1 F= -.10671008E+04 E0= -.10671008E+04  d E =-.284129E-23
the core state eigenenergies are
  57-  1s -25429.9918  2s  -3763.4175  2p  -3381.0835  3s   -696.2193  3p   -569.3870
       3d   -369.3187

       N       E                     dE             d eps       ncg     rms          rms(c)
DAV:  16    -0.149149251755E+04   -0.10734E-03   -0.14432E-03  2320   0.611E-02    0.702E-02
DAV:  17    -0.149149250238E+04    0.15168E-04   -0.56530E-05  1216   0.239E-02
   1 F= -.14914925E+04 E0= -.14914925E+04  d E =-.166993E-57
```

VASP's list of core levels for the supercell without the hole has it at -369.3187 eV. So the hole adds (-1491.493) − (-1067.101) + (-369.319) + 0.419 = -793.292 eV to the level's depth.

A hole in Au1's 4f shell, on a 2×2×1 mesh. The settings with the hole are below, and then the last cycles without it and with it.

```
ENCUT = 450
LREAL = Auto
NBANDS = 255
ISMEAR = 0
SIGMA = 0.03
NELECT = 492.0
METAGGA = R2SCAN
ICORELEVEL = 2
CLNT = 5
CLN = 4
CLL = 3
CLZ = 1

       N       E                     dE             d eps       ncg     rms          rms(c)
DAV:   9    -0.106850159570E+04   -0.61587E-04   -0.93184E-05  1360   0.106E-01    0.950E-02
DAV:  10    -0.106850162375E+04   -0.28044E-04   -0.72163E-05  1256   0.448E-02
   1 F= -.10685016E+04 E0= -.10685016E+04  d E =-.131607E-16
the core state eigenenergies are
  59-  1s -80959.0469  2s -14325.0863  2p -12391.9025  3s  -3398.9885  3p  -2836.6906
       3d  -2237.9386  4s   -747.4424  4p   -562.0131  4d   -339.1220  4f    -91.3656

       N       E                     dE             d eps       ncg     rms          rms(c)
DAV:  16    -0.143402814284E+04   -0.18391E-03   -0.32049E-03  2136   0.920E-02    0.100E-01
DAV:  17    -0.143402814274E+04    0.10042E-06   -0.45906E-04  2344   0.956E-02
   1 F= -.14340281E+04 E0= -.14340281E+04  d E =-.239171E-40
```

VASP's list of core levels for the supercell without the hole has it at -91.3656 eV. So the hole adds (-1434.028) − (-1068.502) + (-91.366) + 0.419 = -456.473 eV to the level's depth.

A hole in Au2's 4f shell, on a 2×2×1 mesh. The settings with the hole are below, and then the last cycles without it and with it.

```
ENCUT = 450
LREAL = Auto
NBANDS = 255
ISMEAR = 0
SIGMA = 0.03
NELECT = 492.0
METAGGA = R2SCAN
ICORELEVEL = 2
CLNT = 5
CLN = 4
CLL = 3
CLZ = 1

       N       E                     dE             d eps       ncg     rms          rms(c)
DAV:   9    -0.106850252844E+04   -0.73134E-04   -0.91647E-05  1344   0.128E-01    0.121E-01
DAV:  10    -0.106850256342E+04   -0.34986E-04   -0.11105E-04  1392   0.377E-02
   1 F= -.10685026E+04 E0= -.10685026E+04  d E =-.459274E-20
the core state eigenenergies are
  59-  1s -80958.6052  2s -14324.6420  2p -12391.4582  3s  -3398.5451  3p  -2836.2471
       3d  -2237.4948  4s   -747.0006  4p   -561.5714  4d   -338.6803  4f    -90.9242

       N       E                     dE             d eps       ncg     rms          rms(c)
DAV:  16    -0.143436624760E+04    0.17415E-03   -0.54160E-04  2272   0.100E-01    0.177E-01
DAV:  17    -0.143436624460E+04    0.30022E-05   -0.35294E-04  1960   0.549E-02
   1 F= -.14343662E+04 E0= -.14343662E+04  d E =-.620218E-24
```

VASP's list of core levels for the supercell without the hole has it at -90.9242 eV. So the hole adds (-1434.366) − (-1068.503) + (-90.924) + 0.419 = -456.369 eV to the level's depth.

| Site | Depth (eV) | Hole taken from | What it adds (eV) | Sum (eV) |
| --- | --- | --- | --- | --- |
| K1 | 284.818 | K1 | -422.713 | -137.895 |
| K2 | 284.977 | K2 | -422.734 | -137.757 |
| Br1 | 67.625 | Br4 | -133.693 | -66.068 |
| Br2 | 67.658 | Br17 | -133.688 | -66.030 |
| Br3 | 68.663 | Br32 | -134.176 | -65.513 |
| Br4 | 67.361 | Br4 | -133.693 | -66.333 |
| Br5 | 68.402 | Br21 | -133.828 | -65.426 |
| Br6 | 68.512 | Br21 | -133.828 | -65.316 |
| Br7 | 68.882 | Br7 | -133.937 | -65.055 |
| Br8 | 68.326 | Br21 | -133.828 | -65.502 |
| Br9 | 68.633 | Br7 | -133.937 | -65.304 |
| Br10 | 68.358 | Br21 | -133.828 | -65.470 |
| Br11 | 68.423 | Br21 | -133.828 | -65.405 |
| Br12 | 68.658 | Br12 | -133.779 | -65.122 |
| Br13 | 68.380 | Br21 | -133.828 | -65.448 |
| Br14 | 68.412 | Br21 | -133.828 | -65.416 |
| Br15 | 68.108 | Br15 | -133.860 | -65.751 |
| Br16 | 68.349 | Br16 | -134.043 | -65.694 |
| Br17 | 67.875 | Br17 | -133.688 | -65.813 |
| Br18 | 68.086 | Br15 | -133.860 | -65.774 |
| Br19 | 68.221 | Br21 | -133.828 | -65.607 |
| Br20 | 68.593 | Br12 | -133.779 | -65.186 |
| Br21 | 68.458 | Br21 | -133.828 | -65.370 |
| Br22 | 68.442 | Br21 | -133.828 | -65.386 |
| Br23 | 68.392 | Br21 | -133.828 | -65.435 |
| Br24 | 68.284 | Br21 | -133.828 | -65.544 |
| Br25 | 68.343 | Br21 | -133.828 | -65.485 |
| Br26 | 68.794 | Br7 | -133.937 | -65.143 |
| Br27 | 68.589 | Br21 | -133.828 | -65.239 |
| Br28 | 68.550 | Br21 | -133.828 | -65.278 |
| Br29 | 68.954 | Br32 | -134.176 | -65.222 |
| Br30 | 68.905 | Br32 | -134.176 | -65.271 |
| Br31 | 68.403 | Br16 | -134.043 | -65.641 |
| Br32 | 69.007 | Br32 | -134.176 | -65.169 |
| Br33 | 68.316 | Br21 | -133.828 | -65.512 |
| Br34 | 68.656 | Br7 | -133.937 | -65.281 |
| Br35 | 68.472 | Br12 | -133.779 | -65.307 |
| Br36 | 68.126 | Br21 | -133.828 | -65.702 |
| Br37 | 68.648 | Br12 | -133.779 | -65.131 |
| Br38 | 68.333 | Br21 | -133.828 | -65.495 |
| Br39 | 68.118 | Br21 | -133.828 | -65.710 |
| Br40 | 68.283 | Br21 | -133.828 | -65.545 |
| Br41 | 68.450 | Br21 | -133.828 | -65.378 |
| Br42 | 68.416 | Br21 | -133.828 | -65.412 |
| Y1 | 157.124 | Y1 | -301.002 | -143.878 |
| Y2 | 157.198 | Y2 | -301.020 | -143.822 |
| Y3 | 157.105 | Y10 | -300.949 | -143.843 |
| Y4 | 157.047 | Y10 | -300.949 | -143.901 |
| Y5 | 157.267 | Y5 | -301.054 | -143.787 |
| Y6 | 156.881 | Y6 | -300.985 | -144.104 |
| Y7 | 157.301 | Y7 | -300.983 | -143.682 |
| Y8 | 157.246 | Y7 | -300.983 | -143.737 |
| Y9 | 156.597 | Y9 | -300.925 | -144.328 |
| Y10 | 156.968 | Y10 | -300.949 | -143.980 |
| Y11 | 157.028 | Y10 | -300.949 | -143.920 |
| Y12 | 157.171 | Y7 | -300.983 | -143.812 |
| Ag1 | 368.759 | Ag1 | -793.111 | -424.352 |
| Ag2 | 369.201 | Ag2 | -793.292 | -424.091 |
| Au1 | 91.145 | Au1 | -456.473 | -365.328 |
| Au2 | 90.712 | Au2 | -456.369 | -365.658 |

### YBr3, a competing phase

Within 0.02 Å its space group is R-3, and its cell of 8 atoms has these vectors in Å, which fix x, y and z: a₁ = (3.5350, 6.1228, 0.0000); a₂ = (-3.5350, 6.1228, 0.0000); a₃ = (0.0000, -4.0819, 6.3443). Each atom's number in VASP's tables for this cell (a supercell has its own), its site and its fractional coordinates are:

```
  1 Br1   0.58269 0.93392 0.75057
  2 Br1   0.76603 0.41731 0.24943
  3 Br1   0.06609 0.76603 0.24943
  4 Br1   0.41731 0.06609 0.24943
  5 Br1   0.93392 0.23397 0.75057
  6 Br1   0.23397 0.58269 0.75057
  7 Y1    0.16634 0.16634 0.49903
  8 Y1    0.83366 0.83366 0.50097
```

| Site | Atoms in the cell | Neighbours (within 1.2 times either atom's nearest, as they are or scaled by covalent radii, with no atom but hydrogen between; a cation among anions lists only those) |
| --- | --- | --- |
| Br1 | 6 | 2 Y at 2.80 Å |
| Y1 | 2 | 6 Br at 2.80 Å |

The ground state in r²SCAN, on a 4×4×4 mesh, where the highest filled level is at -1.0641 and the lowest empty one at 3.2223 eV. Its core levels, by atom, are:

```
       N       E                     dE             d eps       ncg     rms          rms(c)
DAV:   8    -0.137460143492E+03    0.31409E-06   -0.11542E-05  1312   0.169E-02
   1 F= -.13746014E+03 E0= -.13746014E+03  d E =-.350517E-38

the core state eigenenergies are
   1-  1s -13386.8705  2s  -1752.3874  2p  -1549.3945  3s   -242.5313  3p   -177.1809
       3d    -68.5987
   2-  1s -13386.8701  2s  -1752.3871  2p  -1549.3941  3s   -242.5310  3p   -177.1806
       3d    -68.5983
   3-  1s -13386.8702  2s  -1752.3871  2p  -1549.3942  3s   -242.5310  3p   -177.1806
       3d    -68.5984
   4-  1s -13386.8702  2s  -1752.3872  2p  -1549.3942  3s   -242.5310  3p   -177.1806
       3d    -68.5984
   5-  1s -13386.8705  2s  -1752.3875  2p  -1549.3945  3s   -242.5313  3p   -177.1809
       3d    -68.5987
   6-  1s -13386.8705  2s  -1752.3875  2p  -1549.3945  3s   -242.5314  3p   -177.1810
       3d    -68.5987
   7-  1s -16947.6888  2s  -2336.6854  2p  -2084.8159  3s   -377.2633  3p   -294.2691
       3d   -157.2496
   8-  1s -16947.6888  2s  -2336.6854  2p  -2084.8159  3s   -377.2632  3p   -294.2691
       3d   -157.2496
```

The ground state in LAK, on a 4×4×4 mesh, where the highest filled level is at -1.0304 and the lowest empty one at 3.3661 eV. Its core levels, by atom, are:

```
       N       E                     dE             d eps       ncg     rms          rms(c)
DAV:  11     0.120686855229E+03    0.27575E-06   -0.96062E-08   896   0.179E-03
   1 F= 0.12068686E+03 E0= 0.12068686E+03  d E =-.198116E-24

the core state eigenenergies are
   1-  1s -13401.9191  2s  -1760.1778  2p  -1558.0228  3s   -246.2811  3p   -180.6468
       3d    -71.3660
   2-  1s -13401.9187  2s  -1760.1775  2p  -1558.0225  3s   -246.2808  3p   -180.6464
       3d    -71.3657
   3-  1s -13401.9188  2s  -1760.1775  2p  -1558.0225  3s   -246.2808  3p   -180.6465
       3d    -71.3657
   4-  1s -13401.9188  2s  -1760.1776  2p  -1558.0226  3s   -246.2809  3p   -180.6465
       3d    -71.3658
   5-  1s -13401.9191  2s  -1760.1779  2p  -1558.0229  3s   -246.2812  3p   -180.6468
       3d    -71.3661
   6-  1s -13401.9191  2s  -1760.1779  2p  -1558.0229  3s   -246.2812  3p   -180.6468
       3d    -71.3661
   7-  1s -16964.5893  2s  -2345.5232  2p  -2094.5951  3s   -381.3053  3p   -298.1197
       3d   -160.6744
   8-  1s -16964.5893  2s  -2345.5231  2p  -2094.5951  3s   -381.3053  3p   -298.1197
       3d   -160.6744
```

A level's depth is the highest filled level less its own energy:

| Site | Shell | Depth in r²SCAN (eV) | Depth in LAK (eV) |
| --- | --- | --- | --- |
| Br1 | 3d | 67.534 | 70.335 |
| Y1 | 3d | 156.185 | 159.644 |

Its holes are made in a supercell of 32 atoms, in which a hole's images lie at least 10.3 Å away. The electron leaves the cell, whose charge a uniform background cancels.

The charge's images are screened by the electrons' permittivity, which r²SCAN gives, for independent particles and at zero frequency, as:

```
  frequency dependent      REAL DIELECTRIC FUNCTION (independent particle, no local field effects) density-density
     E(ev)        X           Y           Z          XY          YZ          ZX
  --------------------------------------------------------------------------------------------------------------
    0.000000    3.692016    3.692016    3.583576    0.000186    0.000000   -0.000000
```

With it, Ewald's sum for a point charge in this supercell gives 0.547 eV, which the images have taken off the hole's energy and is added back.

A hole in Br1's 3d shell, on a 2×2×2 mesh. The settings with the hole are below, and then the last cycles without it and with it.

```
ENCUT = 450
LREAL = Auto
NBANDS = 136
ISMEAR = 0
SIGMA = 0.03
METAGGA = R2SCAN
ICORELEVEL = 2
CLNT = 1
CLN = 3
CLL = 2
CLZ = 1
NELECT = 256.0

       N       E                     dE             d eps       ncg     rms          rms(c)
DAV:   6    -0.549756183216E+03    0.41834E-04   -0.10506E-03  2944   0.715E-02    0.238E-01
DAV:   7    -0.549756170048E+03    0.13168E-04   -0.56851E-05  1336   0.210E-02
   1 F= -.54975617E+03 E0= -.54975617E+03  d E =-.215868E-24
the core state eigenenergies are
   1-  1s -13386.8720  2s  -1752.3886  2p  -1549.3957  3s   -242.5318  3p   -177.1813
       3d    -68.5991

       N       E                     dE             d eps       ncg     rms          rms(c)
DAV:  13    -0.615502774919E+03   -0.46375E-04   -0.69355E-05  1408   0.236E-02    0.285E-02
DAV:  14    -0.615502789766E+03   -0.14847E-04   -0.41492E-05  1280   0.144E-02
   1 F= -.61550279E+03 E0= -.61550279E+03  d E =-.820009E-30
```

VASP's list of core levels for the supercell without the hole has it at -68.5991 eV. So the hole adds (-615.503) − (-549.756) + (-68.599) + 0.547 = -133.798 eV to the level's depth.

A hole in Y1's 3d shell, on a 2×2×2 mesh. The settings with the hole are below, and then the last cycles without it and with it.

```
ENCUT = 450
LREAL = Auto
NBANDS = 136
ISMEAR = 0
SIGMA = 0.03
METAGGA = R2SCAN
ICORELEVEL = 2
CLNT = 2
CLN = 3
CLL = 2
CLZ = 1
NELECT = 256.0

       N       E                     dE             d eps       ncg     rms          rms(c)
DAV:   6    -0.549750157478E+03    0.33882E-04   -0.94411E-04  2896   0.693E-02    0.227E-01
DAV:   7    -0.549750147618E+03    0.98602E-05   -0.60261E-05  1320   0.222E-02
   1 F= -.54975015E+03 E0= -.54975015E+03  d E =-.223269E-24
the core state eigenenergies are
  25-  1s -16947.6862  2s  -2336.6828  2p  -2084.8133  3s   -377.2607  3p   -294.2666
       3d   -157.2470

       N       E                     dE             d eps       ncg     rms          rms(c)
DAV:  12    -0.693987024191E+03    0.41408E-04   -0.86812E-04  2312   0.655E-02    0.131E-01
DAV:  13    -0.693987010169E+03    0.14023E-04   -0.17513E-04  2104   0.367E-02
   1 F= -.69398701E+03 E0= -.69398701E+03  d E =-.399964E-13
```

VASP's list of core levels for the supercell without the hole has it at -157.2470 eV. So the hole adds (-693.987) − (-549.750) + (-157.247) + 0.547 = -300.937 eV to the level's depth.

| Site | Depth (eV) | Hole taken from | What it adds (eV) | Sum (eV) |
| --- | --- | --- | --- | --- |
| Br1 | 67.534 | Br1 | -133.798 | -66.264 |
| Y1 | 156.185 | Y1 | -300.937 | -144.751 |

### AgAuBr4, a competing phase

Within 0.02 Å its space group is C2/c, and its cell of 12 atoms has these vectors in Å, which fix x, y and z: a₁ = (0.0000, -4.1479, 0.0000); a₂ = (-6.6145, 2.0739, 0.0318); a₃ = (-0.4100, 2.0739, -12.0748). Each atom's number in VASP's tables for this cell (a supercell has its own), its site and its fractional coordinates are:

(This output is printed above, under “Field gradients at the nuclei of KY6AgAuBr21, polymorph F2”.)

(This table is printed above, under “Field gradients at the nuclei of KY6AgAuBr21, polymorph F2”.)

The ground state in r²SCAN, on a 6×4×2 mesh, where the highest filled level is at 1.4554 and the lowest empty one at 1.8409 eV. Its core levels, by atom, are:

```
       N       E                     dE             d eps       ncg     rms          rms(c)
DAV:   8    -0.248211994081E+03   -0.27285E-06   -0.26777E-06  2876   0.326E-02
   1 F= -.24821199E+03 E0= -.24821199E+03  d E =-.532332E-15

the core state eigenenergies are
   1-  1s -13386.1306  2s  -1751.6148  2p  -1548.6258  3s   -241.7204  3p   -176.3687
       3d    -67.7805
   2-  1s -13386.1306  2s  -1751.6148  2p  -1548.6258  3s   -241.7204  3p   -176.3687
       3d    -67.7806
   3-  1s -13386.0943  2s  -1751.5776  2p  -1548.5889  3s   -241.6782  3p   -176.3264
       3d    -67.7381
   4-  1s -13386.0947  2s  -1751.5780  2p  -1548.5893  3s   -241.6786  3p   -176.3267
       3d    -67.7385
   5-  1s -13386.0943  2s  -1751.5776  2p  -1548.5889  3s   -241.6782  3p   -176.3264
       3d    -67.7381
   6-  1s -13386.1306  2s  -1751.6148  2p  -1548.6258  3s   -241.7204  3p   -176.3687
       3d    -67.7805
   7-  1s -13386.1306  2s  -1751.6148  2p  -1548.6258  3s   -241.7204  3p   -176.3687
       3d    -67.7806
   8-  1s -13386.0947  2s  -1751.5780  2p  -1548.5893  3s   -241.6786  3p   -176.3267
       3d    -67.7385
   9-  1s -25428.4003  2s  -3761.7840  2p  -3379.4553  3s   -694.5287  3p   -567.6964
       3d   -367.6321
  10-  1s -25428.4003  2s  -3761.7840  2p  -3379.4553  3s   -694.5287  3p   -567.6964
       3d   -367.6321
  11-  1s -80959.3879  2s -14325.4609  2p -12392.2769  3s  -3399.3508  3p  -2837.0527
       3d  -2238.3048  4s   -747.7841  4p   -562.3536  4d   -339.4624  4f    -91.7014
  12-  1s -80959.3879  2s -14325.4609  2p -12392.2769  3s  -3399.3508  3p  -2837.0527
       3d  -2238.3048  4s   -747.7841  4p   -562.3536  4d   -339.4624  4f    -91.7014
```

The ground state in LAK, on a 6×4×2 mesh, where the highest filled level is at 1.5456 and the lowest empty one at 2.0853 eV. Its core levels, by atom, are:

```
       N       E                     dE             d eps       ncg     rms          rms(c)
DAV:  11     0.306883974839E+03    0.14318E-05   -0.11203E-05  3108   0.206E-02
   1 F= 0.30688397E+03 E0= 0.30688397E+03  d E =-.127546E-22

the core state eigenenergies are
   1-  1s -13400.9961  2s  -1759.2371  2p  -1557.0837  3s   -245.3263  3p   -179.6919
       3d    -70.4077
   2-  1s -13400.9961  2s  -1759.2371  2p  -1557.0837  3s   -245.3263  3p   -179.6920
       3d    -70.4077
   3-  1s -13400.9711  2s  -1759.2103  2p  -1557.0574  3s   -245.2932  3p   -179.6587
       3d    -70.3744
   4-  1s -13400.9712  2s  -1759.2104  2p  -1557.0574  3s   -245.2932  3p   -179.6588
       3d    -70.3744
   5-  1s -13400.9711  2s  -1759.2103  2p  -1557.0574  3s   -245.2932  3p   -179.6587
       3d    -70.3744
   6-  1s -13400.9961  2s  -1759.2371  2p  -1557.0837  3s   -245.3263  3p   -179.6919
       3d    -70.4077
   7-  1s -13400.9961  2s  -1759.2371  2p  -1557.0837  3s   -245.3263  3p   -179.6920
       3d    -70.4077
   8-  1s -13400.9712  2s  -1759.2104  2p  -1557.0574  3s   -245.2932  3p   -179.6588
       3d    -70.3744
   9-  1s -25449.5871  2s  -3773.3469  2p  -3392.0720  3s   -699.0884  3p   -572.2700
       3d   -372.4614
  10-  1s -25449.5871  2s  -3773.3469  2p  -3392.0720  3s   -699.0884  3p   -572.2700
       3d   -372.4614
  11-  1s -80993.3960  2s -14346.9324  2p -12415.8310  3s  -3408.9268  3p  -2847.1757
       3d  -2249.7517  4s   -752.3046  4p   -566.8159  4d   -343.9687  4f    -95.5675
  12-  1s -80993.3961  2s -14346.9324  2p -12415.8311  3s  -3408.9269  3p  -2847.1758
       3d  -2249.7518  4s   -752.3047  4p   -566.8160  4d   -343.9688  4f    -95.5676
```

A level's depth is the highest filled level less its own energy:

| Site | Shell | Depth in r²SCAN (eV) | Depth in LAK (eV) |
| --- | --- | --- | --- |
| Br1 | 3d | 69.236 | 71.953 |
| Br2 | 3d | 69.194 | 71.920 |
| Ag1 | 3d | 369.087 | 374.007 |
| Au1 | 4f | 93.157 | 97.113 |

Its holes are made in a supercell of 60 atoms, in which a hole's images lie at least 12.3 Å away. The electron leaves the cell, whose charge a uniform background cancels.

The charge's images are screened by the electrons' permittivity, which r²SCAN gives, for independent particles and at zero frequency, as:

```
  frequency dependent      REAL DIELECTRIC FUNCTION (independent particle, no local field effects) density-density
     E(ev)        X           Y           Z          XY          YZ          ZX
  --------------------------------------------------------------------------------------------------------------
    0.000000    9.024625    5.748393    8.221849    0.000000   -0.000000   -0.755586
```

With it, Ewald's sum for a point charge in this supercell gives 0.233 eV, which the images have taken off the hole's energy and is added back.

A hole in Br1's 3d shell, on a 2×2×2 mesh. The hole pulls an empty level down to the valence top or below it, and the gap, which is negative if an empty level of one spin lies under a filled one of the other, goes from 0.37 to 0.06 eV. Electrons flow into that level, and the charge may spread. The settings with the hole are below, and then the last cycles without it and with it.

```
ENCUT = 450
LREAL = Auto
NBANDS = 259
ISMEAR = 0
SIGMA = 0.03
METAGGA = R2SCAN
ICORELEVEL = 2
CLNT = 1
CLN = 3
CLL = 2
CLZ = 1
NELECT = 500.0

       N       E                     dE             d eps       ncg     rms          rms(c)
DAV:   6    -0.126893710547E+04    0.35794E-03   -0.16294E-03  4240   0.758E-02    0.101E-01
DAV:   7    -0.126893708106E+04    0.24416E-04   -0.12911E-04  2248   0.406E-02
   1 F= -.12689371E+04 E0= -.12689371E+04  d E =-.163993E-14
the core state eigenenergies are
   1-  1s -13385.9468  2s  -1751.4302  2p  -1548.4414  3s   -241.5349  3p   -176.1831
       3d    -67.5949

       N       E                     dE             d eps       ncg     rms          rms(c)
DAV:  13    -0.133632193093E+04   -0.11328E-03   -0.47154E-04  4020   0.428E-02    0.662E-02
DAV:  14    -0.133632195395E+04   -0.23028E-04   -0.31564E-05  2208   0.223E-02
   1 F= -.13363220E+04 E0= -.13363209E+04  d E =-.201254E-02
```

VASP's list of core levels for the supercell without the hole has it at -67.5949 eV. So the hole adds (-1336.321) − (-1268.937) + (-67.595) + 0.233 = -134.746 eV to the level's depth.

A hole in Br2's 3d shell, on a 2×2×2 mesh. The hole pulls an empty level down to the valence top or below it, and the gap, which is negative if an empty level of one spin lies under a filled one of the other, goes from 0.37 to 0.03 eV. Electrons flow into that level, and the charge may spread. The settings with the hole are below, and then the last cycles without it and with it.

```
ENCUT = 450
LREAL = Auto
NBANDS = 259
ISMEAR = 0
SIGMA = 0.03
METAGGA = R2SCAN
ICORELEVEL = 2
CLNT = 1
CLN = 3
CLL = 2
CLZ = 1
NELECT = 500.0

       N       E                     dE             d eps       ncg     rms          rms(c)
DAV:   6    -0.126893653187E+04    0.35900E-03   -0.16287E-03  4240   0.758E-02    0.102E-01
DAV:   7    -0.126893650727E+04    0.24599E-04   -0.12937E-04  2240   0.406E-02
   1 F= -.12689365E+04 E0= -.12689365E+04  d E =-.165362E-14
the core state eigenenergies are
   1-  1s -13385.9071  2s  -1751.3897  2p  -1548.4011  3s   -241.4893  3p   -176.1374
       3d    -67.5490

       N       E                     dE             d eps       ncg     rms          rms(c)
DAV:  12    -0.133641731671E+04   -0.25750E-03   -0.26028E-03  4920   0.946E-02    0.109E-01
DAV:  13    -0.133641736691E+04   -0.50206E-04   -0.40327E-04  3956   0.489E-02
   1 F= -.13364174E+04 E0= -.13364154E+04  d E =-.386545E-02
```

VASP's list of core levels for the supercell without the hole has it at -67.5490 eV. So the hole adds (-1336.415) − (-1268.937) + (-67.549) + 0.233 = -134.795 eV to the level's depth.

A hole in Ag1's 3d shell, on a 2×2×2 mesh. The settings with the hole are below, and then the last cycles without it and with it.

```
ENCUT = 450
LREAL = Auto
NBANDS = 263
ISMEAR = 0
SIGMA = 0.03
NELECT = 508.0
METAGGA = R2SCAN
ICORELEVEL = 2
CLNT = 2
CLN = 3
CLL = 2
CLZ = 1

       N       E                     dE             d eps       ncg     rms          rms(c)
DAV:   7    -0.126681809521E+04    0.22233E-04   -0.15245E-03  4480   0.173E-01    0.461E-02
DAV:   8    -0.126681807685E+04    0.18361E-04   -0.92615E-05  1904   0.755E-02
   1 F= -.12668181E+04 E0= -.12668181E+04  d E =-.696874E-14
the core state eigenenergies are
  41-  1s -25428.0585  2s  -3761.4748  2p  -3379.1412  3s   -694.2770  3p   -567.4447
       3d   -367.3759

       N       E                     dE             d eps       ncg     rms          rms(c)
DAV:  13    -0.169327345333E+04   -0.75454E-04   -0.40863E-04  3097   0.682E-02    0.417E-02
DAV:  14    -0.169327345937E+04   -0.60475E-05   -0.58985E-05  1848   0.306E-02
   1 F= -.16932735E+04 E0= -.16932735E+04  d E =-.543866E-13
```

VASP's list of core levels for the supercell without the hole has it at -367.3759 eV. So the hole adds (-1693.273) − (-1266.818) + (-367.376) + 0.233 = -793.599 eV to the level's depth.

A hole in Au1's 4f shell, on a 2×2×2 mesh. The hole pulls an empty level down to the valence top or below it, and the gap, which is negative if an empty level of one spin lies under a filled one of the other, goes from 0.37 to 0.01 eV. Electrons flow into that level, and the charge may spread. The settings with the hole are below, and then the last cycles without it and with it.

```
ENCUT = 450
LREAL = Auto
NBANDS = 263
ISMEAR = 0
SIGMA = 0.03
NELECT = 508.0
METAGGA = R2SCAN
ICORELEVEL = 2
CLNT = 3
CLN = 4
CLL = 3
CLZ = 1

       N       E                     dE             d eps       ncg     rms          rms(c)
DAV:   6    -0.126820726364E+04    0.13317E-03   -0.10871E-03  6520   0.113E-01    0.152E-01
DAV:   7    -0.126820725743E+04    0.62050E-05   -0.10614E-04  2128   0.383E-02
   1 F= -.12682073E+04 E0= -.12682073E+04  d E =-.362591E-17
the core state eigenenergies are
  51-  1s -80959.2229  2s -14325.2966  2p -12392.1128  3s  -3399.1837  3p  -2836.8855
       3d  -2238.1381  4s   -747.6121  4p   -562.1811  4d   -339.2894  4f    -91.5273

       N       E                     dE             d eps       ncg     rms          rms(c)
DAV:  16    -0.163448468898E+04    0.21464E-03   -0.12825E-03  5392   0.927E-02    0.344E-01
DAV:  17    -0.163448470794E+04   -0.18959E-04   -0.30589E-04  3304   0.532E-02
   1 F= -.16344847E+04 E0= -.16344781E+04  d E =-.132917E-01
```

VASP's list of core levels for the supercell without the hole has it at -91.5273 eV. So the hole adds (-1634.478) − (-1268.207) + (-91.527) + 0.233 = -457.566 eV to the level's depth.

| Site | Depth (eV) | Hole taken from | What it adds (eV) | Sum (eV) |
| --- | --- | --- | --- | --- |
| Br1 | 69.236 | Br1 | -134.746 | -65.510 |
| Br2 | 69.194 | Br2 | -134.795 | -65.602 |
| Ag1 | 369.087 | Ag1 | -793.599 | -424.511 |
| Au1 | 93.157 | Au1 | -457.566 | -364.409 |

### AgBr, a competing phase

Within 0.02 Å its space group is Fm-3m, and its cell of 2 atoms has these vectors in Å, which fix x, y and z: a₁ = (0.0000, 2.8698, 2.8698); a₂ = (2.8698, 0.0000, 2.8698); a₃ = (2.8698, 2.8698, 0.0000). Each atom's number in VASP's tables for this cell (a supercell has its own), its site and its fractional coordinates are:

```
  1 Br1   0.00000 0.00000 0.00000
  2 Ag1   0.50000 0.50000 0.50000
```

| Site | Atoms in the cell | Neighbours (within 1.2 times either atom's nearest, as they are or scaled by covalent radii, with no atom but hydrogen between; a cation among anions lists only those) |
| --- | --- | --- |
| Br1 | 1 | 6 Ag at 2.87 Å |
| Ag1 | 1 | 6 Br at 2.87 Å |

The ground state in r²SCAN, on a 7×7×7 mesh, where the highest filled level is at 2.7929 and the lowest empty one at 4.1503 eV. Its core levels, by atom, are:

```
       N       E                     dE             d eps       ncg     rms          rms(c)
DAV:   7    -0.334242176814E+02    0.33841E-06   -0.58123E-07  1680   0.395E-03
   1 F= -.33424218E+02 E0= -.33424218E+02  d E =-.116361E-81

the core state eigenenergies are
   1-  1s -13384.7522  2s  -1750.2432  2p  -1547.2534  3s   -240.3562  3p   -175.0047
       3d    -66.4180
   2-  1s -25427.4206  2s  -3760.7999  2p  -3378.4715  3s   -693.5441  3p   -566.7118
       3d   -366.6473
```

The ground state in LAK, on a 7×7×7 mesh, where the highest filled level is at 2.9474 and the lowest empty one at 4.8027 eV. Its core levels, by atom, are:

```
       N       E                     dE             d eps       ncg     rms          rms(c)
DAV:   8     0.455897826001E+02   -0.32339E-06   -0.15395E-06  1680   0.753E-03
   1 F= 0.45589783E+02 E0= 0.45589783E+02  d E =-.885775E-14

the core state eigenenergies are
   1-  1s -13399.4656  2s  -1757.7180  2p  -1555.5634  3s   -243.8213  3p   -178.1870
       3d    -68.9051
   2-  1s -25448.5394  2s  -3772.2947  2p  -3391.0200  3s   -698.0357  3p   -571.2172
       3d   -371.4085
```

A level's depth is the highest filled level less its own energy:

| Site | Shell | Depth in r²SCAN (eV) | Depth in LAK (eV) |
| --- | --- | --- | --- |
| Br1 | 3d | 69.211 | 71.853 |
| Ag1 | 3d | 369.440 | 374.356 |

Its holes are made in a supercell of 26 atoms, in which a hole's images lie at least 9.1 Å away. The electron leaves the cell, whose charge a uniform background cancels.

The charge's images are screened by the electrons' permittivity, which r²SCAN gives, for independent particles and at zero frequency, as:

```
  frequency dependent      REAL DIELECTRIC FUNCTION (independent particle, no local field effects) density-density
     E(ev)        X           Y           Z          XY          YZ          ZX
  --------------------------------------------------------------------------------------------------------------
    0.000000    5.404944    5.404944    5.404944   -0.000000   -0.000000    0.000000
```

With it, Ewald's sum for a point charge in this supercell gives 0.452 eV, which the images have taken off the hole's energy and is added back.

A hole in Br1's 3d shell, on a 3×3×3 mesh. The settings with the hole are below, and then the last cycles without it and with it.

```
ENCUT = 450
LREAL = Auto
NBANDS = 125
ISMEAR = 0
SIGMA = 0.03
METAGGA = R2SCAN
ICORELEVEL = 2
CLNT = 1
CLN = 3
CLL = 2
CLZ = 1
NELECT = 234.0

       N       E                     dE             d eps       ncg     rms          rms(c)
DAV:   6    -0.461638233553E+03    0.18338E-03   -0.10482E-03  1568   0.734E-02    0.584E-02
DAV:   7    -0.461638216884E+03    0.16670E-04   -0.88940E-05  1184   0.490E-02
   1 F= -.46163822E+03 E0= -.46163822E+03  d E =-.373412E-20
the core state eigenenergies are
   1-  1s -13384.3387  2s  -1749.8282  2p  -1546.8386  3s   -239.9390  3p   -174.5874
       3d    -66.0004

       N       E                     dE             d eps       ncg     rms          rms(c)
DAV:  11    -0.530616711706E+03   -0.31054E-04   -0.22456E-04  1600   0.911E-02    0.273E-02
DAV:  12    -0.530616720255E+03   -0.85483E-05   -0.33661E-05  1008   0.194E-02
   1 F= -.53061672E+03 E0= -.53061672E+03  d E =-.612423E-17
```

VASP's list of core levels for the supercell without the hole has it at -66.0004 eV. So the hole adds (-530.617) − (-461.638) + (-66.000) + 0.452 = -134.527 eV to the level's depth.

A hole in Ag1's 3d shell, on a 3×3×3 mesh. The settings with the hole are below, and then the last cycles without it and with it.

```
ENCUT = 450
LREAL = Auto
NBANDS = 129
ISMEAR = 0
SIGMA = 0.03
NELECT = 242.0
METAGGA = R2SCAN
ICORELEVEL = 2
CLNT = 2
CLN = 3
CLL = 2
CLZ = 1

       N       E                     dE             d eps       ncg     rms          rms(c)
DAV:   8    -0.459521204461E+03   -0.24791E-04   -0.27749E-04  2088   0.113E-01    0.295E-02
DAV:   9    -0.459521203060E+03    0.14011E-05   -0.97291E-06   888   0.336E-02
   1 F= -.45952120E+03 E0= -.45952120E+03  d E =-.939203E-44
the core state eigenenergies are
  14-  1s -25426.8554  2s  -3760.2675  2p  -3377.9341  3s   -693.0701  3p   -566.2377
       3d   -366.1687

       N       E                     dE             d eps       ncg     rms          rms(c)
DAV:  10    -0.887286279803E+03    0.25776E-03   -0.16028E-03  1872   0.110E-01    0.123E-01
DAV:  11    -0.887286273192E+03    0.66113E-05   -0.20783E-04  1600   0.652E-02
   1 F= -.88728627E+03 E0= -.88728627E+03  d E =-.361869E-16
```

VASP's list of core levels for the supercell without the hole has it at -366.1687 eV. So the hole adds (-887.286) − (-459.521) + (-366.169) + 0.452 = -793.482 eV to the level's depth.

| Site | Depth (eV) | Hole taken from | What it adds (eV) | Sum (eV) |
| --- | --- | --- | --- | --- |
| Br1 | 69.211 | Br1 | -134.527 | -65.316 |
| Ag1 | 369.440 | Ag1 | -793.482 | -424.042 |

### Au, a competing phase

Within 0.02 Å its space group is Fm-3m, and its cell of 1 atom has these vectors in Å, which fix x, y and z: a₁ = (0.0000, 2.0514, 2.0514); a₂ = (2.0514, 0.0000, 2.0514); a₃ = (2.0514, 2.0514, 0.0000). Each atom's number in VASP's tables for this cell (a supercell has its own), its site and its fractional coordinates are:

```
  1 Au1   0.50000 0.50000 0.50000
```

| Site | Atoms in the cell | Neighbours (within 1.2 times either atom's nearest, as they are or scaled by covalent radii, with no atom but hydrogen between; a cation among anions lists only those) |
| --- | --- | --- |
| Au1 | 1 | 12 Au at 2.90 Å |

The ground state in r²SCAN, on a 14×14×14 mesh, where the Fermi level is at 8.3817 eV. Its core levels, by atom, are:

```
       N       E                     dE             d eps       ncg     rms          rms(c)
DAV:   7    -0.498839658713E+02   -0.59089E-07   -0.11054E-08  2432   0.263E-03
   1 F= -.49883966E+02 E0= -.49883359E+02  d E =-.121470E-02

the core state eigenenergies are
   1-  1s -80951.9610  2s -14318.0118  2p -12384.8276  3s  -3391.9137  3p  -2829.6157
       3d  -2230.8646  4s   -740.3646  4p   -554.9352  4d   -332.0445  4f    -84.2882
```

The ground state in LAK, on a 14×14×14 mesh, where the Fermi level is at 8.8516 eV. Its core levels, by atom, are:

```
       N       E                     dE             d eps       ncg     rms          rms(c)
DAV:   7     0.565352377776E+02    0.10686E-06   -0.29416E-07  4275   0.188E-02
   1 F= 0.56535238E+02 E0= 0.56536059E+02  d E =-.164323E-02

the core state eigenenergies are
   1-  1s -80985.6348  2s -14339.1474  2p -12408.0455  3s  -3401.1644  3p  -2839.4138
       3d  -2241.9850  4s   -744.5748  4p   -559.0876  4d   -336.2407  4f    -87.8443
```

A level's depth is the Fermi level less its own energy:

| Site | Shell | Depth in r²SCAN (eV) | Depth in LAK (eV) |
| --- | --- | --- | --- |
| Au1 | 4f | 92.670 | 96.696 |

Its holes are made in a supercell of 27 atoms, in which a hole's images lie at least 8.7 Å away. It has no gap, so the electron stays in the cell, at the Fermi level.

A hole in Au1's 4f shell, on a 5×5×5 mesh. The settings with the hole are below, and then the last cycles without it and with it.

```
ENCUT = 450
LREAL = Auto
NBANDS = 165
ISMEAR = 0
SIGMA = 0.1
NELECT = 306.0
METAGGA = R2SCAN
ICORELEVEL = 2
CLNT = 1
CLN = 4
CLL = 3
CLZ = 1

       N       E                     dE             d eps       ncg     rms          rms(c)
DAV:   8    -0.136531378374E+04    0.30035E-04   -0.31191E-04  7676   0.184E-01    0.269E-02
DAV:   9    -0.136531380800E+04   -0.24262E-04   -0.22831E-04  6147   0.397E-02
   1 F= -.13653138E+04 E0= -.13652997E+04  d E =-.281264E-01
the core state eigenenergies are
   1-  1s -80951.3494  2s -14317.4011  2p -12384.2170  3s  -3391.3001  3p  -2829.0020
       3d  -2230.2515  4s   -739.7462  4p   -554.3163  4d   -331.4251  4f    -83.6677

       N       E                     dE             d eps       ncg     rms          rms(c)
DAV:   9    -0.173013749478E+04   -0.39438E-04   -0.13851E-03 10802   0.214E-01    0.527E-01
DAV:  10    -0.173013749936E+04   -0.45795E-05   -0.13648E-04  5215   0.905E-02
   1 F= -.17301375E+04 E0= -.17301057E+04  d E =-.635654E-01
```

VASP's list of core levels for the supercell without the hole has it at -83.6677 eV, and that run has its Fermi level at 9.2103 eV. So the hole adds (-1730.106) − (-1365.300) + (-83.668) − (9.210) = -457.684 eV to the level's depth.

| Site | Depth (eV) | Hole taken from | What it adds (eV) | Sum (eV) |
| --- | --- | --- | --- | --- |
| Au1 | 92.670 | Au1 | -457.684 | -365.014 |

### Shifts

So K1's line lies at -137.591 − (-138.115) = +0.52 eV from it. The column without the hole is the same difference of the depths alone, and the error bar is how much that changes in LAK.

| Element | Reference | Mean of its sums (eV) |
| --- | --- | --- |
| Br | YBr3 | -66.264 |
| Y | YBr3 | -144.751 |
| Ag | AgAuBr4 | -424.511 |
| Au | AgAuBr4 | -364.409 |

| Line | Phase | Site | Atoms | Reference | Shift (eV) | That shell's level, without the hole (eV) | Own hole |
| --- | --- | --- | --- | --- | --- | --- | --- |
| Br 3d | F2-1 | Br1 | 1 | YBr3 | +0.30 ± 0.01 | +0.39 | no |
| Br 3d | F2-1 | Br2 | 1 | YBr3 | +0.32 ± <0.01 | +0.38 | yes |
| Br 3d | F2-1 | Br3 | 1 | YBr3 | +0.90 ± 0.01 | +1.27 | no |
| Br 3d | F2-1 | Br4 | 1 | YBr3 | +0.11 ± 0.01 | +0.20 | yes |
| Br 3d | F2-1 | Br5 | 1 | YBr3 | +1.00 ± 0.02 | +0.97 | no |
| Br 3d | F2-1 | Br6 | 1 | YBr3 | +1.09 ± 0.02 | +1.06 | no |
| Br 3d | F2-1 | Br7 | 1 | YBr3 | +1.29 ± <0.01 | +1.42 | yes |
| Br 3d | F2-1 | Br8 | 1 | YBr3 | +0.88 ± 0.02 | +0.85 | no |
| Br 3d | F2-1 | Br9 | 1 | YBr3 | +1.28 ± 0.02 | +1.26 | yes |
| Br 3d | F2-1 | Br10 | 1 | YBr3 | +0.94 ± 0.02 | +0.91 | no |
| Br 3d | F2-1 | Br11 | 1 | YBr3 | +0.92 ± 0.02 | +0.90 | no |
| Br 3d | F2-1 | Br12 | 1 | YBr3 | +1.21 ± 0.03 | +1.19 | no |
| Br 3d | F2-1 | Br13 | 1 | YBr3 | +0.98 ± 0.02 | +0.96 | no |
| Br 3d | F2-1 | Br14 | 1 | YBr3 | +0.95 ± 0.02 | +0.92 | yes |
| Br 3d | F2-1 | Br15 | 1 | YBr3 | +0.44 ± 0.03 | +0.36 | no |
| Br 3d | F2-1 | Br16 | 1 | YBr3 | +0.59 ± <0.01 | +0.76 | no |
| Br 3d | F2-1 | Br17 | 1 | YBr3 | +0.47 ± <0.01 | +0.53 | no |
| Br 3d | F2-1 | Br18 | 1 | YBr3 | +0.55 ± 0.03 | +0.47 | yes |
| Br 3d | F2-1 | Br19 | 1 | YBr3 | +0.77 ± 0.02 | +0.74 | no |
| Br 3d | F2-1 | Br20 | 1 | YBr3 | +1.06 ± 0.01 | +1.03 | no |
| Br 3d | F2-1 | Br21 | 1 | YBr3 | +1.06 ± 0.02 | +1.03 | no |
| Br 3d | F2-1 | Br22 | 1 | YBr3 | +1.01 ± 0.02 | +0.99 | no |
| Br 3d | F2-1 | Br23 | 1 | YBr3 | +0.99 ± 0.02 | +0.97 | no |
| Br 3d | F2-1 | Br24 | 1 | YBr3 | +0.83 ± 0.02 | +0.81 | no |
| Br 3d | F2-1 | Br25 | 1 | YBr3 | +0.94 ± 0.02 | +0.92 | no |
| Br 3d | F2-1 | Br26 | 1 | YBr3 | +1.24 ± 0.02 | +1.22 | no |
| Br 3d | F2-1 | Br27 | 1 | YBr3 | +1.14 ± 0.03 | +1.11 | no |
| Br 3d | F2-1 | Br28 | 1 | YBr3 | +1.15 ± 0.03 | +1.13 | no |
| Br 3d | F2-1 | Br29 | 1 | YBr3 | +1.11 ± 0.01 | +1.48 | no |
| Br 3d | F2-1 | Br30 | 1 | YBr3 | +1.13 ± 0.02 | +1.50 | no |
| Br 3d | F2-1 | Br31 | 1 | YBr3 | +0.69 ± 0.01 | +0.86 | yes |
| Br 3d | F2-1 | Br32 | 1 | YBr3 | +1.27 ± 0.02 | +1.64 | yes |
| Br 3d | F2-1 | Br33 | 1 | YBr3 | +0.85 ± 0.03 | +0.83 | no |
| Br 3d | F2-1 | Br34 | 1 | YBr3 | +1.24 ± 0.03 | +1.22 | no |
| Br 3d | F2-1 | Br35 | 1 | YBr3 | +1.06 ± 0.02 | +1.05 | no |
| Br 3d | F2-1 | Br36 | 1 | YBr3 | +0.76 ± 0.02 | +0.74 | no |
| Br 3d | F2-1 | Br37 | 1 | YBr3 | +1.02 ± 0.01 | +0.99 | no |
| Br 3d | F2-1 | Br38 | 1 | YBr3 | +0.91 ± 0.02 | +0.88 | no |
| Br 3d | F2-1 | Br39 | 1 | YBr3 | +0.73 ± 0.02 | +0.71 | no |
| Br 3d | F2-1 | Br40 | 1 | YBr3 | +0.91 ± 0.03 | +0.89 | no |
| Br 3d | F2-1 | Br41 | 1 | YBr3 | +1.06 ± 0.03 | +1.04 | no |
| Br 3d | F2-1 | Br42 | 1 | YBr3 | +1.06 ± 0.03 | +1.04 | no |
| Br 3d | F2-2 | Br1 | 1 | YBr3 | +0.20 ± 0.05 | +0.09 | no |
| Br 3d | F2-2 | Br2 | 1 | YBr3 | +0.23 ± 0.06 | +0.12 | no |
| Br 3d | F2-2 | Br3 | 1 | YBr3 | +0.75 ± 0.03 | +1.13 | no |
| Br 3d | F2-2 | Br4 | 1 | YBr3 | -0.07 ± 0.07 | -0.17 | yes |
| Br 3d | F2-2 | Br5 | 1 | YBr3 | +0.84 ± 0.06 | +0.87 | no |
| Br 3d | F2-2 | Br6 | 1 | YBr3 | +0.95 ± 0.05 | +0.98 | no |
| Br 3d | F2-2 | Br7 | 1 | YBr3 | +1.21 ± 0.04 | +1.35 | yes |
| Br 3d | F2-2 | Br8 | 1 | YBr3 | +0.76 ± 0.06 | +0.79 | no |
| Br 3d | F2-2 | Br9 | 1 | YBr3 | +0.96 ± 0.05 | +1.10 | no |
| Br 3d | F2-2 | Br10 | 1 | YBr3 | +0.79 ± 0.05 | +0.82 | no |
| Br 3d | F2-2 | Br11 | 1 | YBr3 | +0.86 ± 0.06 | +0.89 | no |
| Br 3d | F2-2 | Br12 | 1 | YBr3 | +1.14 ± 0.06 | +1.12 | yes |
| Br 3d | F2-2 | Br13 | 1 | YBr3 | +0.82 ± 0.06 | +0.85 | no |
| Br 3d | F2-2 | Br14 | 1 | YBr3 | +0.85 ± 0.06 | +0.88 | no |
| Br 3d | F2-2 | Br15 | 1 | YBr3 | +0.51 ± 0.03 | +0.57 | yes |
| Br 3d | F2-2 | Br16 | 1 | YBr3 | +0.57 ± 0.01 | +0.81 | yes |
| Br 3d | F2-2 | Br17 | 1 | YBr3 | +0.45 ± 0.07 | +0.34 | yes |
| Br 3d | F2-2 | Br18 | 1 | YBr3 | +0.49 ± 0.04 | +0.55 | no |
| Br 3d | F2-2 | Br19 | 1 | YBr3 | +0.66 ± 0.05 | +0.69 | no |
| Br 3d | F2-2 | Br20 | 1 | YBr3 | +1.08 ± 0.05 | +1.06 | no |
| Br 3d | F2-2 | Br21 | 1 | YBr3 | +0.89 ± 0.06 | +0.92 | yes |
| Br 3d | F2-2 | Br22 | 1 | YBr3 | +0.88 ± 0.06 | +0.91 | no |
| Br 3d | F2-2 | Br23 | 1 | YBr3 | +0.83 ± 0.06 | +0.86 | no |
| Br 3d | F2-2 | Br24 | 1 | YBr3 | +0.72 ± 0.06 | +0.75 | no |
| Br 3d | F2-2 | Br25 | 1 | YBr3 | +0.78 ± 0.06 | +0.81 | no |
| Br 3d | F2-2 | Br26 | 1 | YBr3 | +1.12 ± 0.04 | +1.26 | no |
| Br 3d | F2-2 | Br27 | 1 | YBr3 | +1.03 ± 0.06 | +1.05 | no |
| Br 3d | F2-2 | Br28 | 1 | YBr3 | +0.99 ± 0.06 | +1.02 | no |
| Br 3d | F2-2 | Br29 | 1 | YBr3 | +1.04 ± 0.03 | +1.42 | no |
| Br 3d | F2-2 | Br30 | 1 | YBr3 | +0.99 ± 0.02 | +1.37 | no |
| Br 3d | F2-2 | Br31 | 1 | YBr3 | +0.62 ± 0.01 | +0.87 | no |
| Br 3d | F2-2 | Br32 | 1 | YBr3 | +1.09 ± 0.02 | +1.47 | yes |
| Br 3d | F2-2 | Br33 | 1 | YBr3 | +0.75 ± 0.06 | +0.78 | no |
| Br 3d | F2-2 | Br34 | 1 | YBr3 | +0.98 ± 0.04 | +1.12 | no |
| Br 3d | F2-2 | Br35 | 1 | YBr3 | +0.96 ± 0.06 | +0.94 | no |
| Br 3d | F2-2 | Br36 | 1 | YBr3 | +0.56 ± 0.06 | +0.59 | no |
| Br 3d | F2-2 | Br37 | 1 | YBr3 | +1.13 ± 0.06 | +1.11 | no |
| Br 3d | F2-2 | Br38 | 1 | YBr3 | +0.77 ± 0.06 | +0.80 | no |
| Br 3d | F2-2 | Br39 | 1 | YBr3 | +0.55 ± 0.06 | +0.58 | no |
| Br 3d | F2-2 | Br40 | 1 | YBr3 | +0.72 ± 0.06 | +0.75 | no |
| Br 3d | F2-2 | Br41 | 1 | YBr3 | +0.89 ± 0.06 | +0.92 | no |
| Br 3d | F2-2 | Br42 | 1 | YBr3 | +0.85 ± 0.06 | +0.88 | no |
| Br 3d | AgAuBr4 | Br1 | 4 | YBr3 | +0.75 ± 0.32 | +1.70 | yes |
| Br 3d | AgAuBr4 | Br2 | 4 | YBr3 | +0.66 ± 0.31 | +1.66 | yes |
| Br 3d | AgBr | Br1 | 1 | YBr3 | +0.95 ± 0.16 | +1.68 | yes |
| Y 3d | F2-1 | Y1 | 1 | YBr3 | +0.90 ± 0.02 | +0.92 | yes |
| Y 3d | F2-1 | Y2 | 1 | YBr3 | +1.02 ± 0.02 | +1.07 | no |
| Y 3d | F2-1 | Y3 | 1 | YBr3 | +0.98 ± 0.02 | +1.03 | no |
| Y 3d | F2-1 | Y4 | 1 | YBr3 | +0.90 ± 0.02 | +0.95 | no |
| Y 3d | F2-1 | Y5 | 1 | YBr3 | +1.07 ± 0.03 | +1.17 | yes |
| Y 3d | F2-1 | Y6 | 1 | YBr3 | +0.74 ± 0.02 | +0.82 | yes |
| Y 3d | F2-1 | Y7 | 1 | YBr3 | +1.13 ± 0.03 | +1.15 | no |
| Y 3d | F2-1 | Y8 | 1 | YBr3 | +0.98 ± 0.02 | +1.03 | yes |
| Y 3d | F2-1 | Y9 | 1 | YBr3 | +0.60 ± 0.01 | +0.64 | yes |
| Y 3d | F2-1 | Y10 | 1 | YBr3 | +0.75 ± 0.01 | +0.80 | no |
| Y 3d | F2-1 | Y11 | 1 | YBr3 | +0.91 ± 0.02 | +0.96 | no |
| Y 3d | F2-1 | Y12 | 1 | YBr3 | +1.15 ± 0.02 | +1.18 | yes |
| Y 3d | F2-2 | Y1 | 1 | YBr3 | +0.87 ± 0.06 | +0.94 | yes |
| Y 3d | F2-2 | Y2 | 1 | YBr3 | +0.93 ± 0.06 | +1.01 | yes |
| Y 3d | F2-2 | Y3 | 1 | YBr3 | +0.91 ± 0.05 | +0.92 | no |
| Y 3d | F2-2 | Y4 | 1 | YBr3 | +0.85 ± 0.06 | +0.86 | no |
| Y 3d | F2-2 | Y5 | 1 | YBr3 | +0.96 ± 0.08 | +1.08 | yes |
| Y 3d | F2-2 | Y6 | 1 | YBr3 | +0.65 ± 0.05 | +0.70 | yes |
| Y 3d | F2-2 | Y7 | 1 | YBr3 | +1.07 ± 0.06 | +1.12 | yes |
| Y 3d | F2-2 | Y8 | 1 | YBr3 | +1.01 ± 0.06 | +1.06 | no |
| Y 3d | F2-2 | Y9 | 1 | YBr3 | +0.42 ± 0.04 | +0.41 | yes |
| Y 3d | F2-2 | Y10 | 1 | YBr3 | +0.77 ± 0.05 | +0.78 | yes |
| Y 3d | F2-2 | Y11 | 1 | YBr3 | +0.83 ± 0.06 | +0.84 | no |
| Y 3d | F2-2 | Y12 | 1 | YBr3 | +0.94 ± 0.06 | +0.99 | no |
| Ag 3d | F2-1 | Ag1 | 1 | AgAuBr4 | -0.05 ± 0.04 | -0.50 | yes |
| Ag 3d | F2-1 | Ag2 | 1 | AgAuBr4 | +0.55 ± 0.04 | +0.22 | yes |
| Ag 3d | F2-2 | Ag1 | 1 | AgAuBr4 | +0.16 ± 0.09 | -0.33 | yes |
| Ag 3d | F2-2 | Ag2 | 1 | AgAuBr4 | +0.42 ± 0.08 | +0.11 | yes |
| Ag 3d | AgBr | Ag1 | 1 | AgAuBr4 | +0.47 ± <0.01 | +0.35 | yes |
| Au 4f | F2-1 | Au1 | 1 | AgAuBr4 | -0.81 ± 0.28 | -1.94 | yes |
| Au 4f | F2-1 | Au2 | 1 | AgAuBr4 | -1.08 ± 0.27 | -2.28 | yes |
| Au 4f | F2-2 | Au1 | 1 | AgAuBr4 | -0.92 ± 0.24 | -2.01 | yes |
| Au 4f | F2-2 | Au2 | 1 | AgAuBr4 | -1.25 ± 0.23 | -2.45 | yes |
| Au 4f | Au | Au1 | 1 | AgAuBr4 | -0.61 ± 0.30 | -0.49 | yes |

Where a hole closes the gap in one of two crystals that are compared, that crystal's correction for images is added to the ± of that line's shifts and spacings, and where it does in both, the difference between their corrections is.

The spacing of two elements' lines needs no valence top, and no correction for images while both holes stay compact, so its change from a competing phase is the surer mark. Its error bar is how much the same change, taken from the depths alone, differs in LAK.

| Lines | Phase | Competing phase | Difference of the mean sums (eV) | The same in the competing phase (eV) | Change (eV) |
| --- | --- | --- | --- | --- | --- |
| Y 3d − Br 3d | F2-1 | YBr3 | -78.469 | -78.487 | +0.02 ± <0.01 |
| Y 3d − Br 3d | F2-2 | YBr3 | -78.426 | -78.487 | +0.06 ± 0.01 |
| Ag 3d − Br 3d | F2-1 | AgAuBr4 | -358.908 | -358.955 | +0.05 ± 0.29 |
| Ag 3d − Br 3d | F2-1 | AgBr | -358.908 | -358.726 | -0.18 ± 0.13 |
| Ag 3d − Br 3d | F2-2 | AgAuBr4 | -358.748 | -358.955 | +0.21 ± 0.28 |
| Ag 3d − Br 3d | F2-2 | AgBr | -358.748 | -358.726 | -0.02 ± 0.12 |
| Au 4f − Br 3d | F2-1 | AgAuBr4 | -299.999 | -298.853 | -1.15 ± 0.36 |
| Au 4f − Br 3d | F2-2 | AgAuBr4 | -300.019 | -298.853 | -1.17 ± 0.37 |
| Au 4f − Ag 3d | F2-1 | AgAuBr4 | 58.909 | 60.102 | -1.19 ± 0.31 |
| Au 4f − Ag 3d | F2-2 | AgAuBr4 | 58.729 | 60.102 | -1.37 ± 0.32 |

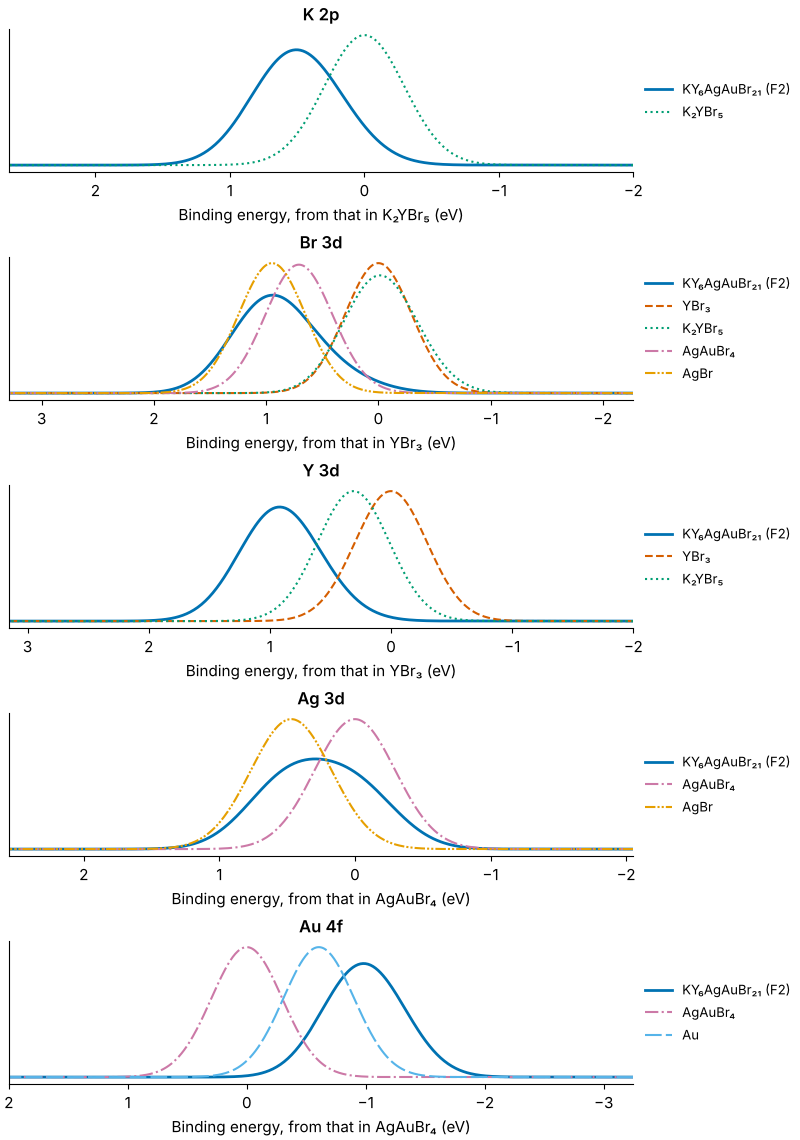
The core-level photoemission lines of KY6AgAuBr21 (F2) and of its competing phases, with a core hole, in r²SCAN. Each crystal's energies are counted from its own valence top, or Fermi level if it has no gap, so unless both are metals, an offset between two crystals' lines includes the difference between those zeros. Each panel's zero is the mean line of the phase that its axis names. Lines are drawn 0.7 eV wide, without spin–orbit partners or satellites.

### Wall times

Each is the whole time from the start to the converged result. Like runs can differ several times over from one machine to another.

```
VASP, r²SCAN, core levels, KY6AgAuBr21 (F2-1), 60 atoms, 500 eV, 2×2×2 k-points: 56.7 min on 16 virtual CPU cores (AMD EPYC)
VASP, LAK, core levels, KY6AgAuBr21 (F2-1), 60 atoms, 500 eV, 2×2×2 k-points: 64.7 min on 16 virtual CPU cores (AMD EPYC)
VASP, r²SCAN, permittivity, KY6AgAuBr21 (F2-1), 60 atoms, 450 eV, 2×2×2 k-points: 29.6 min on 60 virtual CPU cores (AMD EPYC)
VASP, r²SCAN, ground state and a hole in K1's 2p, KY6AgAuBr21 (F2-1), 60 atoms, 450 eV, 2×2×1 k-points: 9.9 min on 16 virtual CPU cores (Intel(R) Xeon(R) Processor)
VASP, r²SCAN, ground state and a hole in K2's 2p, KY6AgAuBr21 (F2-1), 60 atoms, 450 eV, 2×2×1 k-points: 8.9 min on 16 virtual CPU cores (AMD EPYC)
VASP, r²SCAN, ground state and a hole in Br2's 3d, KY6AgAuBr21 (F2-1), 60 atoms, 450 eV, 2×2×1 k-points: 12.0 min on 16 virtual CPU cores (AMD EPYC)
VASP, r²SCAN, ground state and a hole in Br4's 3d, KY6AgAuBr21 (F2-1), 60 atoms, 450 eV, 2×2×1 k-points: 12.1 min on 16 virtual CPU cores (AMD EPYC)
VASP, r²SCAN, ground state and a hole in Br7's 3d, KY6AgAuBr21 (F2-1), 60 atoms, 450 eV, 2×2×1 k-points: 7.3 min on 16 virtual CPU cores (AMD EPYC)
VASP, r²SCAN, ground state and a hole in Br9's 3d, KY6AgAuBr21 (F2-1), 60 atoms, 450 eV, 2×2×1 k-points: 9.4 min on 16 virtual CPU cores (AMD EPYC)
VASP, r²SCAN, ground state and a hole in Br14's 3d, KY6AgAuBr21 (F2-1), 60 atoms, 450 eV, 2×2×1 k-points: 7.4 min on 16 virtual CPU cores (AMD EPYC)
VASP, r²SCAN, ground state and a hole in Br18's 3d, KY6AgAuBr21 (F2-1), 60 atoms, 450 eV, 2×2×1 k-points: 10.8 min on 16 virtual CPU cores (AMD EPYC)
VASP, r²SCAN, ground state and a hole in Br31's 3d, KY6AgAuBr21 (F2-1), 60 atoms, 450 eV, 2×2×1 k-points: 5.4 min on 16 virtual CPU cores (AMD EPYC)
VASP, r²SCAN, ground state and a hole in Br32's 3d, KY6AgAuBr21 (F2-1), 60 atoms, 450 eV, 2×2×1 k-points: 10.2 min on 16 virtual CPU cores (AMD EPYC)
VASP, r²SCAN, ground state and a hole in Y1's 3d, KY6AgAuBr21 (F2-1), 60 atoms, 450 eV, 2×2×1 k-points: 22.9 min on 16 virtual CPU cores (AMD EPYC)
VASP, r²SCAN, ground state and a hole in Y5's 3d, KY6AgAuBr21 (F2-1), 60 atoms, 450 eV, 2×2×1 k-points: 6.8 min on 16 virtual CPU cores (AMD EPYC)
VASP, r²SCAN, ground state and a hole in Y6's 3d, KY6AgAuBr21 (F2-1), 60 atoms, 450 eV, 2×2×1 k-points: 7.6 min on 16 virtual CPU cores (AMD EPYC)
VASP, r²SCAN, ground state and a hole in Y8's 3d, KY6AgAuBr21 (F2-1), 60 atoms, 450 eV, 2×2×1 k-points: 6.5 min on 16 virtual CPU cores (AMD EPYC)
VASP, r²SCAN, ground state and a hole in Y9's 3d, KY6AgAuBr21 (F2-1), 60 atoms, 450 eV, 2×2×1 k-points: 9.9 min on 16 virtual CPU cores (Intel(R) Xeon(R) Processor)
VASP, r²SCAN, ground state and a hole in Y12's 3d, KY6AgAuBr21 (F2-1), 60 atoms, 450 eV, 2×2×1 k-points: 22.8 min on 16 virtual CPU cores (Intel(R) Xeon(R) Processor @ 2.80GHz)
VASP, r²SCAN, ground state and a hole in Ag1's 3d, KY6AgAuBr21 (F2-1), 60 atoms, 450 eV, 2×2×1 k-points: 7.0 min on 16 virtual CPU cores (AMD EPYC)
VASP, r²SCAN, ground state and a hole in Ag2's 3d, KY6AgAuBr21 (F2-1), 60 atoms, 450 eV, 2×2×1 k-points: 10.8 min on 16 virtual CPU cores (AMD EPYC)
VASP, r²SCAN, ground state and a hole in Au1's 4f, KY6AgAuBr21 (F2-1), 60 atoms, 450 eV, 2×2×1 k-points: 10.8 min on 16 virtual CPU cores (AMD EPYC)
VASP, r²SCAN, ground state and a hole in Au2's 4f, KY6AgAuBr21 (F2-1), 60 atoms, 450 eV, 2×2×1 k-points: 10.1 min on 16 virtual CPU cores (AMD EPYC)
VASP, r²SCAN, core levels, KY6AgAuBr21 (F2-2), 60 atoms, 500 eV, 2×2×2 k-points: 52.3 min on 16 virtual CPU cores (AMD EPYC)
VASP, LAK, core levels, KY6AgAuBr21 (F2-2), 60 atoms, 500 eV, 2×2×2 k-points: 36.1 min on 16 virtual CPU cores (AMD EPYC)
VASP, r²SCAN, permittivity, KY6AgAuBr21 (F2-2), 60 atoms, 450 eV, 2×2×2 k-points: 40.8 min on 60 virtual CPU cores (AMD EPYC)
VASP, r²SCAN, ground state and a hole in K1's 2p, KY6AgAuBr21 (F2-2), 60 atoms, 450 eV, 2×2×1 k-points: 12.5 min on 16 virtual CPU cores (AMD EPYC)
VASP, r²SCAN, ground state and a hole in K2's 2p, KY6AgAuBr21 (F2-2), 60 atoms, 450 eV, 2×2×1 k-points: 12.5 min on 16 virtual CPU cores (Intel(R) Xeon(R) Processor @ 2.80GHz)
VASP, r²SCAN, ground state and a hole in Br4's 3d, KY6AgAuBr21 (F2-2), 60 atoms, 450 eV, 2×2×1 k-points: 11.4 min on 16 virtual CPU cores (AMD EPYC)
VASP, r²SCAN, ground state and a hole in Br7's 3d, KY6AgAuBr21 (F2-2), 60 atoms, 450 eV, 2×2×1 k-points: 13.5 min on 16 virtual CPU cores (AMD EPYC)
VASP, r²SCAN, ground state and a hole in Br12's 3d, KY6AgAuBr21 (F2-2), 60 atoms, 450 eV, 2×2×1 k-points: 14.6 min on 16 virtual CPU cores (AMD EPYC)
VASP, r²SCAN, ground state and a hole in Br15's 3d, KY6AgAuBr21 (F2-2), 60 atoms, 450 eV, 2×2×1 k-points: 12.5 min on 16 virtual CPU cores (AMD EPYC)
VASP, r²SCAN, ground state and a hole in Br16's 3d, KY6AgAuBr21 (F2-2), 60 atoms, 450 eV, 2×2×1 k-points: 13.3 min on 16 virtual CPU cores (AMD EPYC)
VASP, r²SCAN, ground state and a hole in Br17's 3d, KY6AgAuBr21 (F2-2), 60 atoms, 450 eV, 2×2×1 k-points: 22.6 min on 16 virtual CPU cores (AMD EPYC)
VASP, r²SCAN, ground state and a hole in Br21's 3d, KY6AgAuBr21 (F2-2), 60 atoms, 450 eV, 2×2×1 k-points: 13.9 min on 16 virtual CPU cores (AMD EPYC)
VASP, r²SCAN, ground state and a hole in Br32's 3d, KY6AgAuBr21 (F2-2), 60 atoms, 450 eV, 2×2×1 k-points: 6.5 min on 16 virtual CPU cores (AMD EPYC)
VASP, r²SCAN, ground state and a hole in Y1's 3d, KY6AgAuBr21 (F2-2), 60 atoms, 450 eV, 2×2×1 k-points: 14.9 min on 16 virtual CPU cores (AMD EPYC)
VASP, r²SCAN, ground state and a hole in Y2's 3d, KY6AgAuBr21 (F2-2), 60 atoms, 450 eV, 2×2×1 k-points: 11.2 min on 16 virtual CPU cores (AMD EPYC)
VASP, r²SCAN, ground state and a hole in Y5's 3d, KY6AgAuBr21 (F2-2), 60 atoms, 450 eV, 2×2×1 k-points: 11.0 min on 16 virtual CPU cores (Intel(R) Xeon(R) Processor)
VASP, r²SCAN, ground state and a hole in Y6's 3d, KY6AgAuBr21 (F2-2), 60 atoms, 450 eV, 2×2×1 k-points: 9.5 min on 16 virtual CPU cores (AMD EPYC)
VASP, r²SCAN, ground state and a hole in Y7's 3d, KY6AgAuBr21 (F2-2), 60 atoms, 450 eV, 2×2×1 k-points: 12.1 min on 16 virtual CPU cores (AMD EPYC)
VASP, r²SCAN, ground state and a hole in Y9's 3d, KY6AgAuBr21 (F2-2), 60 atoms, 450 eV, 2×2×1 k-points: 13.0 min on 16 virtual CPU cores (AMD EPYC)
VASP, r²SCAN, ground state and a hole in Y10's 3d, KY6AgAuBr21 (F2-2), 60 atoms, 450 eV, 2×2×1 k-points: 14.4 min on 16 virtual CPU cores (AMD EPYC)
VASP, r²SCAN, ground state and a hole in Ag1's 3d, KY6AgAuBr21 (F2-2), 60 atoms, 450 eV, 2×2×1 k-points: 17.1 min on 16 virtual CPU cores (AMD EPYC)
VASP, r²SCAN, ground state and a hole in Ag2's 3d, KY6AgAuBr21 (F2-2), 60 atoms, 450 eV, 2×2×1 k-points: 14.2 min on 16 virtual CPU cores (AMD EPYC)
VASP, r²SCAN, ground state and a hole in Au1's 4f, KY6AgAuBr21 (F2-2), 60 atoms, 450 eV, 2×2×1 k-points: 15.5 min on 16 virtual CPU cores (AMD EPYC)
VASP, r²SCAN, ground state and a hole in Au2's 4f, KY6AgAuBr21 (F2-2), 60 atoms, 450 eV, 2×2×1 k-points: 12.7 min on 16 virtual CPU cores (AMD EPYC)
VASP, r²SCAN, core levels, YBr3, 8 atoms, 500 eV, 4×4×4 k-points: 0.77 min on 16 virtual CPU cores (AMD EPYC)
VASP, LAK, core levels, YBr3, 8 atoms, 500 eV, 4×4×4 k-points: 1.6 min on 16 virtual CPU cores (AMD EPYC)
VASP, r²SCAN, permittivity, YBr3, 8 atoms, 450 eV, 4×4×4 k-points: 2.2 min on 16 virtual CPU cores (AMD EPYC)
VASP, r²SCAN, ground state and a hole in Br1's 3d, YBr3, 32 atoms, 450 eV, 2×2×2 k-points: 5.8 min on 16 virtual CPU cores (AMD EPYC)
VASP, r²SCAN, ground state and a hole in Y1's 3d, YBr3, 32 atoms, 450 eV, 2×2×2 k-points: 6.5 min on 16 virtual CPU cores (AMD EPYC)
VASP, r²SCAN, core levels, AgAuBr4, 12 atoms, 500 eV, 6×4×2 k-points: 1.9 min on 16 virtual CPU cores (AMD EPYC)
VASP, LAK, core levels, AgAuBr4, 12 atoms, 500 eV, 6×4×2 k-points: 3.0 min on 16 virtual CPU cores (AMD EPYC)
VASP, r²SCAN, permittivity, AgAuBr4, 12 atoms, 450 eV, 9×5×3 k-points: 11.1 min on 16 virtual CPU cores (AMD EPYC)
VASP, r²SCAN, ground state and a hole in Br1's 3d, AgAuBr4, 60 atoms, 450 eV, 2×2×2 k-points: 12.2 min on 16 virtual CPU cores (AMD EPYC)
VASP, r²SCAN, ground state and a hole in Br2's 3d, AgAuBr4, 60 atoms, 450 eV, 2×2×2 k-points: 11.0 min on 16 virtual CPU cores (AMD EPYC)
VASP, r²SCAN, ground state and a hole in Ag1's 3d, AgAuBr4, 60 atoms, 450 eV, 2×2×2 k-points: 11.9 min on 16 virtual CPU cores (AMD EPYC)
VASP, r²SCAN, ground state and a hole in Au1's 4f, AgAuBr4, 60 atoms, 450 eV, 2×2×2 k-points: 13.8 min on 16 virtual CPU cores (AMD EPYC)
VASP, r²SCAN, core levels, AgBr, 2 atoms, 500 eV, 7×7×7 k-points: 0.58 min on 16 virtual CPU cores (AMD EPYC)
VASP, LAK, core levels, AgBr, 2 atoms, 500 eV, 7×7×7 k-points: 1.2 min on 16 virtual CPU cores (AMD EPYC)
VASP, r²SCAN, permittivity, AgBr, 2 atoms, 450 eV, 8×8×8 k-points: 0.37 min on 16 virtual CPU cores (AMD EPYC)
VASP, r²SCAN, ground state and a hole in Br1's 3d, AgBr, 26 atoms, 450 eV, 3×3×3 k-points: 2.9 min on 16 virtual CPU cores (AMD EPYC)
VASP, r²SCAN, ground state and a hole in Ag1's 3d, AgBr, 26 atoms, 450 eV, 3×3×3 k-points: 3.2 min on 16 virtual CPU cores (AMD EPYC)
VASP, r²SCAN, core levels, Au, 1 atoms, 500 eV, 14×14×14 k-points: 0.20 min on 16 virtual CPU cores (Intel(R) Xeon(R) Processor)
VASP, LAK, core levels, Au, 1 atoms, 500 eV, 14×14×14 k-points: 0.25 min on 16 virtual CPU cores (Intel(R) Xeon(R) Processor @ 2.80GHz)
VASP, r²SCAN, ground state and a hole in Au1's 4f, Au, 27 atoms, 450 eV, 5×5×5 k-points: 7.5 min on 16 virtual CPU cores (Intel(R) Xeon(R) Processor)
```

## Valence photoemission of KY6AgAuBr21, polymorph F2

An X-ray ejects a valence electron from close to a nucleus, where its orbital is much as in the free atom. So the spectrum is the density of filled states, with each element's s, p, d and f parts weighted by that atomic shell's cross-section: I(E) = Σ (σ/s) × D(E), with s the share that is explained below. The weights fall at different rates as the photons harden, so two photon energies tell the orbitals apart.

The states are from r²SCAN, at a cutoff of 500 eV, on the structure that r²SCAN+rVV10 relaxed, and are repeated in LAK, a meta-GGA of another design, for an error bar. Their energies are Kohn–Sham levels, which put localised bands at too small a binding energy. Spin–orbit splitting, satellites, lifetimes and the angle of emission are left out. Spectra are broadened to 0.6 eV at half height.

A cross-section is for a whole electron, while D(E) counts only the part of each state that lies inside the atoms' spheres. So each cross-section is divided by the share of the free atom's orbital that lies inside the same sphere. That is rough where the share is small, as for a cation's empty outer shells.

Nothing bound by more than 34 eV is shown.

Orderings of polymorph F2: F2-1, P1, 60 atoms, standing for orderings with 68% of the polymorph's weight at 300 K; F2-2, P1, 60 atoms, standing for orderings with 32% of the polymorph's weight at 300 K. Taken as metals: Au.

They made up the lowest mixture of competing phases at 0 K in the learned potential of the structure search. DFT may favour another mixture, so a sample that split could hold other phases, with other spectra.

The cross-sections are calculated for free atoms in their ground configurations, in the Hartree–Fock–Slater model, without relativity. For each electron of a shell l they are σ = (4π²αω/3)[l R(l − 1)² + (l + 1) R(l + 1)²]/(2l + 1), with R the radial dipole integral to the continuum. Each orbital is given the cross-section of the element's outermost shell of that kind. Where the filled s or p shell beneath is in the valence too, states within 6 eV of that deep band's peak are given the deep shell's cross-section instead. A d or f part with no such shell in the valence is mostly the neighbours' tails, and gets no weight.

| Shell | Level in the free atom (eV) | Barns per electron at 1.5 keV | Barns per electron at 6 keV | Radius set for the sphere (Å) | Share inside it |
| --- | --- | --- | --- | --- | --- |
| K 4s | -4.2 | 92.7 | 3.65 | 1.45 | 0.0918 |
| K 3s | -40.2 | 1890 | 75.2 | 1.45 | 0.992 |
| K 4p | -2.7 | 19.1 | 0.226 | 1.45 | 0.0236 |
| K 3p | -23.6 | 799 | 9.34 | 1.45 | 0.975 |
| Br 4s | -23.4 | 1240 | 75.1 | 1.2 | 0.854 |
| Br 4p | -11.2 | 868 | 23.5 | 1.2 | 0.684 |
| Y 5s | -5.5 | 206 | 13 | 1.45 | 0.189 |
| Y 5p | -3.1 | 89.2 | 2.83 | 1.45 | 0.0513 |
| Y 4p | -32.6 | 2000 | 63.6 | 1.45 | 0.981 |
| Y 4d | -5.6 | 428 | 3.37 | 1.45 | 0.743 |
| Ag 4d | -12.7 | 2100 | 24.3 | 1.45 | 0.969 |
| Au 6s | -6.5 | 273 | 21.2 | 1.36 | 0.304 |
| Au 5d | -12.6 | 2590 | 94.9 | 1.36 | 0.938 |
| Ag 5s | -6.4 | 271 | 18.3 | 1.45 | 0.375 |
| K 3d | -1.8 | 2.96 | 0.00784 | 1.45 | 0.185 |
| Ag 5p | -3.3 | 85 | 3.48 | 1.45 | 0.101 |
| Au 6p | -3.3 | 84.4 | 5.98 | 1.36 | 0.0732 |

### KY6AgAuBr21, polymorph F2, ordering F2-1

In r²SCAN, on a 3×3×2 mesh, the highest filled level is at 0.0338 eV. The settings and the last cycles are below, and then, as a sample of VASP's projections, those of the highest filled band at the first k-point. The atoms are 2 K, 42 Br, 12 Y, 2 Ag, 2 Au, in that order.

```
ENCUT = 500
ISMEAR = 0
SIGMA = 0.03
METAGGA = R2SCAN
LORBIT = 1
RWIGS = 1.45 1.2 1.45 1.45 1.36

       N       E                     dE             d eps       ncg     rms          rms(c)
DAV:   9    -0.106886073906E+04   -0.22966E-03   -0.77393E-04  9132   0.115E-01    0.241E-01
DAV:  10    -0.106886073315E+04    0.59087E-05   -0.23614E-04  6256   0.160E-01
   1 F= -.10688607E+04 E0= -.10688607E+04  d E =-.845521E-24

band   260 # energy    0.03378982 # occ.  2.00000000
ion      s     py     pz     px    dxy    dyz    dz2    dxz  x2-y2  fy3x2   fxyz   fyz2    fz3   fxz2   fzx2    fx3    tot
    1  0.000  0.000  0.000  0.000  0.000  0.000  0.000  0.000  0.000  0.000  0.000  0.000  0.000  0.000  0.000  0.000  0.000
    2  0.000  0.000  0.000  0.000  0.000  0.000  0.000  0.000  0.000  0.000  0.000  0.000  0.000  0.000  0.000  0.000  0.000
    3  0.001  0.000  0.019  0.075  0.000  0.000  0.000  0.000  0.000  0.000  0.000  0.000  0.000  0.000  0.000  0.000  0.095
    4  0.000  0.000  0.000  0.003  0.000  0.000  0.000  0.000  0.000  0.000  0.000  0.000  0.000  0.000  0.000  0.000  0.003
    5  0.000  0.001  0.000  0.000  0.000  0.000  0.000  0.000  0.000  0.000  0.000  0.000  0.000  0.000  0.000  0.000  0.001
    6  0.000  0.016  0.015  0.105  0.000  0.000  0.000  0.000  0.000  0.000  0.000  0.000  0.000  0.000  0.000  0.000  0.138
    7  0.000  0.000  0.000  0.000  0.000  0.000  0.000  0.000  0.000  0.000  0.000  0.000  0.000  0.000  0.000  0.000  0.000
    8  0.000  0.000  0.000  0.000  0.000  0.000  0.000  0.000  0.000  0.000  0.000  0.000  0.000  0.000  0.000  0.000  0.000
    9  0.000  0.000  0.000  0.000  0.000  0.000  0.000  0.000  0.000  0.000  0.000  0.000  0.000  0.000  0.000  0.000  0.000
   10  0.000  0.000  0.000  0.000  0.000  0.000  0.000  0.000  0.000  0.000  0.000  0.000  0.000  0.000  0.000  0.000  0.000
   11  0.000  0.000  0.000  0.000  0.000  0.000  0.000  0.000  0.000  0.000  0.000  0.000  0.000  0.000  0.000  0.000  0.000
   12  0.000  0.000  0.000  0.000  0.000  0.000  0.000  0.000  0.000  0.000  0.000  0.000  0.000  0.000  0.000  0.000  0.000
   13  0.000  0.000  0.000  0.000  0.000  0.000  0.000  0.000  0.000  0.000  0.000  0.000  0.000  0.000  0.000  0.000  0.000
   14  0.000  0.000  0.000  0.000  0.000  0.000  0.000  0.000  0.000  0.000  0.000  0.000  0.000  0.000  0.000  0.000  0.000
   15  0.000  0.000  0.000  0.000  0.000  0.000  0.000  0.000  0.000  0.000  0.000  0.000  0.000  0.000  0.000  0.000  0.001
   16  0.000  0.000  0.000  0.000  0.000  0.000  0.000  0.000  0.000  0.000  0.000  0.000  0.000  0.000  0.000  0.000  0.000
   17  0.000  0.000  0.000  0.000  0.000  0.000  0.000  0.000  0.000  0.000  0.000  0.000  0.000  0.000  0.000  0.000  0.000
   18  0.000  0.000  0.000  0.000  0.000  0.000  0.000  0.000  0.000  0.000  0.000  0.000  0.000  0.000  0.000  0.000  0.001
   19  0.001  0.000  0.060  0.000  0.000  0.000  0.000  0.000  0.000  0.000  0.000  0.000  0.000  0.000  0.000  0.000  0.062
   20  0.000  0.000  0.000  0.000  0.000  0.000  0.000  0.000  0.000  0.000  0.000  0.000  0.000  0.000  0.000  0.000  0.000
   21  0.000  0.000  0.000  0.000  0.000  0.000  0.000  0.000  0.000  0.000  0.000  0.000  0.000  0.000  0.000  0.000  0.000
   22  0.000  0.005  0.001  0.000  0.000  0.000  0.000  0.000  0.000  0.000  0.000  0.000  0.000  0.000  0.000  0.000  0.006
   23  0.000  0.000  0.000  0.000  0.000  0.000  0.000  0.000  0.000  0.000  0.000  0.000  0.000  0.000  0.000  0.000  0.001
   24  0.000  0.000  0.000  0.000  0.000  0.000  0.000  0.000  0.000  0.000  0.000  0.000  0.000  0.000  0.000  0.000  0.000
   25  0.000  0.001  0.000  0.000  0.000  0.000  0.000  0.000  0.000  0.000  0.000  0.000  0.000  0.000  0.000  0.000  0.001
   26  0.000  0.000  0.000  0.004  0.000  0.000  0.000  0.000  0.000  0.000  0.000  0.000  0.000  0.000  0.000  0.000  0.004
   27  0.000  0.000  0.000  0.000  0.000  0.000  0.000  0.000  0.000  0.000  0.000  0.000  0.000  0.000  0.000  0.000  0.000
   28  0.000  0.001  0.001  0.000  0.000  0.000  0.000  0.000  0.000  0.000  0.000  0.000  0.000  0.000  0.000  0.000  0.002
   29  0.000  0.000  0.000  0.000  0.000  0.000  0.000  0.000  0.000  0.000  0.000  0.000  0.000  0.000  0.000  0.000  0.001
   30  0.000  0.000  0.000  0.000  0.000  0.000  0.000  0.000  0.000  0.000  0.000  0.000  0.000  0.000  0.000  0.000  0.000
   31  0.000  0.000  0.000  0.000  0.000  0.000  0.000  0.000  0.000  0.000  0.000  0.000  0.000  0.000  0.000  0.000  0.000
   32  0.000  0.000  0.000  0.000  0.000  0.000  0.000  0.000  0.000  0.000  0.000  0.000  0.000  0.000  0.000  0.000  0.000
   33  0.000  0.000  0.000  0.000  0.000  0.000  0.000  0.000  0.000  0.000  0.000  0.000  0.000  0.000  0.000  0.000  0.001
   34  0.000  0.000  0.000  0.000  0.000  0.000  0.000  0.000  0.000  0.000  0.000  0.000  0.000  0.000  0.000  0.000  0.000
   35  0.000  0.000  0.000  0.002  0.000  0.000  0.000  0.000  0.000  0.000  0.000  0.000  0.000  0.000  0.000  0.000  0.003
   36  0.000  0.000  0.000  0.000  0.000  0.000  0.000  0.000  0.000  0.000  0.000  0.000  0.000  0.000  0.000  0.000  0.001
   37  0.000  0.000  0.000  0.000  0.000  0.000  0.000  0.000  0.000  0.000  0.000  0.000  0.000  0.000  0.000  0.000  0.000
   38  0.000  0.002  0.001  0.006  0.000  0.000  0.000  0.000  0.000  0.000  0.000  0.000  0.000  0.000  0.000  0.000  0.010
   39  0.000  0.002  0.004  0.013  0.000  0.000  0.000  0.000  0.000  0.000  0.000  0.000  0.000  0.000  0.000  0.000  0.020
   40  0.000  0.000  0.000  0.000  0.000  0.000  0.000  0.000  0.000  0.000  0.000  0.000  0.000  0.000  0.000  0.000  0.000
   41  0.000  0.000  0.000  0.000  0.000  0.000  0.000  0.000  0.000  0.000  0.000  0.000  0.000  0.000  0.000  0.000  0.001
   42  0.000  0.000  0.000  0.000  0.000  0.000  0.000  0.000  0.000  0.000  0.000  0.000  0.000  0.000  0.000  0.000  0.000
   43  0.000  0.000  0.000  0.000  0.000  0.000  0.000  0.000  0.000  0.000  0.000  0.000  0.000  0.000  0.000  0.000  0.000
   44  0.000  0.000  0.000  0.000  0.000  0.000  0.000  0.000  0.000  0.000  0.000  0.000  0.000  0.000  0.000  0.000  0.000
   45  0.000  0.000  0.000  0.000  0.000  0.000  0.000  0.000  0.000  0.000  0.000  0.000  0.000  0.000  0.000  0.000  0.000
   46  0.000  0.000  0.000  0.000  0.000  0.000  0.000  0.000  0.000  0.000  0.000  0.000  0.000  0.000  0.000  0.000  0.000
   47  0.000  0.000  0.000  0.000  0.000  0.000  0.000  0.000  0.000  0.000  0.000  0.000  0.000  0.000  0.000  0.000  0.000
   48  0.000  0.000  0.000  0.000  0.000  0.000  0.000  0.000  0.000  0.000  0.000  0.000  0.000  0.000  0.000  0.000  0.000
   49  0.000  0.000  0.000  0.000  0.000  0.000  0.000  0.000  0.000  0.000  0.000  0.000  0.000  0.000  0.000  0.000  0.000
   50  0.000  0.000  0.000  0.000  0.001  0.001  0.000  0.000  0.001  0.000  0.000  0.000  0.000  0.000  0.000  0.000  0.004
   51  0.000  0.000  0.000  0.000  0.000  0.000  0.000  0.000  0.000  0.000  0.000  0.000  0.000  0.000  0.000  0.000  0.000
   52  0.000  0.000  0.000  0.000  0.000  0.000  0.000  0.000  0.001  0.000  0.000  0.000  0.000  0.000  0.000  0.000  0.001
   53  0.000  0.000  0.000  0.000  0.002  0.000  0.000  0.001  0.001  0.000  0.000  0.000  0.000  0.000  0.000  0.000  0.005
   54  0.000  0.000  0.000  0.000  0.001  0.000  0.001  0.000  0.000  0.000  0.000  0.000  0.000  0.000  0.000  0.000  0.002
   55  0.000  0.000  0.000  0.000  0.000  0.000  0.000  0.000  0.000  0.000  0.000  0.000  0.000  0.000  0.000  0.000  0.000
   56  0.000  0.000  0.000  0.000  0.000  0.000  0.000  0.000  0.000  0.000  0.000  0.000  0.000  0.000  0.000  0.000  0.000
   57  0.001  0.000  0.001  0.007  0.052  0.000  0.119  0.203  0.005  0.000  0.000  0.000  0.000  0.000  0.000  0.000  0.389
   58  0.000  0.000  0.000  0.000  0.000  0.000  0.001  0.000  0.000  0.000  0.000  0.000  0.000  0.000  0.000  0.000  0.002
   59  0.000  0.000  0.000  0.000  0.000  0.000  0.000  0.000  0.000  0.000  0.000  0.000  0.000  0.000  0.000  0.000  0.001
   60  0.000  0.000  0.000  0.000  0.000  0.000  0.000  0.000  0.000  0.000  0.000  0.000  0.000  0.000  0.000  0.000  0.001
tot    0.004  0.033  0.104  0.219  0.057  0.003  0.122  0.206  0.009  0.001  0.001  0.000  0.000  0.000  0.000  0.000  0.759
```

In LAK, on a 3×3×2 mesh, the highest filled level is at 0.0899 eV. The settings and the last cycles are below, and then, as a sample of VASP's projections, those of the highest filled band at the first k-point. The atoms are 2 K, 42 Br, 12 Y, 2 Ag, 2 Au, in that order.

```
ENCUT = 500
ISMEAR = 0
SIGMA = 0.03
METAGGA = LAK
LORBIT = 1
RWIGS = 1.45 1.2 1.45 1.45 1.36

       N       E                     dE             d eps       ncg     rms          rms(c)
DAV:   9     0.989823793694E+03    0.13919E-03   -0.10884E-04  5012   0.120E-01    0.430E-02
DAV:  10     0.989823774031E+03   -0.19662E-04   -0.31279E-04  6816   0.534E-02
   1 F= 0.98982377E+03 E0= 0.98982377E+03  d E =-.285472E-45

band   260 # energy    0.08985535 # occ.  2.00000000
ion      s     py     pz     px    dxy    dyz    dz2    dxz  x2-y2  fy3x2   fxyz   fyz2    fz3   fxz2   fzx2    fx3    tot
    1  0.000  0.000  0.000  0.000  0.000  0.000  0.000  0.000  0.000  0.000  0.000  0.000  0.000  0.000  0.000  0.000  0.000
    2  0.000  0.000  0.000  0.000  0.000  0.000  0.000  0.000  0.000  0.000  0.000  0.000  0.000  0.000  0.000  0.000  0.000
    3  0.001  0.000  0.021  0.076  0.000  0.000  0.000  0.000  0.000  0.000  0.000  0.000  0.000  0.000  0.000  0.000  0.098
    4  0.000  0.000  0.000  0.004  0.000  0.000  0.000  0.000  0.000  0.000  0.000  0.000  0.000  0.000  0.000  0.000  0.004
    5  0.000  0.000  0.000  0.000  0.000  0.000  0.000  0.000  0.000  0.000  0.000  0.000  0.000  0.000  0.000  0.000  0.001
    6  0.000  0.015  0.014  0.101  0.000  0.000  0.000  0.000  0.000  0.000  0.000  0.000  0.000  0.000  0.000  0.000  0.131
    7  0.000  0.000  0.000  0.000  0.000  0.000  0.000  0.000  0.000  0.000  0.000  0.000  0.000  0.000  0.000  0.000  0.000
    8  0.000  0.000  0.000  0.000  0.000  0.000  0.000  0.000  0.000  0.000  0.000  0.000  0.000  0.000  0.000  0.000  0.000
    9  0.000  0.000  0.000  0.000  0.000  0.000  0.000  0.000  0.000  0.000  0.000  0.000  0.000  0.000  0.000  0.000  0.000
   10  0.000  0.000  0.000  0.000  0.000  0.000  0.000  0.000  0.000  0.000  0.000  0.000  0.000  0.000  0.000  0.000  0.000
   11  0.000  0.000  0.000  0.000  0.000  0.000  0.000  0.000  0.000  0.000  0.000  0.000  0.000  0.000  0.000  0.000  0.000
   12  0.000  0.000  0.000  0.000  0.000  0.000  0.000  0.000  0.000  0.000  0.000  0.000  0.000  0.000  0.000  0.000  0.000
   13  0.000  0.000  0.000  0.000  0.000  0.000  0.000  0.000  0.000  0.000  0.000  0.000  0.000  0.000  0.000  0.000  0.000
   14  0.000  0.000  0.000  0.000  0.000  0.000  0.000  0.000  0.000  0.000  0.000  0.000  0.000  0.000  0.000  0.000  0.000
   15  0.000  0.000  0.000  0.000  0.000  0.000  0.000  0.000  0.000  0.000  0.000  0.000  0.000  0.000  0.000  0.000  0.001
   16  0.000  0.000  0.000  0.000  0.000  0.000  0.000  0.000  0.000  0.000  0.000  0.000  0.000  0.000  0.000  0.000  0.000
   17  0.000  0.000  0.000  0.000  0.000  0.000  0.000  0.000  0.000  0.000  0.000  0.000  0.000  0.000  0.000  0.000  0.000
   18  0.000  0.000  0.001  0.000  0.000  0.000  0.000  0.000  0.000  0.000  0.000  0.000  0.000  0.000  0.000  0.000  0.001
   19  0.001  0.000  0.061  0.000  0.000  0.000  0.000  0.000  0.000  0.000  0.000  0.000  0.000  0.000  0.000  0.000  0.063
   20  0.000  0.000  0.000  0.000  0.000  0.000  0.000  0.000  0.000  0.000  0.000  0.000  0.000  0.000  0.000  0.000  0.000
   21  0.000  0.000  0.000  0.000  0.000  0.000  0.000  0.000  0.000  0.000  0.000  0.000  0.000  0.000  0.000  0.000  0.000
   22  0.000  0.005  0.001  0.000  0.000  0.000  0.000  0.000  0.000  0.000  0.000  0.000  0.000  0.000  0.000  0.000  0.007
   23  0.000  0.000  0.000  0.000  0.000  0.000  0.000  0.000  0.000  0.000  0.000  0.000  0.000  0.000  0.000  0.000  0.001
   24  0.000  0.000  0.000  0.000  0.000  0.000  0.000  0.000  0.000  0.000  0.000  0.000  0.000  0.000  0.000  0.000  0.000
   25  0.000  0.001  0.000  0.000  0.000  0.000  0.000  0.000  0.000  0.000  0.000  0.000  0.000  0.000  0.000  0.000  0.001
   26  0.000  0.000  0.000  0.004  0.000  0.000  0.000  0.000  0.000  0.000  0.000  0.000  0.000  0.000  0.000  0.000  0.004
   27  0.000  0.000  0.000  0.000  0.000  0.000  0.000  0.000  0.000  0.000  0.000  0.000  0.000  0.000  0.000  0.000  0.000
   28  0.000  0.001  0.001  0.000  0.000  0.000  0.000  0.000  0.000  0.000  0.000  0.000  0.000  0.000  0.000  0.000  0.002
   29  0.000  0.000  0.000  0.000  0.000  0.000  0.000  0.000  0.000  0.000  0.000  0.000  0.000  0.000  0.000  0.000  0.001
   30  0.000  0.000  0.000  0.000  0.000  0.000  0.000  0.000  0.000  0.000  0.000  0.000  0.000  0.000  0.000  0.000  0.000
   31  0.000  0.000  0.000  0.000  0.000  0.000  0.000  0.000  0.000  0.000  0.000  0.000  0.000  0.000  0.000  0.000  0.000
   32  0.000  0.000  0.000  0.000  0.000  0.000  0.000  0.000  0.000  0.000  0.000  0.000  0.000  0.000  0.000  0.000  0.000
   33  0.000  0.000  0.000  0.000  0.000  0.000  0.000  0.000  0.000  0.000  0.000  0.000  0.000  0.000  0.000  0.000  0.001
   34  0.000  0.000  0.000  0.000  0.000  0.000  0.000  0.000  0.000  0.000  0.000  0.000  0.000  0.000  0.000  0.000  0.000
   35  0.000  0.000  0.000  0.002  0.000  0.000  0.000  0.000  0.000  0.000  0.000  0.000  0.000  0.000  0.000  0.000  0.003
   36  0.000  0.000  0.000  0.000  0.000  0.000  0.000  0.000  0.000  0.000  0.000  0.000  0.000  0.000  0.000  0.000  0.001
   37  0.000  0.000  0.000  0.000  0.000  0.000  0.000  0.000  0.000  0.000  0.000  0.000  0.000  0.000  0.000  0.000  0.000
   38  0.000  0.002  0.001  0.006  0.000  0.000  0.000  0.000  0.000  0.000  0.000  0.000  0.000  0.000  0.000  0.000  0.009
   39  0.000  0.002  0.004  0.013  0.000  0.000  0.000  0.000  0.000  0.000  0.000  0.000  0.000  0.000  0.000  0.000  0.019
   40  0.000  0.000  0.000  0.000  0.000  0.000  0.000  0.000  0.000  0.000  0.000  0.000  0.000  0.000  0.000  0.000  0.000
   41  0.000  0.000  0.000  0.001  0.000  0.000  0.000  0.000  0.000  0.000  0.000  0.000  0.000  0.000  0.000  0.000  0.001
   42  0.000  0.000  0.000  0.000  0.000  0.000  0.000  0.000  0.000  0.000  0.000  0.000  0.000  0.000  0.000  0.000  0.000
   43  0.000  0.000  0.000  0.000  0.000  0.000  0.000  0.000  0.000  0.000  0.000  0.000  0.000  0.000  0.000  0.000  0.000
   44  0.000  0.000  0.000  0.000  0.000  0.000  0.000  0.000  0.000  0.000  0.000  0.000  0.000  0.000  0.000  0.000  0.000
   45  0.000  0.000  0.000  0.000  0.000  0.000  0.000  0.000  0.000  0.000  0.000  0.000  0.000  0.000  0.000  0.000  0.000
   46  0.000  0.000  0.000  0.000  0.000  0.000  0.000  0.000  0.000  0.000  0.000  0.000  0.000  0.000  0.000  0.000  0.000
   47  0.000  0.000  0.000  0.000  0.000  0.000  0.000  0.000  0.000  0.000  0.000  0.000  0.000  0.000  0.000  0.000  0.000
   48  0.000  0.000  0.000  0.000  0.000  0.000  0.000  0.000  0.000  0.000  0.000  0.000  0.000  0.000  0.000  0.000  0.000
   49  0.000  0.000  0.000  0.000  0.000  0.000  0.000  0.000  0.000  0.000  0.000  0.000  0.000  0.000  0.000  0.000  0.000
   50  0.000  0.000  0.000  0.000  0.001  0.001  0.000  0.000  0.001  0.000  0.000  0.000  0.000  0.000  0.000  0.000  0.004
   51  0.000  0.000  0.000  0.000  0.000  0.000  0.000  0.000  0.000  0.000  0.000  0.000  0.000  0.000  0.000  0.000  0.000
   52  0.000  0.000  0.000  0.000  0.000  0.000  0.000  0.000  0.001  0.000  0.000  0.000  0.000  0.000  0.000  0.000  0.001
   53  0.000  0.000  0.000  0.000  0.002  0.000  0.000  0.001  0.001  0.000  0.000  0.000  0.000  0.000  0.000  0.000  0.005
   54  0.000  0.000  0.000  0.000  0.001  0.000  0.001  0.000  0.000  0.000  0.000  0.000  0.000  0.000  0.000  0.000  0.002
   55  0.000  0.000  0.000  0.000  0.000  0.000  0.000  0.000  0.000  0.000  0.000  0.000  0.000  0.000  0.000  0.000  0.000
   56  0.000  0.000  0.000  0.000  0.000  0.000  0.000  0.000  0.000  0.000  0.000  0.000  0.000  0.000  0.000  0.000  0.000
   57  0.001  0.000  0.001  0.007  0.047  0.000  0.125  0.207  0.003  0.000  0.000  0.000  0.000  0.000  0.000  0.000  0.392
   58  0.000  0.000  0.000  0.000  0.000  0.000  0.001  0.000  0.000  0.000  0.000  0.000  0.000  0.000  0.000  0.000  0.002
   59  0.000  0.000  0.000  0.000  0.000  0.000  0.000  0.000  0.000  0.000  0.000  0.000  0.000  0.000  0.000  0.000  0.001
   60  0.000  0.000  0.000  0.000  0.000  0.000  0.000  0.000  0.000  0.000  0.000  0.000  0.000  0.000  0.000  0.000  0.001
tot    0.004  0.031  0.106  0.216  0.053  0.003  0.127  0.209  0.007  0.001  0.001  0.000  0.000  0.000  0.000  0.000  0.758
```

The filled states of r²SCAN, per eV and atom, summed from VASP's projections with a Gaussian of standard deviation 0.15 eV, and the two spectra in barns per eV and atom, are below. Rows with next to no filled states are left out.

| Binding energy (eV) | K s | K p | Br s | Br p | Y s | Y p | Y d | Ag d | Au s | Au d | At 1.5 keV | At 6 keV |
| --- | --- | --- | --- | --- | --- | --- | --- | --- | --- | --- | --- | --- |
| -0.4 | 0.000 | 0.000 | 0.000 | 0.001 | 0.000 | 0.000 | 0.000 | 0.001 | 0.000 | 0.000 | 33.6 | 0.633 |
| -0.2 | 0.000 | 0.000 | 0.000 | 0.018 | 0.000 | 0.000 | 0.000 | 0.019 | 0.000 | 0.001 | 104 | 2.06 |
| 0.0 | 0.000 | 0.000 | 0.000 | 0.065 | 0.000 | 0.000 | 0.001 | 0.065 | 0.002 | 0.008 | 193 | 4.13 |
| 0.2 | 0.000 | 0.000 | 0.000 | 0.064 | 0.000 | 0.000 | 0.001 | 0.051 | 0.005 | 0.025 | 252 | 5.85 |
| 0.4 | 0.000 | 0.000 | 0.000 | 0.066 | 0.000 | 0.000 | 0.001 | 0.036 | 0.004 | 0.023 | 314 | 7.71 |
| 0.6 | 0.000 | 0.000 | 0.000 | 0.151 | 0.000 | 0.000 | 0.002 | 0.060 | 0.002 | 0.032 | 460 | 11.6 |
| 0.8 | 0.000 | 0.000 | 0.000 | 0.293 | 0.000 | 0.001 | 0.004 | 0.065 | 0.002 | 0.047 | 708 | 18.3 |
| 1.0 | 0.000 | 0.001 | 0.001 | 0.557 | 0.000 | 0.003 | 0.008 | 0.072 | 0.003 | 0.059 | 1010 | 26.7 |
| 1.2 | 0.000 | 0.001 | 0.001 | 0.780 | 0.001 | 0.006 | 0.012 | 0.073 | 0.003 | 0.067 | 1290 | 34.2 |
| 1.4 | 0.000 | 0.001 | 0.002 | 0.891 | 0.001 | 0.009 | 0.017 | 0.084 | 0.003 | 0.067 | 1470 | 38.9 |
| 1.6 | 0.000 | 0.001 | 0.003 | 0.887 | 0.001 | 0.011 | 0.022 | 0.095 | 0.002 | 0.066 | 1550 | 41.2 |
| 1.8 | 0.000 | 0.001 | 0.003 | 0.857 | 0.001 | 0.013 | 0.029 | 0.094 | 0.002 | 0.097 | 1590 | 42.5 |
| 2.0 | 0.000 | 0.001 | 0.004 | 0.782 | 0.001 | 0.013 | 0.037 | 0.093 | 0.002 | 0.134 | 1580 | 42.4 |
| 2.2 | 0.000 | 0.001 | 0.005 | 0.730 | 0.002 | 0.013 | 0.047 | 0.109 | 0.002 | 0.106 | 1530 | 40.4 |
| 2.4 | 0.000 | 0.001 | 0.005 | 0.720 | 0.002 | 0.013 | 0.058 | 0.131 | 0.002 | 0.065 | 1480 | 38.2 |
| 2.6 | 0.000 | 0.001 | 0.005 | 0.770 | 0.003 | 0.014 | 0.075 | 0.117 | 0.002 | 0.050 | 1460 | 37.3 |
| 2.8 | 0.000 | 0.001 | 0.005 | 0.828 | 0.004 | 0.018 | 0.082 | 0.089 | 0.002 | 0.049 | 1420 | 36.6 |
| 3.0 | 0.000 | 0.001 | 0.005 | 0.769 | 0.006 | 0.017 | 0.069 | 0.072 | 0.002 | 0.047 | 1300 | 34.2 |
| 3.2 | 0.000 | 0.000 | 0.005 | 0.594 | 0.011 | 0.011 | 0.044 | 0.063 | 0.002 | 0.046 | 1120 | 30 |
| 3.4 | 0.000 | 0.000 | 0.006 | 0.457 | 0.019 | 0.005 | 0.024 | 0.062 | 0.003 | 0.056 | 923 | 25.5 |
| 3.6 | 0.000 | 0.000 | 0.004 | 0.340 | 0.019 | 0.002 | 0.014 | 0.041 | 0.002 | 0.065 | 729 | 20.9 |
| 3.8 | 0.000 | 0.000 | 0.002 | 0.187 | 0.010 | 0.001 | 0.007 | 0.023 | 0.002 | 0.069 | 536 | 16 |
| 4.0 | 0.000 | 0.000 | 0.001 | 0.088 | 0.003 | 0.001 | 0.003 | 0.017 | 0.001 | 0.071 | 367 | 11.4 |
| 4.2 | 0.000 | 0.000 | 0.001 | 0.042 | 0.002 | 0.000 | 0.001 | 0.007 | 0.001 | 0.053 | 223 | 7.16 |
| 4.4 | 0.000 | 0.000 | 0.000 | 0.013 | 0.001 | 0.000 | 0.000 | 0.001 | 0.000 | 0.018 | 106 | 3.5 |
| 4.6 | 0.000 | 0.000 | 0.000 | 0.001 | 0.000 | 0.000 | 0.000 | 0.000 | 0.000 | 0.001 | 40.6 | 1.37 |
| 4.8 | 0.000 | 0.000 | 0.000 | 0.001 | 0.000 | 0.000 | 0.000 | 0.000 | 0.000 | 0.001 | 38.5 | 1.37 |
| 5.0 | 0.000 | 0.000 | 0.001 | 0.018 | 0.000 | 0.000 | 0.000 | 0.000 | 0.004 | 0.016 | 85.9 | 3.1 |
| 5.2 | 0.000 | 0.000 | 0.004 | 0.050 | 0.000 | 0.000 | 0.000 | 0.000 | 0.011 | 0.044 | 128 | 4.65 |
| 5.4 | 0.000 | 0.000 | 0.003 | 0.034 | 0.000 | 0.000 | 0.000 | 0.000 | 0.008 | 0.029 | 109 | 3.96 |
| 5.6 | 0.000 | 0.000 | 0.000 | 0.005 | 0.000 | 0.000 | 0.000 | 0.000 | 0.001 | 0.004 | 52.4 | 1.9 |
| 12.0 | 0.000 | 0.007 | 0.000 | 0.000 | 0.000 | 0.000 | 0.000 | 0.000 | 0.000 | 0.000 | 46.9 | 0.696 |
| 12.2 | 0.000 | 0.110 | 0.004 | 0.000 | 0.000 | 0.000 | 0.000 | 0.000 | 0.000 | 0.000 | 136 | 2 |
| 12.4 | 0.000 | 0.381 | 0.014 | 0.000 | 0.000 | 0.000 | 0.000 | 0.000 | 0.000 | 0.000 | 224 | 3.26 |
| 12.6 | 0.000 | 0.328 | 0.010 | 0.000 | 0.000 | 0.000 | 0.000 | 0.000 | 0.000 | 0.000 | 210 | 3.03 |
| 12.8 | 0.000 | 0.066 | 0.002 | 0.000 | 0.000 | 0.000 | 0.000 | 0.000 | 0.000 | 0.000 | 112 | 1.63 |
| 13.0 | 0.000 | 0.003 | 0.000 | 0.000 | 0.000 | 0.000 | 0.000 | 0.000 | 0.000 | 0.000 | 40 | 0.87 |
| 13.2 | 0.000 | 0.000 | 0.004 | 0.000 | 0.000 | 0.000 | 0.000 | 0.000 | 0.000 | 0.000 | 40.3 | 2.14 |
| 13.4 | 0.000 | 0.000 | 0.045 | 0.000 | 0.000 | 0.001 | 0.000 | 0.000 | 0.000 | 0.000 | 115 | 6.82 |
| 13.6 | 0.000 | 0.002 | 0.156 | 0.000 | 0.000 | 0.002 | 0.001 | 0.000 | 0.000 | 0.000 | 270 | 16 |
| 13.8 | 0.000 | 0.008 | 0.299 | 0.000 | 0.000 | 0.004 | 0.001 | 0.000 | 0.000 | 0.000 | 524 | 31.1 |
| 14.0 | 0.000 | 0.009 | 0.514 | 0.001 | 0.000 | 0.007 | 0.002 | 0.000 | 0.000 | 0.000 | 919 | 54.7 |
| 14.2 | 0.000 | 0.005 | 1.047 | 0.001 | 0.001 | 0.015 | 0.005 | 0.000 | 0.000 | 0.000 | 1360 | 81.2 |
| 14.4 | 0.000 | 0.003 | 1.278 | 0.001 | 0.002 | 0.017 | 0.006 | 0.000 | 0.000 | 0.000 | 1530 | 91.3 |
| 14.6 | 0.000 | 0.002 | 0.886 | 0.001 | 0.002 | 0.010 | 0.003 | 0.000 | 0.000 | 0.000 | 1280 | 76.4 |
| 14.8 | 0.000 | 0.002 | 0.515 | 0.001 | 0.002 | 0.004 | 0.001 | 0.000 | 0.001 | 0.001 | 851 | 50.9 |
| 15.0 | 0.000 | 0.001 | 0.282 | 0.001 | 0.001 | 0.002 | 0.001 | 0.000 | 0.002 | 0.003 | 484 | 28.9 |
| 15.2 | 0.000 | 0.000 | 0.117 | 0.000 | 0.000 | 0.001 | 0.000 | 0.000 | 0.001 | 0.002 | 232 | 13.8 |
| 15.4 | 0.000 | 0.000 | 0.018 | 0.000 | 0.000 | 0.000 | 0.000 | 0.000 | 0.000 | 0.000 | 84 | 5 |
| 15.6 | 0.000 | 0.000 | 0.001 | 0.000 | 0.000 | 0.000 | 0.000 | 0.000 | 0.000 | 0.000 | 20.3 | 1.21 |
| 22.2 | 0.000 | 0.000 | 0.000 | 0.000 | 0.000 | 0.004 | 0.000 | 0.000 | 0.000 | 0.000 | 117 | 3.75 |
| 22.4 | 0.000 | 0.000 | 0.000 | 0.000 | 0.000 | 0.081 | 0.000 | 0.000 | 0.000 | 0.000 | 491 | 15.7 |
| 22.6 | 0.000 | 0.000 | 0.002 | 0.001 | 0.000 | 0.485 | 0.000 | 0.000 | 0.000 | 0.000 | 1350 | 43.2 |
| 22.8 | 0.000 | 0.000 | 0.005 | 0.002 | 0.000 | 1.343 | 0.000 | 0.000 | 0.000 | 0.000 | 2510 | 80.1 |
| 23.0 | 0.000 | 0.000 | 0.008 | 0.003 | 0.000 | 2.083 | 0.000 | 0.000 | 0.000 | 0.000 | 3080 | 98.3 |
| 23.2 | 0.000 | 0.000 | 0.006 | 0.002 | 0.000 | 1.360 | 0.000 | 0.000 | 0.000 | 0.000 | 2410 | 76.9 |
| 23.4 | 0.000 | 0.000 | 0.001 | 0.000 | 0.000 | 0.268 | 0.000 | 0.000 | 0.000 | 0.000 | 1160 | 36.9 |
| 23.6 | 0.000 | 0.000 | 0.000 | 0.000 | 0.000 | 0.012 | 0.000 | 0.000 | 0.000 | 0.000 | 330 | 10.5 |
| 29.4 | 0.010 | 0.000 | 0.000 | 0.000 | 0.000 | 0.000 | 0.000 | 0.000 | 0.000 | 0.000 | 64.3 | 2.56 |
| 29.6 | 0.085 | 0.000 | 0.000 | 0.000 | 0.000 | 0.000 | 0.000 | 0.000 | 0.000 | 0.000 | 144 | 5.74 |
| 29.8 | 0.152 | 0.000 | 0.000 | 0.000 | 0.000 | 0.000 | 0.000 | 0.000 | 0.000 | 0.000 | 182 | 7.22 |
| 30.0 | 0.063 | 0.000 | 0.000 | 0.000 | 0.000 | 0.000 | 0.000 | 0.000 | 0.000 | 0.000 | 128 | 5.1 |
| 30.2 | 0.005 | 0.000 | 0.000 | 0.000 | 0.000 | 0.000 | 0.000 | 0.000 | 0.000 | 0.000 | 50.8 | 2.02 |

The peaks at 1.5 keV are below. A peak's place in LAK is the energy that has the same share of the electrons above it.

| Phase | Binding energy (eV) | In LAK (eV) | Height (b/eV per atom) | Made of |
| --- | --- | --- | --- | --- |
| F2-1 | 1.9 ± <0.1 | 1.9 | 1590 | Br p 65%, Au d 18%, Ag d 13% |
| F2-1 | 5.2 ± 0.1 | 5.1 | 128 | Au d 60%, Br p 32% |
| F2-1 | 12.5 ± 0.1 | 12.6 | 233 | K p 94% |
| F2-1 | 14.4 ± <0.1 | 14.4 | 1530 | Br s 98% |
| F2-1 | 23.0 ± 0.2 | 23.2 | 3080 | Y p 100% |
| F2-1 | 29.8 ± 0.4 | 30.2 | 182 | K s 100% |

### KY6AgAuBr21, polymorph F2, ordering F2-2

In r²SCAN, on a 3×3×2 mesh, the highest filled level is at -0.0856 eV. The settings and the last cycles are below, and then, as a sample of VASP's projections, those of the highest filled band at the first k-point. The atoms are 2 K, 42 Br, 12 Y, 2 Ag, 2 Au, in that order.

```
ENCUT = 500
ISMEAR = 0
SIGMA = 0.03
METAGGA = R2SCAN
LORBIT = 1
RWIGS = 1.45 1.2 1.45 1.45 1.36

       N       E                     dE             d eps       ncg     rms          rms(c)
DAV:  10    -0.106884884470E+04   -0.23836E-04   -0.86944E-04 10176   0.217E-01    0.641E-02
DAV:  11    -0.106884885719E+04   -0.12492E-04   -0.37416E-04  7656   0.640E-02
   1 F= -.10688489E+04 E0= -.10688489E+04  d E =-.364962E-48

band   260 # energy   -0.09016562 # occ.  2.00000000
ion      s     py     pz     px    dxy    dyz    dz2    dxz  x2-y2  fy3x2   fxyz   fyz2    fz3   fxz2   fzx2    fx3    tot
    1  0.000  0.000  0.000  0.000  0.000  0.000  0.000  0.000  0.000  0.000  0.000  0.000  0.000  0.000  0.000  0.000  0.000
    2  0.000  0.000  0.000  0.000  0.000  0.000  0.000  0.000  0.000  0.000  0.000  0.000  0.000  0.000  0.000  0.000  0.000
    3  0.000  0.029  0.022  0.030  0.000  0.000  0.000  0.000  0.000  0.000  0.000  0.000  0.000  0.000  0.000  0.000  0.081
    4  0.000  0.000  0.000  0.000  0.000  0.000  0.000  0.000  0.000  0.000  0.000  0.000  0.000  0.000  0.000  0.000  0.000
    5  0.000  0.005  0.011  0.000  0.000  0.000  0.000  0.000  0.000  0.000  0.000  0.000  0.000  0.000  0.000  0.000  0.016
    6  0.000  0.000  0.000  0.000  0.000  0.000  0.000  0.000  0.000  0.000  0.000  0.000  0.000  0.000  0.000  0.000  0.001
    7  0.000  0.000  0.001  0.002  0.000  0.000  0.000  0.000  0.000  0.000  0.000  0.000  0.000  0.000  0.000  0.000  0.003
    8  0.000  0.002  0.002  0.001  0.000  0.000  0.000  0.000  0.000  0.000  0.000  0.000  0.000  0.000  0.000  0.000  0.005
    9  0.000  0.000  0.000  0.001  0.000  0.000  0.000  0.000  0.000  0.000  0.000  0.000  0.000  0.000  0.000  0.000  0.001
   10  0.000  0.000  0.000  0.000  0.000  0.000  0.000  0.000  0.000  0.000  0.000  0.000  0.000  0.000  0.000  0.000  0.000
   11  0.000  0.001  0.000  0.000  0.000  0.000  0.000  0.000  0.000  0.000  0.000  0.000  0.000  0.000  0.000  0.000  0.001
   12  0.000  0.000  0.000  0.001  0.000  0.000  0.000  0.000  0.000  0.000  0.000  0.000  0.000  0.000  0.000  0.000  0.002
   13  0.000  0.000  0.000  0.000  0.000  0.000  0.000  0.000  0.000  0.000  0.000  0.000  0.000  0.000  0.000  0.000  0.000
   14  0.000  0.000  0.001  0.000  0.000  0.000  0.000  0.000  0.000  0.000  0.000  0.000  0.000  0.000  0.000  0.000  0.001
   15  0.000  0.000  0.000  0.000  0.000  0.000  0.000  0.000  0.000  0.000  0.000  0.000  0.000  0.000  0.000  0.000  0.000
   16  0.000  0.000  0.000  0.000  0.000  0.000  0.000  0.000  0.000  0.000  0.000  0.000  0.000  0.000  0.000  0.000  0.001
   17  0.000  0.000  0.001  0.000  0.000  0.000  0.000  0.000  0.000  0.000  0.000  0.000  0.000  0.000  0.000  0.000  0.001
   18  0.000  0.003  0.007  0.002  0.000  0.000  0.000  0.000  0.000  0.000  0.000  0.000  0.000  0.000  0.000  0.000  0.012
   19  0.000  0.000  0.000  0.000  0.000  0.000  0.000  0.000  0.000  0.000  0.000  0.000  0.000  0.000  0.000  0.000  0.001
   20  0.000  0.000  0.000  0.001  0.000  0.000  0.000  0.000  0.000  0.000  0.000  0.000  0.000  0.000  0.000  0.000  0.001
   21  0.000  0.000  0.000  0.000  0.000  0.000  0.000  0.000  0.000  0.000  0.000  0.000  0.000  0.000  0.000  0.000  0.000
   22  0.000  0.000  0.000  0.000  0.000  0.000  0.000  0.000  0.000  0.000  0.000  0.000  0.000  0.000  0.000  0.000  0.001
   23  0.000  0.000  0.000  0.002  0.000  0.000  0.000  0.000  0.000  0.000  0.000  0.000  0.000  0.000  0.000  0.000  0.002
   24  0.000  0.001  0.001  0.000  0.000  0.000  0.000  0.000  0.000  0.000  0.000  0.000  0.000  0.000  0.000  0.000  0.002
   25  0.000  0.000  0.000  0.002  0.000  0.000  0.000  0.000  0.000  0.000  0.000  0.000  0.000  0.000  0.000  0.000  0.002
   26  0.000  0.001  0.001  0.002  0.000  0.000  0.000  0.000  0.000  0.000  0.000  0.000  0.000  0.000  0.000  0.000  0.003
   27  0.000  0.000  0.000  0.005  0.000  0.000  0.000  0.000  0.000  0.000  0.000  0.000  0.000  0.000  0.000  0.000  0.005
   28  0.000  0.014  0.002  0.003  0.000  0.000  0.000  0.000  0.000  0.000  0.000  0.000  0.000  0.000  0.000  0.000  0.020
   29  0.000  0.000  0.000  0.000  0.000  0.000  0.000  0.000  0.000  0.000  0.000  0.000  0.000  0.000  0.000  0.000  0.000
   30  0.000  0.000  0.000  0.000  0.000  0.000  0.000  0.000  0.000  0.000  0.000  0.000  0.000  0.000  0.000  0.000  0.000
   31  0.000  0.001  0.006  0.007  0.000  0.000  0.000  0.000  0.000  0.000  0.000  0.000  0.000  0.000  0.000  0.000  0.014
   32  0.000  0.015  0.006  0.003  0.000  0.000  0.000  0.000  0.000  0.000  0.000  0.000  0.000  0.000  0.000  0.000  0.024
   33  0.001  0.038  0.005  0.006  0.000  0.000  0.000  0.000  0.000  0.000  0.000  0.000  0.000  0.000  0.000  0.000  0.050
   34  0.000  0.007  0.004  0.024  0.000  0.000  0.000  0.000  0.000  0.000  0.000  0.000  0.000  0.000  0.000  0.000  0.035
   35  0.000  0.000  0.000  0.000  0.000  0.000  0.000  0.000  0.000  0.000  0.000  0.000  0.000  0.000  0.000  0.000  0.000
   36  0.000  0.001  0.001  0.000  0.000  0.000  0.000  0.000  0.000  0.000  0.000  0.000  0.000  0.000  0.000  0.000  0.003
   37  0.000  0.000  0.000  0.000  0.000  0.000  0.000  0.000  0.000  0.000  0.000  0.000  0.000  0.000  0.000  0.000  0.000
   38  0.000  0.001  0.000  0.001  0.000  0.000  0.000  0.000  0.000  0.000  0.000  0.000  0.000  0.000  0.000  0.000  0.002
   39  0.000  0.000  0.000  0.000  0.000  0.000  0.000  0.000  0.000  0.000  0.000  0.000  0.000  0.000  0.000  0.000  0.000
   40  0.000  0.000  0.000  0.000  0.000  0.000  0.000  0.000  0.000  0.000  0.000  0.000  0.000  0.000  0.000  0.000  0.000
   41  0.000  0.000  0.000  0.000  0.000  0.000  0.000  0.000  0.000  0.000  0.000  0.000  0.000  0.000  0.000  0.000  0.000
   42  0.000  0.000  0.000  0.000  0.000  0.000  0.000  0.000  0.000  0.000  0.000  0.000  0.000  0.000  0.000  0.000  0.001
   43  0.000  0.000  0.000  0.000  0.000  0.000  0.000  0.000  0.000  0.000  0.000  0.000  0.000  0.000  0.000  0.000  0.000
   44  0.000  0.000  0.000  0.000  0.000  0.000  0.000  0.000  0.000  0.000  0.000  0.000  0.000  0.000  0.000  0.000  0.000
   45  0.000  0.000  0.000  0.000  0.000  0.000  0.000  0.000  0.000  0.000  0.000  0.000  0.000  0.000  0.000  0.000  0.000
   46  0.000  0.000  0.000  0.000  0.000  0.000  0.000  0.000  0.000  0.000  0.000  0.000  0.000  0.000  0.000  0.000  0.001
   47  0.000  0.000  0.000  0.000  0.000  0.000  0.000  0.000  0.000  0.000  0.000  0.000  0.000  0.000  0.000  0.000  0.000
   48  0.000  0.000  0.000  0.000  0.000  0.000  0.000  0.000  0.000  0.000  0.000  0.000  0.000  0.000  0.000  0.000  0.000
   49  0.000  0.000  0.000  0.000  0.000  0.000  0.000  0.000  0.000  0.000  0.000  0.000  0.000  0.000  0.000  0.000  0.001
   50  0.000  0.000  0.000  0.000  0.000  0.001  0.000  0.000  0.000  0.000  0.000  0.000  0.000  0.000  0.000  0.000  0.002
   51  0.000  0.000  0.000  0.000  0.000  0.000  0.000  0.000  0.000  0.000  0.000  0.000  0.000  0.000  0.000  0.000  0.000
   52  0.000  0.000  0.000  0.000  0.000  0.000  0.000  0.000  0.000  0.000  0.000  0.000  0.000  0.000  0.000  0.000  0.000
   53  0.000  0.000  0.000  0.000  0.000  0.000  0.000  0.000  0.000  0.000  0.000  0.000  0.000  0.000  0.000  0.000  0.000
   54  0.000  0.000  0.000  0.000  0.000  0.000  0.000  0.000  0.000  0.000  0.000  0.000  0.000  0.000  0.000  0.000  0.000
   55  0.000  0.000  0.000  0.000  0.000  0.000  0.000  0.000  0.000  0.000  0.000  0.000  0.000  0.000  0.000  0.000  0.000
   56  0.000  0.000  0.000  0.000  0.000  0.000  0.000  0.000  0.000  0.000  0.000  0.000  0.000  0.000  0.000  0.000  0.000
   57  0.000  0.000  0.000  0.000  0.001  0.004  0.000  0.001  0.002  0.000  0.000  0.000  0.000  0.000  0.000  0.000  0.008
   58  0.002  0.001  0.000  0.000  0.014  0.040  0.043  0.001  0.007  0.000  0.000  0.000  0.000  0.000  0.000  0.000  0.110
   59  0.020  0.001  0.000  0.000  0.010  0.028  0.027  0.006  0.059  0.000  0.000  0.000  0.000  0.000  0.000  0.000  0.150
   60  0.035  0.000  0.000  0.000  0.000  0.140  0.021  0.000  0.002  0.000  0.000  0.000  0.000  0.000  0.000  0.000  0.199
tot    0.059  0.124  0.073  0.093  0.026  0.214  0.093  0.009  0.071  0.000  0.000  0.000  0.000  0.000  0.000  0.000  0.765
```

In LAK, on a 3×3×2 mesh, the highest filled level is at 0.0073 eV. The settings and the last cycles are below, and then, as a sample of VASP's projections, those of the highest filled band at the first k-point. The atoms are 2 K, 42 Br, 12 Y, 2 Ag, 2 Au, in that order.

```
ENCUT = 500
ISMEAR = 0
SIGMA = 0.03
METAGGA = LAK
LORBIT = 1
RWIGS = 1.45 1.2 1.45 1.45 1.36

       N       E                     dE             d eps       ncg     rms          rms(c)
DAV:   7     0.989896550064E+03   -0.10291E-02   -0.38085E-03 11056   0.273E-01    0.115E-01
DAV:   8     0.989896525185E+03   -0.24879E-04   -0.40518E-04  7424   0.208E-01
   1 F= 0.98989653E+03 E0= 0.98989653E+03  d E =-.106424E-79

band   260 # energy    0.00175843 # occ.  2.00000000
ion      s     py     pz     px    dxy    dyz    dz2    dxz  x2-y2  fy3x2   fxyz   fyz2    fz3   fxz2   fzx2    fx3    tot
    1  0.000  0.000  0.000  0.000  0.000  0.000  0.000  0.000  0.000  0.000  0.000  0.000  0.000  0.000  0.000  0.000  0.000
    2  0.000  0.000  0.000  0.000  0.000  0.000  0.000  0.000  0.000  0.000  0.000  0.000  0.000  0.000  0.000  0.000  0.000
    3  0.000  0.029  0.024  0.030  0.000  0.000  0.000  0.000  0.000  0.000  0.000  0.000  0.000  0.000  0.000  0.000  0.083
    4  0.000  0.000  0.000  0.000  0.000  0.000  0.000  0.000  0.000  0.000  0.000  0.000  0.000  0.000  0.000  0.000  0.000
    5  0.000  0.005  0.012  0.000  0.000  0.000  0.000  0.000  0.000  0.000  0.000  0.000  0.000  0.000  0.000  0.000  0.017
    6  0.000  0.000  0.000  0.000  0.000  0.000  0.000  0.000  0.000  0.000  0.000  0.000  0.000  0.000  0.000  0.000  0.000
    7  0.000  0.000  0.001  0.002  0.000  0.000  0.000  0.000  0.000  0.000  0.000  0.000  0.000  0.000  0.000  0.000  0.003
    8  0.000  0.002  0.001  0.001  0.000  0.000  0.000  0.000  0.000  0.000  0.000  0.000  0.000  0.000  0.000  0.000  0.004
    9  0.000  0.000  0.000  0.001  0.000  0.000  0.000  0.000  0.000  0.000  0.000  0.000  0.000  0.000  0.000  0.000  0.001
   10  0.000  0.000  0.000  0.000  0.000  0.000  0.000  0.000  0.000  0.000  0.000  0.000  0.000  0.000  0.000  0.000  0.000
   11  0.000  0.001  0.000  0.000  0.000  0.000  0.000  0.000  0.000  0.000  0.000  0.000  0.000  0.000  0.000  0.000  0.001
   12  0.000  0.000  0.000  0.001  0.000  0.000  0.000  0.000  0.000  0.000  0.000  0.000  0.000  0.000  0.000  0.000  0.002
   13  0.000  0.000  0.000  0.000  0.000  0.000  0.000  0.000  0.000  0.000  0.000  0.000  0.000  0.000  0.000  0.000  0.000
   14  0.000  0.000  0.001  0.000  0.000  0.000  0.000  0.000  0.000  0.000  0.000  0.000  0.000  0.000  0.000  0.000  0.001
   15  0.000  0.000  0.000  0.000  0.000  0.000  0.000  0.000  0.000  0.000  0.000  0.000  0.000  0.000  0.000  0.000  0.000
   16  0.000  0.001  0.000  0.000  0.000  0.000  0.000  0.000  0.000  0.000  0.000  0.000  0.000  0.000  0.000  0.000  0.001
   17  0.000  0.000  0.000  0.000  0.000  0.000  0.000  0.000  0.000  0.000  0.000  0.000  0.000  0.000  0.000  0.000  0.000
   18  0.000  0.002  0.005  0.002  0.000  0.000  0.000  0.000  0.000  0.000  0.000  0.000  0.000  0.000  0.000  0.000  0.009
   19  0.000  0.000  0.000  0.000  0.000  0.000  0.000  0.000  0.000  0.000  0.000  0.000  0.000  0.000  0.000  0.000  0.000
   20  0.000  0.000  0.000  0.001  0.000  0.000  0.000  0.000  0.000  0.000  0.000  0.000  0.000  0.000  0.000  0.000  0.001
   21  0.000  0.000  0.000  0.000  0.000  0.000  0.000  0.000  0.000  0.000  0.000  0.000  0.000  0.000  0.000  0.000  0.000
   22  0.000  0.000  0.000  0.000  0.000  0.000  0.000  0.000  0.000  0.000  0.000  0.000  0.000  0.000  0.000  0.000  0.000
   23  0.000  0.000  0.001  0.002  0.000  0.000  0.000  0.000  0.000  0.000  0.000  0.000  0.000  0.000  0.000  0.000  0.003
   24  0.000  0.001  0.001  0.000  0.000  0.000  0.000  0.000  0.000  0.000  0.000  0.000  0.000  0.000  0.000  0.000  0.002
   25  0.000  0.000  0.000  0.002  0.000  0.000  0.000  0.000  0.000  0.000  0.000  0.000  0.000  0.000  0.000  0.000  0.002
   26  0.000  0.001  0.001  0.002  0.000  0.000  0.000  0.000  0.000  0.000  0.000  0.000  0.000  0.000  0.000  0.000  0.003
   27  0.000  0.000  0.000  0.004  0.000  0.000  0.000  0.000  0.000  0.000  0.000  0.000  0.000  0.000  0.000  0.000  0.004
   28  0.000  0.012  0.002  0.002  0.000  0.000  0.000  0.000  0.000  0.000  0.000  0.000  0.000  0.000  0.000  0.000  0.017
   29  0.000  0.000  0.000  0.000  0.000  0.000  0.000  0.000  0.000  0.000  0.000  0.000  0.000  0.000  0.000  0.000  0.000
   30  0.000  0.000  0.000  0.000  0.000  0.000  0.000  0.000  0.000  0.000  0.000  0.000  0.000  0.000  0.000  0.000  0.000
   31  0.000  0.001  0.006  0.006  0.000  0.000  0.000  0.000  0.000  0.000  0.000  0.000  0.000  0.000  0.000  0.000  0.014
   32  0.000  0.015  0.007  0.003  0.000  0.000  0.000  0.000  0.000  0.000  0.000  0.000  0.000  0.000  0.000  0.000  0.025
   33  0.000  0.033  0.002  0.006  0.000  0.000  0.000  0.000  0.000  0.000  0.000  0.000  0.000  0.000  0.000  0.000  0.042
   34  0.000  0.008  0.004  0.024  0.000  0.000  0.000  0.000  0.000  0.000  0.000  0.000  0.000  0.000  0.000  0.000  0.036
   35  0.000  0.000  0.000  0.000  0.000  0.000  0.000  0.000  0.000  0.000  0.000  0.000  0.000  0.000  0.000  0.000  0.000
   36  0.000  0.001  0.001  0.000  0.000  0.000  0.000  0.000  0.000  0.000  0.000  0.000  0.000  0.000  0.000  0.000  0.002
   37  0.000  0.000  0.000  0.000  0.000  0.000  0.000  0.000  0.000  0.000  0.000  0.000  0.000  0.000  0.000  0.000  0.000
   38  0.000  0.001  0.000  0.001  0.000  0.000  0.000  0.000  0.000  0.000  0.000  0.000  0.000  0.000  0.000  0.000  0.002
   39  0.000  0.000  0.000  0.000  0.000  0.000  0.000  0.000  0.000  0.000  0.000  0.000  0.000  0.000  0.000  0.000  0.000
   40  0.000  0.000  0.000  0.000  0.000  0.000  0.000  0.000  0.000  0.000  0.000  0.000  0.000  0.000  0.000  0.000  0.000
   41  0.000  0.000  0.000  0.000  0.000  0.000  0.000  0.000  0.000  0.000  0.000  0.000  0.000  0.000  0.000  0.000  0.000
   42  0.000  0.000  0.000  0.000  0.000  0.000  0.000  0.000  0.000  0.000  0.000  0.000  0.000  0.000  0.000  0.000  0.001
   43  0.000  0.000  0.000  0.000  0.000  0.000  0.000  0.000  0.000  0.000  0.000  0.000  0.000  0.000  0.000  0.000  0.001
   44  0.000  0.000  0.000  0.000  0.000  0.000  0.000  0.000  0.000  0.000  0.000  0.000  0.000  0.000  0.000  0.000  0.000
   45  0.000  0.000  0.000  0.000  0.000  0.000  0.000  0.000  0.000  0.000  0.000  0.000  0.000  0.000  0.000  0.000  0.000
   46  0.000  0.000  0.000  0.000  0.000  0.000  0.000  0.000  0.000  0.000  0.000  0.000  0.000  0.000  0.000  0.000  0.001
   47  0.000  0.000  0.000  0.000  0.000  0.000  0.000  0.000  0.000  0.000  0.000  0.000  0.000  0.000  0.000  0.000  0.000
   48  0.000  0.000  0.000  0.000  0.000  0.000  0.000  0.000  0.000  0.000  0.000  0.000  0.000  0.000  0.000  0.000  0.000
   49  0.000  0.000  0.000  0.000  0.000  0.000  0.000  0.000  0.000  0.000  0.000  0.000  0.000  0.000  0.000  0.000  0.001
   50  0.000  0.000  0.000  0.000  0.000  0.001  0.000  0.000  0.000  0.000  0.000  0.000  0.000  0.000  0.000  0.000  0.002
   51  0.000  0.000  0.000  0.000  0.000  0.000  0.000  0.000  0.000  0.000  0.000  0.000  0.000  0.000  0.000  0.000  0.000
   52  0.000  0.000  0.000  0.000  0.000  0.000  0.000  0.000  0.000  0.000  0.000  0.000  0.000  0.000  0.000  0.000  0.000
   53  0.000  0.000  0.000  0.000  0.000  0.000  0.000  0.000  0.000  0.000  0.000  0.000  0.000  0.000  0.000  0.000  0.000
   54  0.000  0.000  0.000  0.000  0.000  0.000  0.000  0.000  0.000  0.000  0.000  0.000  0.000  0.000  0.000  0.000  0.000
   55  0.000  0.000  0.000  0.000  0.000  0.000  0.000  0.000  0.000  0.000  0.000  0.000  0.000  0.000  0.000  0.000  0.000
   56  0.000  0.000  0.000  0.000  0.000  0.000  0.000  0.000  0.000  0.000  0.000  0.000  0.000  0.000  0.000  0.000  0.000
   57  0.000  0.000  0.000  0.000  0.001  0.003  0.000  0.000  0.001  0.000  0.000  0.000  0.000  0.000  0.000  0.000  0.005
   58  0.002  0.001  0.001  0.000  0.012  0.036  0.039  0.000  0.006  0.000  0.000  0.000  0.000  0.000  0.000  0.000  0.096
   59  0.021  0.001  0.000  0.000  0.011  0.029  0.027  0.006  0.062  0.000  0.000  0.000  0.000  0.000  0.000  0.000  0.157
   60  0.040  0.000  0.000  0.000  0.001  0.153  0.024  0.000  0.001  0.000  0.000  0.000  0.000  0.000  0.000  0.000  0.220
tot    0.066  0.115  0.071  0.091  0.025  0.222  0.091  0.008  0.071  0.000  0.000  0.000  0.000  0.000  0.000  0.000  0.763
```

The filled states of r²SCAN, per eV and atom, summed from VASP's projections with a Gaussian of standard deviation 0.15 eV, and the two spectra in barns per eV and atom, are below. Rows with next to no filled states are left out.

| Binding energy (eV) | K s | K p | Br s | Br p | Y s | Y p | Y d | Ag s | Ag d | Au s | Au d | At 1.5 keV | At 6 keV |
| --- | --- | --- | --- | --- | --- | --- | --- | --- | --- | --- | --- | --- | --- |
| -0.4 | 0.000 | 0.000 | 0.000 | 0.001 | 0.000 | 0.000 | 0.000 | 0.000 | 0.000 | 0.000 | 0.001 | 32.7 | 0.889 |
| -0.2 | 0.000 | 0.000 | 0.000 | 0.013 | 0.000 | 0.000 | 0.000 | 0.000 | 0.008 | 0.002 | 0.011 | 102 | 2.63 |
| 0.0 | 0.000 | 0.000 | 0.000 | 0.053 | 0.000 | 0.000 | 0.001 | 0.000 | 0.040 | 0.005 | 0.027 | 202 | 4.91 |
| 0.2 | 0.000 | 0.000 | 0.000 | 0.081 | 0.000 | 0.000 | 0.001 | 0.000 | 0.065 | 0.003 | 0.016 | 298 | 7.11 |
| 0.4 | 0.000 | 0.000 | 0.000 | 0.144 | 0.000 | 0.000 | 0.002 | 0.000 | 0.052 | 0.002 | 0.025 | 404 | 10.1 |
| 0.6 | 0.000 | 0.001 | 0.000 | 0.252 | 0.000 | 0.001 | 0.003 | 0.000 | 0.037 | 0.002 | 0.040 | 568 | 15 |
| 0.8 | 0.000 | 0.001 | 0.001 | 0.404 | 0.000 | 0.002 | 0.005 | 0.000 | 0.044 | 0.002 | 0.052 | 814 | 21.9 |
| 1.0 | 0.000 | 0.002 | 0.001 | 0.643 | 0.000 | 0.004 | 0.009 | 0.000 | 0.053 | 0.003 | 0.069 | 1110 | 29.9 |
| 1.2 | 0.000 | 0.001 | 0.001 | 0.830 | 0.001 | 0.007 | 0.014 | 0.000 | 0.074 | 0.003 | 0.072 | 1360 | 36.3 |
| 1.4 | 0.000 | 0.001 | 0.002 | 0.872 | 0.001 | 0.011 | 0.019 | 0.001 | 0.098 | 0.002 | 0.066 | 1520 | 40.1 |
| 1.6 | 0.000 | 0.001 | 0.003 | 0.877 | 0.001 | 0.013 | 0.026 | 0.001 | 0.113 | 0.002 | 0.081 | 1620 | 42.5 |
| 1.8 | 0.000 | 0.001 | 0.004 | 0.858 | 0.002 | 0.014 | 0.034 | 0.001 | 0.131 | 0.002 | 0.113 | 1640 | 43.1 |
| 2.0 | 0.000 | 0.001 | 0.004 | 0.759 | 0.002 | 0.013 | 0.041 | 0.001 | 0.123 | 0.002 | 0.110 | 1560 | 40.9 |
| 2.2 | 0.000 | 0.001 | 0.004 | 0.680 | 0.002 | 0.012 | 0.049 | 0.001 | 0.104 | 0.002 | 0.076 | 1440 | 37.5 |
| 2.4 | 0.000 | 0.001 | 0.005 | 0.699 | 0.002 | 0.013 | 0.064 | 0.001 | 0.096 | 0.002 | 0.054 | 1390 | 36 |
| 2.6 | 0.000 | 0.001 | 0.005 | 0.807 | 0.003 | 0.016 | 0.083 | 0.001 | 0.092 | 0.002 | 0.051 | 1410 | 36.5 |
| 2.8 | 0.000 | 0.000 | 0.005 | 0.821 | 0.004 | 0.018 | 0.080 | 0.002 | 0.097 | 0.002 | 0.048 | 1390 | 35.9 |
| 3.0 | 0.000 | 0.000 | 0.005 | 0.691 | 0.008 | 0.015 | 0.056 | 0.002 | 0.091 | 0.002 | 0.046 | 1260 | 32.8 |
| 3.2 | 0.000 | 0.000 | 0.006 | 0.528 | 0.015 | 0.008 | 0.033 | 0.003 | 0.074 | 0.002 | 0.050 | 1070 | 28.6 |
| 3.4 | 0.000 | 0.000 | 0.006 | 0.421 | 0.019 | 0.003 | 0.019 | 0.004 | 0.064 | 0.002 | 0.063 | 877 | 24.3 |
| 3.6 | 0.000 | 0.000 | 0.004 | 0.283 | 0.015 | 0.001 | 0.011 | 0.005 | 0.044 | 0.002 | 0.068 | 676 | 19.4 |
| 3.8 | 0.000 | 0.000 | 0.002 | 0.138 | 0.007 | 0.001 | 0.005 | 0.006 | 0.025 | 0.002 | 0.067 | 477 | 14.3 |
| 4.0 | 0.000 | 0.000 | 0.001 | 0.064 | 0.003 | 0.000 | 0.002 | 0.002 | 0.014 | 0.001 | 0.069 | 310 | 9.74 |
| 4.2 | 0.000 | 0.000 | 0.000 | 0.027 | 0.001 | 0.000 | 0.001 | 0.000 | 0.004 | 0.001 | 0.039 | 171 | 5.55 |
| 4.4 | 0.000 | 0.000 | 0.000 | 0.004 | 0.000 | 0.000 | 0.000 | 0.000 | 0.000 | 0.000 | 0.006 | 70.9 | 2.36 |
| 4.6 | 0.000 | 0.000 | 0.000 | 0.001 | 0.000 | 0.000 | 0.000 | 0.000 | 0.000 | 0.000 | 0.001 | 37 | 1.29 |
| 4.8 | 0.000 | 0.000 | 0.001 | 0.009 | 0.000 | 0.000 | 0.000 | 0.000 | 0.000 | 0.002 | 0.008 | 66.7 | 2.4 |
| 5.0 | 0.000 | 0.000 | 0.003 | 0.041 | 0.000 | 0.000 | 0.000 | 0.000 | 0.000 | 0.008 | 0.035 | 116 | 4.21 |
| 5.2 | 0.000 | 0.000 | 0.003 | 0.045 | 0.000 | 0.000 | 0.000 | 0.000 | 0.000 | 0.010 | 0.037 | 120 | 4.37 |
| 5.4 | 0.000 | 0.000 | 0.001 | 0.013 | 0.000 | 0.000 | 0.000 | 0.000 | 0.000 | 0.003 | 0.010 | 71.7 | 2.6 |
| 5.6 | 0.000 | 0.000 | 0.000 | 0.001 | 0.000 | 0.000 | 0.000 | 0.000 | 0.000 | 0.000 | 0.001 | 24.3 | 0.886 |
| 11.6 | 0.000 | 0.001 | 0.000 | 0.000 | 0.000 | 0.000 | 0.000 | 0.000 | 0.000 | 0.000 | 0.000 | 19.1 | 0.296 |
| 11.8 | 0.000 | 0.028 | 0.001 | 0.000 | 0.000 | 0.000 | 0.000 | 0.000 | 0.000 | 0.000 | 0.000 | 75.9 | 1.16 |
| 12.0 | 0.000 | 0.209 | 0.010 | 0.000 | 0.000 | 0.000 | 0.000 | 0.000 | 0.000 | 0.000 | 0.000 | 173 | 2.61 |
| 12.2 | 0.000 | 0.391 | 0.015 | 0.001 | 0.000 | 0.000 | 0.000 | 0.000 | 0.000 | 0.000 | 0.000 | 229 | 3.41 |
| 12.4 | 0.000 | 0.227 | 0.007 | 0.000 | 0.000 | 0.000 | 0.000 | 0.000 | 0.000 | 0.000 | 0.000 | 177 | 2.62 |
| 12.6 | 0.000 | 0.033 | 0.001 | 0.000 | 0.000 | 0.000 | 0.000 | 0.000 | 0.000 | 0.000 | 0.000 | 82 | 1.28 |
| 12.8 | 0.000 | 0.001 | 0.001 | 0.000 | 0.000 | 0.000 | 0.000 | 0.000 | 0.000 | 0.000 | 0.000 | 32.9 | 1.01 |
| 13.0 | 0.000 | 0.001 | 0.013 | 0.000 | 0.000 | 0.000 | 0.000 | 0.000 | 0.000 | 0.000 | 0.000 | 46.4 | 2.57 |
| 13.2 | 0.000 | 0.004 | 0.065 | 0.000 | 0.000 | 0.001 | 0.000 | 0.000 | 0.000 | 0.000 | 0.000 | 100 | 5.84 |
| 13.4 | 0.000 | 0.006 | 0.109 | 0.000 | 0.000 | 0.001 | 0.000 | 0.000 | 0.000 | 0.000 | 0.000 | 177 | 10.3 |
| 13.6 | 0.000 | 0.007 | 0.152 | 0.000 | 0.000 | 0.002 | 0.001 | 0.000 | 0.000 | 0.000 | 0.000 | 311 | 18.3 |
| 13.8 | 0.000 | 0.007 | 0.274 | 0.000 | 0.000 | 0.004 | 0.001 | 0.000 | 0.000 | 0.000 | 0.000 | 611 | 36.2 |
| 14.0 | 0.000 | 0.005 | 0.732 | 0.001 | 0.001 | 0.011 | 0.003 | 0.000 | 0.000 | 0.000 | 0.000 | 1100 | 65.4 |
| 14.2 | 0.000 | 0.002 | 1.258 | 0.001 | 0.001 | 0.017 | 0.006 | 0.000 | 0.000 | 0.000 | 0.000 | 1500 | 89.4 |
| 14.4 | 0.000 | 0.002 | 1.154 | 0.001 | 0.002 | 0.014 | 0.005 | 0.000 | 0.000 | 0.000 | 0.000 | 1490 | 88.8 |
| 14.6 | 0.000 | 0.002 | 0.727 | 0.001 | 0.002 | 0.007 | 0.002 | 0.000 | 0.000 | 0.000 | 0.001 | 1120 | 67.2 |
| 14.8 | 0.000 | 0.001 | 0.428 | 0.001 | 0.002 | 0.003 | 0.001 | 0.000 | 0.000 | 0.001 | 0.002 | 699 | 41.8 |
| 15.0 | 0.000 | 0.000 | 0.199 | 0.001 | 0.001 | 0.001 | 0.000 | 0.000 | 0.000 | 0.002 | 0.002 | 362 | 21.6 |
| 15.2 | 0.000 | 0.000 | 0.043 | 0.000 | 0.000 | 0.000 | 0.000 | 0.000 | 0.000 | 0.001 | 0.001 | 144 | 8.58 |
| 15.4 | 0.000 | 0.000 | 0.003 | 0.000 | 0.000 | 0.000 | 0.000 | 0.000 | 0.000 | 0.000 | 0.000 | 39.1 | 2.33 |
| 22.0 | 0.000 | 0.000 | 0.000 | 0.000 | 0.000 | 0.004 | 0.000 | 0.000 | 0.000 | 0.000 | 0.000 | 83.3 | 2.66 |
| 22.2 | 0.000 | 0.000 | 0.000 | 0.000 | 0.000 | 0.075 | 0.000 | 0.000 | 0.000 | 0.000 | 0.000 | 302 | 9.63 |
| 22.4 | 0.000 | 0.000 | 0.001 | 0.000 | 0.000 | 0.290 | 0.000 | 0.000 | 0.000 | 0.000 | 0.000 | 806 | 25.7 |
| 22.6 | 0.000 | 0.000 | 0.002 | 0.001 | 0.000 | 0.643 | 0.000 | 0.000 | 0.000 | 0.000 | 0.000 | 1730 | 55.2 |
| 22.8 | 0.000 | 0.000 | 0.006 | 0.002 | 0.000 | 1.651 | 0.000 | 0.000 | 0.000 | 0.000 | 0.000 | 2760 | 88.2 |
| 23.0 | 0.000 | 0.000 | 0.008 | 0.003 | 0.000 | 2.023 | 0.000 | 0.000 | 0.000 | 0.000 | 0.000 | 2930 | 93.6 |
| 23.2 | 0.000 | 0.000 | 0.004 | 0.001 | 0.000 | 0.853 | 0.000 | 0.000 | 0.000 | 0.000 | 0.000 | 1930 | 61.6 |
| 23.4 | 0.000 | 0.000 | 0.000 | 0.000 | 0.000 | 0.096 | 0.000 | 0.000 | 0.000 | 0.000 | 0.000 | 761 | 24.3 |
| 23.6 | 0.000 | 0.000 | 0.000 | 0.000 | 0.000 | 0.002 | 0.000 | 0.000 | 0.000 | 0.000 | 0.000 | 176 | 5.61 |
| 29.0 | 0.001 | 0.000 | 0.000 | 0.000 | 0.000 | 0.000 | 0.000 | 0.000 | 0.000 | 0.000 | 0.000 | 29.1 | 1.16 |
| 29.2 | 0.029 | 0.000 | 0.000 | 0.000 | 0.000 | 0.000 | 0.000 | 0.000 | 0.000 | 0.000 | 0.000 | 91.5 | 3.64 |
| 29.4 | 0.119 | 0.000 | 0.000 | 0.000 | 0.000 | 0.000 | 0.000 | 0.000 | 0.000 | 0.000 | 0.000 | 164 | 6.52 |
| 29.6 | 0.127 | 0.000 | 0.000 | 0.000 | 0.000 | 0.000 | 0.000 | 0.000 | 0.000 | 0.000 | 0.000 | 169 | 6.72 |
| 29.8 | 0.036 | 0.000 | 0.000 | 0.000 | 0.000 | 0.000 | 0.000 | 0.000 | 0.000 | 0.000 | 0.000 | 100 | 3.97 |
| 30.0 | 0.002 | 0.000 | 0.000 | 0.000 | 0.000 | 0.000 | 0.000 | 0.000 | 0.000 | 0.000 | 0.000 | 33.8 | 1.34 |

The peaks at 1.5 keV are below. A peak's place in LAK is the energy that has the same share of the electrons above it.

| Phase | Binding energy (eV) | In LAK (eV) | Height (b/eV per atom) | Made of |
| --- | --- | --- | --- | --- |
| F2-2 | 1.7 ± <0.1 | 1.7 | 1640 | Br p 66%, Au d 16%, Ag d 16% |
| F2-2 | 12.2 ± 0.2 | 12.4 | 229 | K p 93% |
| F2-2 | 14.3 ± 0.1 | 14.4 | 1550 | Br s 98% |
| F2-2 | 22.9 ± 0.2 | 23.1 | 3010 | Y p 100% |
| F2-2 | 29.5 ± 0.5 | 30.0 | 178 | K s 100% |

### YBr3, a competing phase

In r²SCAN, on a 5×5×4 mesh, the highest filled level is at -1.0643 eV. The settings and the last cycles are below, and then, as a sample of VASP's projections, those of the highest filled band at the first k-point. The atoms are 6 Br, 2 Y, in that order.

```
ENCUT = 500
ISMEAR = 0
SIGMA = 0.03
METAGGA = R2SCAN
LORBIT = 1
RWIGS = 1.2 1.45

       N       E                     dE             d eps       ncg     rms          rms(c)
DAV:   8    -0.137460166097E+03    0.86065E-05   -0.98347E-06  2752   0.161E-02    0.193E-01
DAV:   9    -0.137460162943E+03    0.31540E-05   -0.33772E-05  3584   0.274E-02
   1 F= -.13746016E+03 E0= -.13746016E+03  d E =-.128596E-12

band    32 # energy   -1.06431794 # occ.  2.00000000
ion      s     py     pz     px    dxy    dyz    dz2    dxz  x2-y2  fy3x2   fxyz   fyz2    fz3   fxz2   fzx2    fx3    tot
    1  0.000  0.001  0.107  0.000  0.000  0.000  0.000  0.000  0.000  0.000  0.000  0.000  0.000  0.000  0.000  0.000  0.108
    2  0.000  0.000  0.107  0.000  0.000  0.000  0.000  0.000  0.000  0.000  0.000  0.000  0.000  0.000  0.000  0.000  0.108
    3  0.000  0.000  0.107  0.001  0.000  0.000  0.000  0.000  0.000  0.000  0.000  0.000  0.000  0.000  0.000  0.000  0.108
    4  0.000  0.001  0.107  0.000  0.000  0.000  0.000  0.000  0.000  0.000  0.000  0.000  0.000  0.000  0.000  0.000  0.108
    5  0.000  0.000  0.107  0.001  0.000  0.000  0.000  0.000  0.000  0.000  0.000  0.000  0.000  0.000  0.000  0.000  0.108
    6  0.000  0.000  0.107  0.000  0.000  0.000  0.000  0.000  0.000  0.000  0.000  0.000  0.000  0.000  0.000  0.000  0.108
    7  0.000  0.000  0.002  0.000  0.000  0.000  0.000  0.000  0.000  0.000  0.000  0.000  0.002  0.000  0.000  0.003  0.006
    8  0.000  0.000  0.002  0.000  0.000  0.000  0.000  0.000  0.000  0.000  0.000  0.000  0.002  0.000  0.000  0.003  0.006
tot    0.001  0.002  0.644  0.002  0.000  0.000  0.001  0.000  0.000  0.000  0.000  0.000  0.004  0.000  0.000  0.005  0.658
```

In LAK, on a 5×5×4 mesh, the highest filled level is at -1.0303 eV. The settings and the last cycles are below, and then, as a sample of VASP's projections, those of the highest filled band at the first k-point. The atoms are 6 Br, 2 Y, in that order.

```
ENCUT = 500
ISMEAR = 0
SIGMA = 0.03
METAGGA = LAK
LORBIT = 1
RWIGS = 1.2 1.45

       N       E                     dE             d eps       ncg     rms          rms(c)
DAV:   8     0.120686804885E+03    0.16097E-04   -0.60461E-06  2752   0.166E-02    0.817E-03
DAV:   9     0.120686810562E+03    0.56767E-05   -0.13652E-06  2752   0.713E-03
   1 F= 0.12068681E+03 E0= 0.12068681E+03  d E =-.593079E-26

band    32 # energy   -1.03032470 # occ.  2.00000000
ion      s     py     pz     px    dxy    dyz    dz2    dxz  x2-y2  fy3x2   fxyz   fyz2    fz3   fxz2   fzx2    fx3    tot
    1  0.000  0.001  0.106  0.000  0.000  0.000  0.000  0.000  0.000  0.000  0.000  0.000  0.000  0.000  0.000  0.000  0.107
    2  0.000  0.000  0.106  0.000  0.000  0.000  0.000  0.000  0.000  0.000  0.000  0.000  0.000  0.000  0.000  0.000  0.107
    3  0.000  0.000  0.106  0.001  0.000  0.000  0.000  0.000  0.000  0.000  0.000  0.000  0.000  0.000  0.000  0.000  0.107
    4  0.000  0.001  0.106  0.000  0.000  0.000  0.000  0.000  0.000  0.000  0.000  0.000  0.000  0.000  0.000  0.000  0.107
    5  0.000  0.000  0.106  0.001  0.000  0.000  0.000  0.000  0.000  0.000  0.000  0.000  0.000  0.000  0.000  0.000  0.107
    6  0.000  0.000  0.106  0.000  0.000  0.000  0.000  0.000  0.000  0.000  0.000  0.000  0.000  0.000  0.000  0.000  0.107
    7  0.000  0.000  0.002  0.000  0.000  0.000  0.000  0.000  0.000  0.000  0.000  0.000  0.002  0.000  0.000  0.003  0.006
    8  0.000  0.000  0.002  0.000  0.000  0.000  0.000  0.000  0.000  0.000  0.000  0.000  0.002  0.000  0.000  0.003  0.006
tot    0.001  0.002  0.639  0.002  0.000  0.000  0.001  0.000  0.000  0.000  0.000  0.000  0.004  0.000  0.000  0.005  0.654
```

The filled states of r²SCAN, per eV and atom, summed from VASP's projections with a Gaussian of standard deviation 0.15 eV, and the two spectra in barns per eV and atom, are below. Rows with next to no filled states are left out.

| Binding energy (eV) | Br s | Br p | Br d | Y s | Y p | Y d | Y f | At 1.5 keV | At 6 keV |
| --- | --- | --- | --- | --- | --- | --- | --- | --- | --- |
| -0.2 | 0.000 | 0.018 | 0.000 | 0.000 | 0.000 | 0.000 | 0.000 | 156 | 4.22 |
| 0.0 | 0.000 | 0.221 | 0.000 | 0.000 | 0.001 | 0.002 | 0.002 | 505 | 13.7 |
| 0.2 | 0.001 | 0.904 | 0.001 | 0.000 | 0.005 | 0.011 | 0.006 | 1030 | 27.8 |
| 0.4 | 0.003 | 1.304 | 0.001 | 0.001 | 0.010 | 0.021 | 0.008 | 1400 | 38 |
| 0.6 | 0.003 | 1.158 | 0.002 | 0.001 | 0.014 | 0.025 | 0.007 | 1460 | 39.4 |
| 0.8 | 0.004 | 0.985 | 0.002 | 0.001 | 0.016 | 0.031 | 0.006 | 1330 | 36.1 |
| 1.0 | 0.005 | 0.880 | 0.002 | 0.002 | 0.017 | 0.038 | 0.005 | 1210 | 32.8 |
| 1.2 | 0.005 | 0.830 | 0.002 | 0.002 | 0.017 | 0.048 | 0.004 | 1170 | 31.4 |
| 1.4 | 0.005 | 0.809 | 0.003 | 0.002 | 0.020 | 0.068 | 0.003 | 1210 | 32.5 |
| 1.6 | 0.007 | 1.037 | 0.004 | 0.003 | 0.026 | 0.122 | 0.002 | 1300 | 34.6 |
| 1.8 | 0.006 | 0.955 | 0.004 | 0.003 | 0.023 | 0.118 | 0.001 | 1280 | 34.2 |
| 2.0 | 0.004 | 0.828 | 0.002 | 0.004 | 0.022 | 0.087 | 0.001 | 1170 | 31.3 |
| 2.2 | 0.006 | 0.772 | 0.002 | 0.012 | 0.018 | 0.073 | 0.001 | 1010 | 27.5 |
| 2.4 | 0.009 | 0.551 | 0.002 | 0.029 | 0.006 | 0.036 | 0.001 | 799 | 22.5 |
| 2.6 | 0.007 | 0.442 | 0.001 | 0.035 | 0.001 | 0.017 | 0.000 | 556 | 16.1 |
| 2.8 | 0.002 | 0.167 | 0.001 | 0.014 | 0.000 | 0.006 | 0.000 | 298 | 8.78 |
| 3.0 | 0.000 | 0.016 | 0.000 | 0.001 | 0.000 | 0.001 | 0.000 | 107 | 3.15 |
| 12.8 | 0.005 | 0.000 | 0.000 | 0.000 | 0.000 | 0.000 | 0.000 | 202 | 12 |
| 13.0 | 0.176 | 0.000 | 0.000 | 0.000 | 0.004 | 0.001 | 0.000 | 794 | 47.3 |
| 13.2 | 1.315 | 0.002 | 0.000 | 0.001 | 0.025 | 0.006 | 0.002 | 1780 | 106 |
| 13.4 | 2.324 | 0.004 | 0.000 | 0.003 | 0.035 | 0.014 | 0.002 | 2330 | 139 |
| 13.6 | 1.291 | 0.002 | 0.000 | 0.005 | 0.013 | 0.007 | 0.001 | 1840 | 110 |
| 13.8 | 0.391 | 0.001 | 0.000 | 0.003 | 0.002 | 0.001 | 0.000 | 925 | 55.4 |
| 14.0 | 0.061 | 0.000 | 0.000 | 0.001 | 0.000 | 0.000 | 0.000 | 309 | 18.5 |
| 14.2 | 0.003 | 0.000 | 0.000 | 0.000 | 0.000 | 0.000 | 0.000 | 69 | 4.14 |
| 21.4 | 0.000 | 0.000 | 0.000 | 0.000 | 0.001 | 0.000 | 0.000 | 262 | 8.38 |
| 21.6 | 0.000 | 0.000 | 0.000 | 0.000 | 0.104 | 0.000 | 0.000 | 1230 | 39.3 |
| 21.8 | 0.004 | 0.002 | 0.000 | 0.000 | 1.405 | 0.000 | 0.000 | 3160 | 101 |
| 22.0 | 0.015 | 0.006 | 0.001 | 0.000 | 3.602 | 0.000 | 0.000 | 4450 | 142 |
| 22.2 | 0.009 | 0.003 | 0.000 | 0.000 | 1.765 | 0.000 | 0.000 | 3430 | 110 |
| 22.4 | 0.001 | 0.000 | 0.000 | 0.000 | 0.164 | 0.000 | 0.000 | 1450 | 46.4 |
| 22.6 | 0.000 | 0.000 | 0.000 | 0.000 | 0.003 | 0.000 | 0.000 | 337 | 10.8 |

The peaks at 1.5 keV are below. A peak's place in LAK is the energy that has the same share of the electrons above it.

| Phase | Binding energy (eV) | In LAK (eV) | Height (b/eV per atom) | Made of |
| --- | --- | --- | --- | --- |
| YBr3 | 0.5 ± <0.1 | 0.5 | 1470 | Br p 97% |
| YBr3 | 1.7 ± <0.1 | 1.7 | 1310 | Br p 91% |
| YBr3 | 13.4 ± <0.1 | 13.4 | 2330 | Br s 98% |
| YBr3 | 22.0 ± 0.2 | 22.2 | 4450 | Y p 100% |

### AgAuBr4, a competing phase

In r²SCAN, on a 7×4×3 mesh, the highest filled level is at 1.4305 eV. The settings and the last cycles are below, and then, as a sample of VASP's projections, those of the highest filled band at the first k-point. The atoms are 8 Br, 2 Ag, 2 Au, in that order.

```
ENCUT = 500
ISMEAR = 0
SIGMA = 0.03
METAGGA = R2SCAN
LORBIT = 1
RWIGS = 1.2 1.45 1.36

       N       E                     dE             d eps       ncg     rms          rms(c)
DAV:   6    -0.248211798498E+03   -0.10448E-04   -0.65599E-04 11484   0.370E-01    0.368E-02
DAV:   7    -0.248211809314E+03   -0.10816E-04   -0.74615E-05  7594   0.716E-02
   1 F= -.24821181E+03 E0= -.24821181E+03  d E =-.420182E-15

band    66 # energy    1.24596647 # occ.  2.00000000
ion      s     py     pz     px    dxy    dyz    dz2    dxz  x2-y2  fy3x2   fxyz   fyz2    fz3   fxz2   fzx2    fx3    tot
    1  0.000  0.004  0.026  0.011  0.000  0.000  0.000  0.000  0.000  0.000  0.000  0.000  0.000  0.000  0.000  0.000  0.041
    2  0.000  0.004  0.026  0.011  0.000  0.000  0.000  0.000  0.000  0.000  0.000  0.000  0.000  0.000  0.000  0.000  0.041
    3  0.001  0.000  0.008  0.063  0.000  0.000  0.000  0.000  0.000  0.000  0.000  0.000  0.000  0.000  0.000  0.000  0.073
    4  0.001  0.000  0.008  0.063  0.000  0.000  0.000  0.000  0.000  0.000  0.000  0.000  0.000  0.000  0.000  0.000  0.073
    5  0.001  0.000  0.008  0.063  0.000  0.000  0.000  0.000  0.000  0.000  0.000  0.000  0.000  0.000  0.000  0.000  0.073
    6  0.000  0.004  0.026  0.011  0.000  0.000  0.000  0.000  0.000  0.000  0.000  0.000  0.000  0.000  0.000  0.000  0.041
    7  0.000  0.004  0.026  0.011  0.000  0.000  0.000  0.000  0.000  0.000  0.000  0.000  0.000  0.000  0.000  0.000  0.041
    8  0.001  0.000  0.008  0.063  0.000  0.000  0.000  0.000  0.000  0.000  0.000  0.000  0.000  0.000  0.000  0.000  0.073
    9  0.000  0.000  0.000  0.000  0.000  0.000  0.001  0.045  0.107  0.000  0.000  0.000  0.000  0.000  0.000  0.000  0.155
   10  0.000  0.000  0.000  0.000  0.000  0.000  0.001  0.045  0.107  0.000  0.000  0.000  0.000  0.000  0.000  0.000  0.155
   11  0.001  0.000  0.000  0.000  0.000  0.002  0.000  0.001  0.003  0.000  0.000  0.000  0.000  0.000  0.000  0.000  0.007
   12  0.001  0.000  0.000  0.000  0.000  0.002  0.000  0.001  0.003  0.000  0.000  0.000  0.000  0.000  0.000  0.000  0.007
tot    0.006  0.020  0.136  0.295  0.001  0.004  0.003  0.092  0.221  0.000  0.000  0.000  0.000  0.000  0.000  0.000  0.779
```

In LAK, on a 7×4×3 mesh, the highest filled level is at 1.5203 eV. The settings and the last cycles are below, and then, as a sample of VASP's projections, those of the highest filled band at the first k-point. The atoms are 8 Br, 2 Ag, 2 Au, in that order.

```
ENCUT = 500
ISMEAR = 0
SIGMA = 0.03
METAGGA = LAK
LORBIT = 1
RWIGS = 1.2 1.45 1.36

       N       E                     dE             d eps       ncg     rms          rms(c)
DAV:   9     0.306884178505E+03   -0.12260E-04   -0.97525E-06  4215   0.386E-02    0.146E-02
DAV:  10     0.306884180286E+03    0.17807E-05   -0.46645E-06  3956   0.351E-02
   1 F= 0.30688418E+03 E0= 0.30688418E+03  d E =-.768951E-20

band    66 # energy    1.32860075 # occ.  2.00000000
ion      s     py     pz     px    dxy    dyz    dz2    dxz  x2-y2  fy3x2   fxyz   fyz2    fz3   fxz2   fzx2    fx3    tot
    1  0.000  0.004  0.025  0.010  0.000  0.000  0.000  0.000  0.000  0.000  0.000  0.000  0.000  0.000  0.000  0.000  0.040
    2  0.000  0.004  0.025  0.010  0.000  0.000  0.000  0.000  0.000  0.000  0.000  0.000  0.000  0.000  0.000  0.000  0.040
    3  0.001  0.001  0.009  0.062  0.000  0.000  0.000  0.000  0.000  0.000  0.000  0.000  0.000  0.000  0.000  0.000  0.072
    4  0.001  0.001  0.009  0.062  0.000  0.000  0.000  0.000  0.000  0.000  0.000  0.000  0.000  0.000  0.000  0.000  0.072
    5  0.001  0.001  0.009  0.062  0.000  0.000  0.000  0.000  0.000  0.000  0.000  0.000  0.000  0.000  0.000  0.000  0.072
    6  0.000  0.004  0.025  0.010  0.000  0.000  0.000  0.000  0.000  0.000  0.000  0.000  0.000  0.000  0.000  0.000  0.040
    7  0.000  0.004  0.025  0.010  0.000  0.000  0.000  0.000  0.000  0.000  0.000  0.000  0.000  0.000  0.000  0.000  0.040
    8  0.001  0.001  0.009  0.062  0.000  0.000  0.000  0.000  0.000  0.000  0.000  0.000  0.000  0.000  0.000  0.000  0.072
    9  0.000  0.001  0.000  0.000  0.000  0.000  0.002  0.047  0.111  0.000  0.000  0.000  0.000  0.000  0.000  0.000  0.160
   10  0.000  0.001  0.000  0.000  0.000  0.000  0.002  0.047  0.111  0.000  0.000  0.000  0.000  0.000  0.000  0.000  0.160
   11  0.001  0.000  0.000  0.000  0.000  0.002  0.000  0.001  0.003  0.000  0.000  0.000  0.000  0.000  0.000  0.000  0.007
   12  0.001  0.000  0.000  0.000  0.000  0.002  0.000  0.001  0.003  0.000  0.000  0.000  0.000  0.000  0.000  0.000  0.007
tot    0.006  0.020  0.135  0.288  0.001  0.003  0.004  0.095  0.228  0.000  0.000  0.000  0.000  0.000  0.000  0.000  0.781
```

The filled states of r²SCAN, per eV and atom, summed from VASP's projections with a Gaussian of standard deviation 0.15 eV, and the two spectra in barns per eV and atom, are below. Rows with next to no filled states are left out.

| Binding energy (eV) | Br s | Br p | Br d | Ag s | Ag p | Ag d | Au s | Au p | Au d | At 1.5 keV | At 6 keV |
| --- | --- | --- | --- | --- | --- | --- | --- | --- | --- | --- | --- |
| -0.4 | 0.000 | 0.000 | 0.000 | 0.000 | 0.000 | 0.000 | 0.000 | 0.000 | 0.000 | 46.2 | 0.892 |
| -0.2 | 0.000 | 0.015 | 0.000 | 0.000 | 0.000 | 0.012 | 0.000 | 0.000 | 0.001 | 211 | 4.05 |
| 0.0 | 0.001 | 0.140 | 0.000 | 0.000 | 0.000 | 0.115 | 0.000 | 0.000 | 0.010 | 581 | 11.1 |
| 0.2 | 0.002 | 0.384 | 0.001 | 0.000 | 0.001 | 0.327 | 0.000 | 0.001 | 0.023 | 1000 | 18.9 |
| 0.4 | 0.003 | 0.408 | 0.002 | 0.000 | 0.002 | 0.372 | 0.000 | 0.001 | 0.023 | 1150 | 21.9 |
| 0.6 | 0.003 | 0.268 | 0.001 | 0.000 | 0.002 | 0.259 | 0.000 | 0.001 | 0.020 | 1020 | 20.3 |
| 0.8 | 0.002 | 0.222 | 0.001 | 0.000 | 0.002 | 0.123 | 0.001 | 0.001 | 0.035 | 956 | 21.6 |
| 1.0 | 0.002 | 0.465 | 0.001 | 0.001 | 0.004 | 0.123 | 0.004 | 0.004 | 0.096 | 1170 | 29 |
| 1.2 | 0.003 | 0.644 | 0.001 | 0.001 | 0.009 | 0.207 | 0.006 | 0.006 | 0.124 | 1510 | 37.2 |
| 1.4 | 0.004 | 0.637 | 0.001 | 0.001 | 0.013 | 0.298 | 0.007 | 0.005 | 0.110 | 1780 | 41.3 |
| 1.6 | 0.004 | 0.581 | 0.001 | 0.002 | 0.014 | 0.417 | 0.005 | 0.005 | 0.101 | 2030 | 43 |
| 1.8 | 0.004 | 0.486 | 0.001 | 0.004 | 0.011 | 0.647 | 0.005 | 0.007 | 0.091 | 2330 | 44.7 |
| 2.0 | 0.004 | 0.397 | 0.002 | 0.007 | 0.008 | 0.943 | 0.006 | 0.009 | 0.091 | 2540 | 46.1 |
| 2.2 | 0.004 | 0.358 | 0.002 | 0.010 | 0.008 | 0.835 | 0.005 | 0.009 | 0.104 | 2490 | 45.5 |
| 2.4 | 0.004 | 0.360 | 0.002 | 0.010 | 0.008 | 0.625 | 0.005 | 0.009 | 0.119 | 2280 | 44.6 |
| 2.6 | 0.006 | 0.392 | 0.002 | 0.014 | 0.007 | 0.497 | 0.006 | 0.011 | 0.156 | 2160 | 46 |
| 2.8 | 0.007 | 0.426 | 0.003 | 0.020 | 0.005 | 0.480 | 0.007 | 0.011 | 0.206 | 2130 | 49 |
| 3.0 | 0.007 | 0.402 | 0.003 | 0.021 | 0.004 | 0.425 | 0.013 | 0.011 | 0.227 | 2090 | 51.4 |
| 3.2 | 0.007 | 0.398 | 0.002 | 0.017 | 0.004 | 0.314 | 0.022 | 0.015 | 0.271 | 2010 | 53.2 |
| 3.4 | 0.007 | 0.420 | 0.002 | 0.010 | 0.004 | 0.223 | 0.030 | 0.024 | 0.316 | 1870 | 52.7 |
| 3.6 | 0.007 | 0.454 | 0.002 | 0.008 | 0.004 | 0.167 | 0.022 | 0.031 | 0.251 | 1620 | 46.7 |
| 3.8 | 0.005 | 0.446 | 0.002 | 0.008 | 0.004 | 0.141 | 0.010 | 0.031 | 0.127 | 1240 | 35.5 |
| 4.0 | 0.002 | 0.272 | 0.001 | 0.006 | 0.003 | 0.070 | 0.004 | 0.019 | 0.055 | 914 | 27.1 |
| 4.2 | 0.001 | 0.086 | 0.001 | 0.002 | 0.001 | 0.016 | 0.001 | 0.005 | 0.097 | 1040 | 34.4 |
| 4.4 | 0.001 | 0.120 | 0.003 | 0.002 | 0.001 | 0.016 | 0.001 | 0.002 | 0.598 | 1630 | 57.3 |
| 4.6 | 0.001 | 0.191 | 0.004 | 0.005 | 0.002 | 0.025 | 0.002 | 0.002 | 0.931 | 1900 | 67.1 |
| 4.8 | 0.001 | 0.088 | 0.002 | 0.004 | 0.001 | 0.011 | 0.001 | 0.001 | 0.382 | 1370 | 48.5 |
| 5.0 | 0.000 | 0.017 | 0.000 | 0.001 | 0.000 | 0.002 | 0.000 | 0.000 | 0.068 | 805 | 28.6 |
| 5.2 | 0.002 | 0.051 | 0.002 | 0.001 | 0.001 | 0.003 | 0.002 | 0.000 | 0.207 | 835 | 29.8 |
| 5.4 | 0.006 | 0.137 | 0.005 | 0.004 | 0.002 | 0.008 | 0.010 | 0.000 | 0.466 | 1150 | 41.3 |
| 5.6 | 0.016 | 0.190 | 0.005 | 0.004 | 0.001 | 0.006 | 0.042 | 0.000 | 0.344 | 1320 | 47.8 |
| 5.8 | 0.027 | 0.271 | 0.006 | 0.002 | 0.001 | 0.006 | 0.076 | 0.000 | 0.301 | 1410 | 51.3 |
| 6.0 | 0.027 | 0.288 | 0.008 | 0.002 | 0.001 | 0.007 | 0.047 | 0.000 | 0.488 | 1410 | 50.8 |
| 6.2 | 0.014 | 0.164 | 0.005 | 0.001 | 0.001 | 0.004 | 0.011 | 0.000 | 0.353 | 1050 | 37.6 |
| 6.4 | 0.002 | 0.027 | 0.001 | 0.000 | 0.000 | 0.001 | 0.001 | 0.000 | 0.062 | 493 | 17.6 |
| 6.6 | 0.000 | 0.001 | 0.000 | 0.000 | 0.000 | 0.000 | 0.000 | 0.000 | 0.002 | 136 | 4.85 |
| 14.4 | 0.033 | 0.000 | 0.000 | 0.000 | 0.000 | 0.000 | 0.000 | 0.000 | 0.000 | 336 | 20 |
| 14.6 | 0.463 | 0.001 | 0.000 | 0.000 | 0.001 | 0.001 | 0.000 | 0.004 | 0.007 | 965 | 57.4 |
| 14.8 | 1.491 | 0.004 | 0.000 | 0.001 | 0.002 | 0.003 | 0.001 | 0.012 | 0.025 | 1630 | 97.1 |
| 15.0 | 1.395 | 0.003 | 0.000 | 0.002 | 0.002 | 0.003 | 0.002 | 0.011 | 0.021 | 1710 | 102 |
| 15.2 | 0.674 | 0.003 | 0.000 | 0.001 | 0.001 | 0.001 | 0.010 | 0.003 | 0.009 | 1270 | 76 |
| 15.4 | 0.542 | 0.003 | 0.000 | 0.001 | 0.001 | 0.001 | 0.017 | 0.000 | 0.008 | 808 | 48.3 |
| 15.6 | 0.255 | 0.002 | 0.000 | 0.001 | 0.000 | 0.000 | 0.008 | 0.000 | 0.003 | 442 | 26.5 |
| 15.8 | 0.042 | 0.000 | 0.000 | 0.000 | 0.000 | 0.000 | 0.001 | 0.000 | 0.001 | 176 | 10.5 |
| 16.0 | 0.002 | 0.000 | 0.000 | 0.000 | 0.000 | 0.000 | 0.000 | 0.000 | 0.000 | 44.8 | 2.68 |

The peaks at 1.5 keV are below. A peak's place in LAK is the energy that has the same share of the electrons above it.

| Phase | Binding energy (eV) | In LAK (eV) | Height (b/eV per atom) | Made of |
| --- | --- | --- | --- | --- |
| AgAuBr4 | 0.4 ± <0.1 | 0.4 | 1150 | Ag d 57%, Br p 37% |
| AgAuBr4 | 2.1 ± <0.1 | 2.1 | 2550 | Ag d 68%, Br p 20%, Au d 11% |
| AgAuBr4 | 4.6 ± <0.1 | 4.6 | 1900 | Au d 89% |
| AgAuBr4 | 5.9 ± 0.1 | 5.8 | 1440 | Au d 72%, Br p 21% |
| AgAuBr4 | 14.9 ± <0.1 | 14.9 | 1760 | Br s 96% |

### AgBr, a competing phase

In r²SCAN, on a 8×8×8 mesh, the highest filled level is at 2.8658 eV. The settings and the last cycles are below, and then, as a sample of VASP's projections, those of the highest filled band at the first k-point. The atoms are 1 Br, 1 Ag, in that order.

```
ENCUT = 500
ISMEAR = 0
SIGMA = 0.03
METAGGA = R2SCAN
LORBIT = 1
RWIGS = 1.2 1.45

       N       E                     dE             d eps       ncg     rms          rms(c)
DAV:   6    -0.334239819465E+02   -0.94014E-05   -0.39815E-05  1436   0.502E-02    0.700E-03
DAV:   7    -0.334239819556E+02   -0.90704E-08   -0.16109E-06   900   0.271E-02
   1 F= -.33423982E+02 E0= -.33423982E+02  d E =-.326514E-13

band    13 # energy    0.86432377 # occ.  2.00000000
ion      s     py     pz     px    dxy    dyz    dz2    dxz  x2-y2  fy3x2   fxyz   fyz2    fz3   fxz2   fzx2    fx3    tot
    1  0.000  0.206  0.206  0.213  0.000  0.000  0.000  0.000  0.000  0.000  0.000  0.000  0.000  0.000  0.000  0.000  0.625
    2  0.000  0.007  0.007  0.007  0.000  0.000  0.000  0.000  0.000  0.002  0.000  0.001  0.004  0.002  0.000  0.003  0.032
tot    0.000  0.213  0.213  0.220  0.000  0.000  0.000  0.000  0.000  0.002  0.000  0.001  0.004  0.002  0.000  0.003  0.657
```

In LAK, on a 8×8×8 mesh, the highest filled level is at 3.0186 eV. The settings and the last cycles are below, and then, as a sample of VASP's projections, those of the highest filled band at the first k-point. The atoms are 1 Br, 1 Ag, in that order.

```
ENCUT = 500
ISMEAR = 0
SIGMA = 0.03
METAGGA = LAK
LORBIT = 1
RWIGS = 1.2 1.45

       N       E                     dE             d eps       ncg     rms          rms(c)
DAV:   8     0.455902131444E+02   -0.30258E-05   -0.81913E-06  1548   0.520E-02    0.202E-03
DAV:   9     0.455902128577E+02   -0.28670E-06   -0.87755E-07   796   0.187E-02
   1 F= 0.45590213E+02 E0= 0.45590213E+02  d E =-.444333E-25

band    13 # energy    1.02931191 # occ.  2.00000000
ion      s     py     pz     px    dxy    dyz    dz2    dxz  x2-y2  fy3x2   fxyz   fyz2    fz3   fxz2   fzx2    fx3    tot
    1  0.000  0.103  0.105  0.415  0.000  0.000  0.000  0.000  0.000  0.000  0.000  0.000  0.000  0.000  0.000  0.000  0.623
    2 -0.000  0.003  0.003  0.013  0.000  0.000  0.000  0.000  0.000  0.001  0.000  0.001  0.002  0.003  0.000  0.005  0.031
tot    0.000  0.106  0.108  0.428  0.000  0.000  0.000  0.000  0.000  0.001  0.000  0.001  0.002  0.003  0.000  0.005  0.655
```

The filled states of r²SCAN, per eV and atom, summed from VASP's projections with a Gaussian of standard deviation 0.15 eV, and the two spectra in barns per eV and atom, are below. Rows with next to no filled states are left out.

| Binding energy (eV) | Br s | Br p | Br d | Ag s | Ag p | Ag d | At 1.5 keV | At 6 keV |
| --- | --- | --- | --- | --- | --- | --- | --- | --- |
| -0.4 | 0.000 | 0.001 | 0.000 | 0.000 | 0.000 | 0.001 | 54.4 | 0.906 |
| -0.2 | 0.000 | 0.023 | 0.000 | 0.000 | 0.000 | 0.028 | 199 | 3.32 |
| 0.0 | 0.000 | 0.114 | 0.000 | 0.000 | 0.001 | 0.137 | 480 | 7.99 |
| 0.2 | 0.001 | 0.210 | 0.001 | 0.000 | 0.003 | 0.261 | 835 | 13.9 |
| 0.4 | 0.003 | 0.306 | 0.001 | 0.002 | 0.009 | 0.422 | 1120 | 18.5 |
| 0.6 | 0.003 | 0.296 | 0.002 | 0.004 | 0.010 | 0.413 | 1190 | 19.8 |
| 0.8 | 0.002 | 0.247 | 0.002 | 0.005 | 0.010 | 0.332 | 1160 | 19.2 |
| 1.0 | 0.004 | 0.217 | 0.002 | 0.007 | 0.011 | 0.347 | 1240 | 20.2 |
| 1.2 | 0.008 | 0.279 | 0.004 | 0.013 | 0.019 | 0.567 | 1430 | 23 |
| 1.4 | 0.008 | 0.289 | 0.004 | 0.015 | 0.018 | 0.551 | 1550 | 24.7 |
| 1.6 | 0.006 | 0.243 | 0.003 | 0.012 | 0.014 | 0.472 | 1770 | 27.3 |
| 1.8 | 0.009 | 0.272 | 0.003 | 0.014 | 0.017 | 0.747 | 2550 | 37 |
| 2.0 | 0.014 | 0.338 | 0.004 | 0.039 | 0.019 | 1.601 | 4030 | 54.8 |
| 2.2 | 0.010 | 0.279 | 0.003 | 0.051 | 0.013 | 2.489 | 5780 | 74 |
| 2.4 | 0.007 | 0.122 | 0.004 | 0.019 | 0.006 | 3.572 | 7060 | 86.3 |
| 2.6 | 0.005 | 0.060 | 0.007 | 0.004 | 0.004 | 3.950 | 6670 | 79.8 |
| 2.8 | 0.002 | 0.062 | 0.005 | 0.002 | 0.004 | 1.799 | 4470 | 53.6 |
| 3.0 | 0.000 | 0.083 | 0.002 | 0.001 | 0.005 | 0.484 | 2260 | 28.4 |
| 3.2 | 0.000 | 0.126 | 0.002 | 0.002 | 0.007 | 0.310 | 1340 | 19 |
| 3.4 | 0.001 | 0.269 | 0.002 | 0.004 | 0.016 | 0.473 | 1390 | 21.8 |
| 3.6 | 0.001 | 0.355 | 0.003 | 0.006 | 0.021 | 0.550 | 1820 | 29.6 |
| 3.8 | 0.002 | 0.534 | 0.003 | 0.009 | 0.028 | 0.773 | 2400 | 39.5 |
| 4.0 | 0.002 | 0.764 | 0.002 | 0.012 | 0.038 | 1.053 | 2780 | 46.6 |
| 4.2 | 0.002 | 0.737 | 0.001 | 0.021 | 0.035 | 0.948 | 2530 | 43.7 |
| 4.4 | 0.002 | 0.439 | 0.001 | 0.035 | 0.026 | 0.362 | 1810 | 33.6 |
| 4.6 | 0.003 | 0.422 | 0.000 | 0.065 | 0.019 | 0.234 | 1230 | 25.5 |
| 4.8 | 0.002 | 0.382 | 0.000 | 0.076 | 0.012 | 0.197 | 880 | 19.7 |
| 5.0 | 0.001 | 0.205 | 0.000 | 0.050 | 0.004 | 0.092 | 554 | 12.9 |
| 5.2 | 0.000 | 0.084 | 0.000 | 0.023 | 0.001 | 0.033 | 270 | 6.5 |
| 5.4 | 0.000 | 0.017 | 0.000 | 0.005 | 0.000 | 0.006 | 97.7 | 2.41 |
| 5.6 | 0.000 | 0.001 | 0.000 | 0.000 | 0.000 | 0.000 | 24.8 | 0.624 |
| 14.6 | 0.005 | 0.000 | 0.000 | 0.000 | 0.000 | 0.000 | 184 | 10.9 |
| 14.8 | 0.183 | 0.000 | 0.000 | 0.000 | 0.001 | 0.002 | 665 | 39.6 |
| 15.0 | 1.158 | 0.000 | 0.000 | 0.003 | 0.008 | 0.012 | 1350 | 80.5 |
| 15.2 | 1.553 | 0.000 | 0.000 | 0.008 | 0.011 | 0.013 | 1570 | 93.6 |
| 15.4 | 0.639 | 0.000 | 0.000 | 0.007 | 0.004 | 0.003 | 1080 | 64.5 |
| 15.6 | 0.139 | 0.000 | 0.000 | 0.003 | 0.001 | 0.000 | 459 | 27.5 |
| 15.8 | 0.013 | 0.000 | 0.000 | 0.000 | 0.000 | 0.000 | 126 | 7.59 |

The peaks at 1.5 keV are below. A peak's place in LAK is the energy that has the same share of the electrons above it.

| Phase | Binding energy (eV) | In LAK (eV) | Height (b/eV per atom) | Made of |
| --- | --- | --- | --- | --- |
| AgBr | 2.5 ± <0.1 | 2.5 | 7130 | Ag d 98% |
| AgBr | 4.0 ± 0.1 | 3.9 | 2780 | Ag d 69%, Br p 30% |
| AgBr | 15.2 ± <0.1 | 15.2 | 1570 | Br s 98% |

### Au, a competing phase

In r²SCAN, on a 16×16×16 mesh, the Fermi level is at 8.4047 eV. The settings and the last cycles are below, and then, as a sample of VASP's projections, those of the highest filled band at the first k-point. The atoms are 1 Au, in that order.

```
ENCUT = 500
ISMEAR = 0
SIGMA = 0.1
METAGGA = R2SCAN
LORBIT = 1
RWIGS = 1.36

       N       E                     dE             d eps       ncg     rms          rms(c)
DAV:   6    -0.498871970980E+02   -0.29542E-05   -0.63013E-07  5930   0.192E-02    0.152E-03
DAV:   7    -0.498871971951E+02   -0.97067E-07   -0.12618E-07  3438   0.574E-03
   1 F= -.49887197E+02 E0= -.49886600E+02  d E =-.119536E-02

band    10 # energy    5.03746413 # occ.  2.00000000
ion      s     py     pz     px    dxy    dyz    dz2    dxz  x2-y2  fy3x2   fxyz   fyz2    fz3   fxz2   fzx2    fx3    tot
    1  0.000  0.000  0.000  0.000  0.000  0.000  0.922  0.000  0.011  0.000  0.000  0.000  0.000  0.000  0.000  0.000  0.933
```

In LAK, on a 16×16×16 mesh, the Fermi level is at 8.8358 eV. The settings and the last cycles are below, and then, as a sample of VASP's projections, those of the highest filled band at the first k-point. The atoms are 1 Au, in that order.

```
ENCUT = 500
ISMEAR = 0
SIGMA = 0.1
METAGGA = LAK
LORBIT = 1
RWIGS = 1.36

       N       E                     dE             d eps       ncg     rms          rms(c)
DAV:   6     0.565319766975E+02   -0.15720E-04   -0.30006E-05  7826   0.779E-02    0.438E-03
DAV:   7     0.565319768091E+02    0.11156E-06   -0.20762E-07  3802   0.164E-02
   1 F= 0.56531977E+02 E0= 0.56532601E+02  d E =-.124794E-02

band    10 # energy    5.32888820 # occ.  2.00000000
ion      s     py     pz     px    dxy    dyz    dz2    dxz  x2-y2  fy3x2   fxyz   fyz2    fz3   fxz2   fzx2    fx3    tot
    1  0.000  0.000  0.000  0.000  0.000  0.000  0.934  0.000  0.000  0.000  0.000  0.000  0.000  0.000  0.000  0.000  0.934
```

The filled states of r²SCAN, per eV and atom, summed from VASP's projections with a Gaussian of standard deviation 0.15 eV, and the two spectra in barns per eV and atom, are below. Rows with next to no filled states are left out.

| Binding energy (eV) | Au s | Au p | Au d | Au f | At 1.5 keV | At 6 keV |
| --- | --- | --- | --- | --- | --- | --- |
| -0.4 | 0.000 | 0.000 | 0.001 | 0.000 | 30.7 | 1.31 |
| -0.2 | 0.004 | 0.003 | 0.014 | 0.000 | 118 | 5.04 |
| 0.0 | 0.022 | 0.018 | 0.077 | 0.000 | 286 | 12.2 |
| 0.2 | 0.049 | 0.044 | 0.183 | 0.001 | 437 | 18.7 |
| 0.4 | 0.044 | 0.042 | 0.156 | 0.001 | 435 | 18.6 |
| 0.6 | 0.021 | 0.024 | 0.072 | 0.001 | 339 | 14.5 |
| 0.8 | 0.014 | 0.013 | 0.058 | 0.000 | 346 | 14.4 |
| 1.0 | 0.032 | 0.022 | 0.167 | 0.001 | 511 | 20.7 |
| 1.2 | 0.046 | 0.028 | 0.290 | 0.001 | 647 | 25.9 |
| 1.4 | 0.027 | 0.021 | 0.193 | 0.000 | 672 | 26.4 |
| 1.6 | 0.009 | 0.010 | 0.121 | 0.000 | 1010 | 38.3 |
| 1.8 | 0.011 | 0.009 | 0.552 | 0.001 | 2240 | 83.3 |
| 2.0 | 0.028 | 0.019 | 1.650 | 0.003 | 4070 | 151 |
| 2.2 | 0.022 | 0.017 | 2.299 | 0.004 | 5300 | 195 |
| 2.4 | 0.009 | 0.013 | 1.968 | 0.005 | 5320 | 196 |
| 2.6 | 0.008 | 0.017 | 1.671 | 0.005 | 4750 | 175 |
| 2.8 | 0.011 | 0.020 | 1.398 | 0.005 | 4360 | 161 |
| 3.0 | 0.017 | 0.028 | 1.611 | 0.007 | 4360 | 161 |
| 3.2 | 0.017 | 0.032 | 1.552 | 0.006 | 4540 | 168 |
| 3.4 | 0.021 | 0.039 | 1.767 | 0.008 | 4740 | 176 |
| 3.6 | 0.019 | 0.038 | 1.814 | 0.008 | 4700 | 174 |
| 3.8 | 0.014 | 0.038 | 1.477 | 0.006 | 4400 | 164 |
| 4.0 | 0.023 | 0.050 | 1.419 | 0.006 | 4310 | 161 |
| 4.2 | 0.036 | 0.058 | 1.544 | 0.006 | 4730 | 177 |
| 4.4 | 0.033 | 0.064 | 2.048 | 0.007 | 5460 | 203 |
| 4.6 | 0.031 | 0.062 | 2.290 | 0.007 | 5820 | 217 |
| 4.8 | 0.038 | 0.060 | 1.992 | 0.006 | 5520 | 206 |
| 5.0 | 0.033 | 0.050 | 1.682 | 0.006 | 4950 | 184 |
| 5.2 | 0.022 | 0.045 | 1.590 | 0.006 | 4490 | 167 |
| 5.4 | 0.016 | 0.048 | 1.501 | 0.005 | 4070 | 152 |
| 5.6 | 0.015 | 0.046 | 1.261 | 0.004 | 3600 | 134 |
| 5.8 | 0.022 | 0.039 | 1.060 | 0.003 | 3230 | 121 |
| 6.0 | 0.039 | 0.034 | 1.058 | 0.003 | 3160 | 119 |
| 6.2 | 0.070 | 0.033 | 1.172 | 0.003 | 3310 | 125 |
| 6.4 | 0.112 | 0.035 | 1.261 | 0.003 | 3420 | 131 |
| 6.6 | 0.145 | 0.033 | 1.204 | 0.003 | 3220 | 124 |
| 6.8 | 0.166 | 0.031 | 0.939 | 0.002 | 2640 | 103 |
| 7.0 | 0.162 | 0.025 | 0.560 | 0.001 | 1860 | 74.8 |
| 7.2 | 0.150 | 0.020 | 0.331 | 0.001 | 1170 | 48.9 |
| 7.4 | 0.112 | 0.013 | 0.168 | 0.000 | 677 | 29.7 |
| 7.6 | 0.096 | 0.012 | 0.063 | 0.000 | 363 | 17.3 |
| 7.8 | 0.080 | 0.010 | 0.026 | 0.000 | 193 | 10.3 |
| 8.0 | 0.052 | 0.006 | 0.010 | 0.000 | 114 | 6.82 |
| 8.2 | 0.060 | 0.006 | 0.008 | 0.000 | 83.1 | 5.41 |
| 8.4 | 0.058 | 0.005 | 0.005 | 0.000 | 67.5 | 4.6 |
| 8.6 | 0.040 | 0.003 | 0.002 | 0.000 | 53.8 | 3.8 |
| 8.8 | 0.042 | 0.003 | 0.001 | 0.000 | 44.6 | 3.25 |
| 9.0 | 0.040 | 0.002 | 0.001 | 0.000 | 37.7 | 2.8 |
| 9.2 | 0.028 | 0.001 | 0.000 | 0.000 | 30.3 | 2.29 |
| 9.4 | 0.027 | 0.001 | 0.000 | 0.000 | 23.4 | 1.78 |
| 9.6 | 0.017 | 0.000 | 0.000 | 0.000 | 16.1 | 1.24 |

The peaks at 1.5 keV are below. A peak's place in LAK is the energy that has the same share of the electrons above it.

| Phase | Binding energy (eV) | In LAK (eV) | Height (b/eV per atom) | Made of |
| --- | --- | --- | --- | --- |
| Au | 2.3 ± 0.1 | 2.4 | 5440 | Au d 99% |
| Au | 3.5 ± 0.1 | 3.6 | 4770 | Au d 99% |
| Au | 4.6 ± 0.1 | 4.7 | 5820 | Au d 98% |

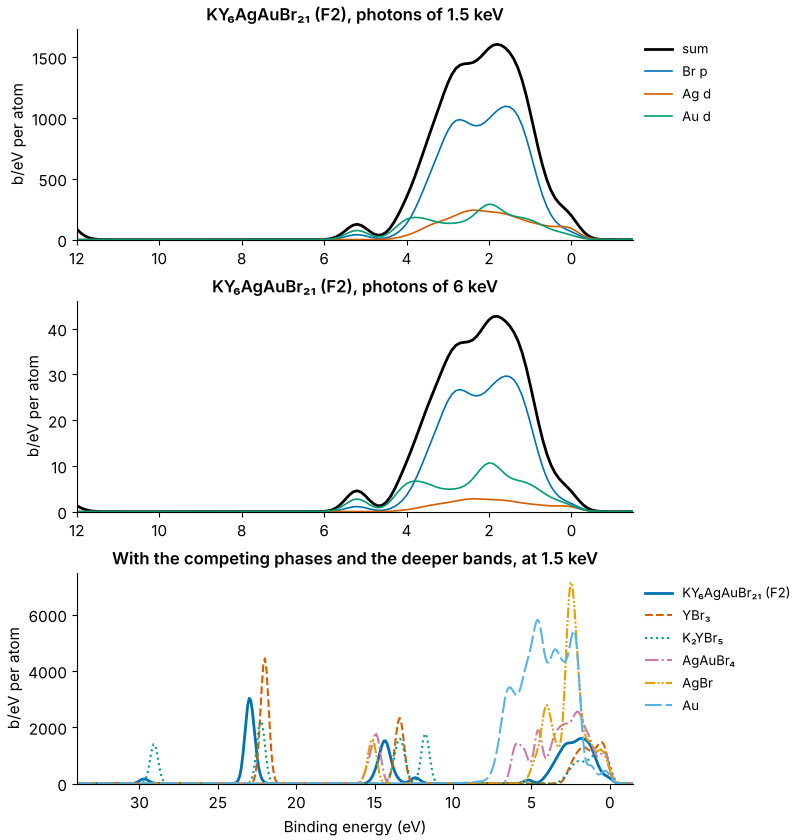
The valence photoemission of KY6AgAuBr21 (F2) in r²SCAN without spin–orbit coupling, by orbital at two photon energies, and beside its competing phases. Each crystal's energies are counted from its own valence top, or Fermi level if it has no gap, and lines are drawn 0.6 eV wide. The first two panels are scaled to the upper band, so a deeper peak may run off them.

### Wall times

Each is the whole time from the start to the converged result. Like runs can differ several times over from one machine to another.

```
VASP, r²SCAN, valence states, KY6AgAuBr21 (F2-1), 60 atoms, 500 eV, 3×3×2 k-points: 56.2 min on 16 virtual CPU cores (AMD EPYC)
VASP, LAK, valence states, KY6AgAuBr21 (F2-1), 60 atoms, 500 eV, 3×3×2 k-points: 51.5 min on 16 virtual CPU cores (AMD EPYC)
VASP, r²SCAN, valence states, KY6AgAuBr21 (F2-2), 60 atoms, 500 eV, 3×3×2 k-points: 65.2 min on 16 virtual CPU cores (AMD EPYC)
VASP, LAK, valence states, KY6AgAuBr21 (F2-2), 60 atoms, 500 eV, 3×3×2 k-points: 53.9 min on 16 virtual CPU cores (AMD EPYC)
VASP, r²SCAN, valence states, YBr3, 8 atoms, 500 eV, 5×5×4 k-points: 2.2 min on 16 virtual CPU cores (AMD EPYC)
VASP, LAK, valence states, YBr3, 8 atoms, 500 eV, 5×5×4 k-points: 2.1 min on 16 virtual CPU cores (AMD EPYC)
VASP, r²SCAN, valence states, AgAuBr4, 12 atoms, 500 eV, 7×4×3 k-points: 3.2 min on 16 virtual CPU cores (AMD EPYC)
VASP, LAK, valence states, AgAuBr4, 12 atoms, 500 eV, 7×4×3 k-points: 4.0 min on 16 virtual CPU cores (AMD EPYC)
VASP, r²SCAN, valence states, AgBr, 2 atoms, 500 eV, 8×8×8 k-points: 0.32 min on 16 virtual CPU cores (AMD EPYC)
VASP, LAK, valence states, AgBr, 2 atoms, 500 eV, 8×8×8 k-points: 0.23 min on 16 virtual CPU cores (AMD EPYC)
VASP, r²SCAN, valence states, Au, 1 atoms, 500 eV, 16×16×16 k-points: 0.32 min on 16 virtual CPU cores (Intel(R) Xeon(R) Processor @ 2.80GHz)
VASP, LAK, valence states, Au, 1 atoms, 500 eV, 16×16×16 k-points: 0.23 min on 16 virtual CPU cores (AMD EPYC)
```

## X-ray absorption at the K edges of KY6AgAuBr21, polymorph F2

At a K edge an X-ray lifts a 1s electron into the empty states that have p character at the same atom. The edge's place follows the atom's charge, and its shape the neighbours' arrangement, so it is a fingerprint of the site that needs no long-range order. An electron-loss spectrum at small angles has the same shape.

The hole pulls those states down, so it is put in. For each absorbing site a supercell is converged in r²SCAN at a cutoff of 450 eV, with the atoms held and one electron taken from that atom's 1s shell. With that density held, many more bands are found on a mesh at least as fine, and VASP sums the dipole transitions into the imaginary permittivity ε₂. It prints that multiplied by the factor CH_AMPLIFICATION, and the cross-section is σ = ωε₂V/c, with V the supercell's volume.

A transition's energy is the cost of making the hole, plus the empty level's own energy, which in a metal is counted from the Fermi level. That holds a constant of the absorber's PAW file, so only differences between crystals have meaning. The absorbing atom can have a fuller PAW file than the others, with its hole or without, so one supercell's energy and count of electrons can differ from one absorbing element to the next. The holes are made on sites that are picked to differ in the ground state's core levels and in neighbours, and each stands for the sites that are most like it in both. Quadrupole transitions, spin–orbit coupling, vibrations, multiplets and the hole's lifetime are left out.

Orderings of polymorph F2: F2-1, P1, 60 atoms, standing for orderings with 68% of the polymorph's weight at 300 K; F2-2, P1, 60 atoms, standing for orderings with 32% of the polymorph's weight at 300 K. Taken as metals: Au.

They made up the lowest mixture of competing phases at 0 K in the learned potential of the structure search. DFT may favour another mixture, so a sample that split could hold other phases, with other spectra.

### KY6AgAuBr21, polymorph F2, ordering F2-1

Within 0.02 Å its space group is P1, and its cell of 60 atoms has these vectors in Å, which fix x, y and z: a₁ = (10.9330, -0.0430, 0.0378); a₂ = (3.0732, 11.8318, 0.0160); a₃ = (1.7049, 1.8060, 15.5399). Each atom's number in VASP's tables for this cell (a supercell has its own), its site and its fractional coordinates are:

(This output is printed above, under “Field gradients at the nuclei of KY6AgAuBr21, polymorph F2”.)

(This table is printed above, under “NMR shieldings of KY6AgAuBr21, polymorph F2”.)

Its holes are made in a supercell of 60 atoms, in which a hole's images lie at least 10.9 Å away. The electron leaves the cell, whose charge a uniform background cancels.

With this electronic permittivity, from r²SCAN for independent particles, the images' energy is 0.419 eV.

```
  frequency dependent      REAL DIELECTRIC FUNCTION (independent particle, no local field effects) density-density
     E(ev)        X           Y           Z
  ------------------------------------------------
    0.000000    3.735763    3.703236    3.773056
```

Only the diagonal is shown and used.

A hole in K1's 1s shell, on a 2×2×1 mesh. The settings with the hole are below, and then the last cycles without it and with it.

```
ENCUT = 450
LREAL = Auto
NBANDS = 252
ISMEAR = 0
SIGMA = 0.03
NELECT = 486.0
METAGGA = R2SCAN
ICORELEVEL = 2
CLNT = 1
CLN = 1
CLL = 0
CLZ = 1

       N       E                     dE             d eps       ncg     rms          rms(c)
DAV:   7    -0.107175855409E+04    0.39045E-03   -0.64983E-03  2355   0.139E-01    0.539E-01
DAV:   8    -0.107175858361E+04   -0.29515E-04   -0.50714E-04  2385   0.551E-02
   1 F= -.10717586E+04 E0= -.10717586E+04  d E =-.828319E-29
the core state eigenenergies are
   1-  1s  -3553.6406  2s   -358.1577  2p   -285.1103

       N       E                     dE             d eps       ncg     rms          rms(c)
DAV:  17    -0.108869059519E+04    0.21034E-03   -0.11773E-03  2505   0.962E-02    0.251E-01
DAV:  18    -0.108869059373E+04    0.14554E-05   -0.45748E-04  2025   0.439E-02
   1 F= -.10886906E+04 E0= -.10886906E+04  d E =-.972712E-11
```

The transitions use 1380 bands on a 3×2×2 mesh, and are amplified 500000 times. These are VASP's rows round the strongest, with the energy in eV on its own scale and ε₂ along xx, yy and zz, cut of the off-diagonal columns, which aren't used:

```
   3530.563934357929      0.073386045068      0.173595099516      0.107429333696
   3530.588699591181      0.089779132792      0.181261338234      0.180525648565
   3530.613464824434      0.109215415114      0.243874267801      0.291658089515
   3530.638230057686      0.122409856685      0.318098729917      0.407976200127
   3530.662995290938      0.130676746308      0.347712150348      0.501128124515
   3530.687760524190      0.152255950723      0.345946188647      0.541125476691
   3530.712525757443      0.188920095464      0.377107994086      0.515624197848
   3530.737290990694      0.204570535647      0.431834862870      0.435688021432
   3530.762056223947      0.175680370882      0.452908646450      0.346493380784
   3530.786821457199      0.129784201384      0.461201466580      0.324939356592
   3530.811586690451      0.099457068583      0.478216694774      0.373798885369
   3530.836351923703      0.101618979395      0.453418381135      0.410290834565
   3530.861117156956      0.150841901188      0.386741402807      0.403044626347
```

In the strongest row the mean of xx, yy and zz is 0.361, so before any further broadening σ = 3530.7 eV × (0.361/500000) × 2011 Å³/(ħc = 1973.3 eV Å) = 0.26 Mb, as 1 Å² is 100 Mb. The table's scale differs from the bands' by a constant, and on theirs that row is at 6.50 eV.

With the PAW file's arbitrary constant, the hole changes the energy by (-1088.691) − (-1071.759) = -16.932 eV, and the lowest empty level is at 3.169 eV. So on the scale with that constant, which isn't the photon's energy, the transitions begin at -13.763 eV. This site stands for K1.

A hole in K2's 1s shell, on a 2×2×1 mesh. The settings with the hole are below, and then the last cycles without it and with it.

```
ENCUT = 450
LREAL = Auto
NBANDS = 252
ISMEAR = 0
SIGMA = 0.03
NELECT = 486.0
METAGGA = R2SCAN
ICORELEVEL = 2
CLNT = 1
CLN = 1
CLL = 0
CLZ = 1

       N       E                     dE             d eps       ncg     rms          rms(c)
DAV:   7    -0.107175898159E+04    0.44956E-03   -0.47823E-03  2235   0.120E-01    0.542E-01
DAV:   8    -0.107175900102E+04   -0.19430E-04   -0.38104E-04  2115   0.510E-02
   1 F= -.10717590E+04 E0= -.10717590E+04  d E =-.699460E-29
the core state eigenenergies are
   1-  1s  -3553.7746  2s   -358.2891  2p   -285.2420

       N       E                     dE             d eps       ncg     rms          rms(c)
DAV:  17    -0.108856731380E+04    0.25620E-03   -0.10945E-03  2700   0.934E-02    0.319E-01
DAV:  18    -0.108856734619E+04   -0.32384E-04   -0.49266E-04  2100   0.362E-02
   1 F= -.10885673E+04 E0= -.10885673E+04  d E =-.121071E-15
```

The transitions use 1380 bands on a 3×2×2 mesh, and are amplified 500000 times. These are VASP's rows round the strongest, with the energy in eV on its own scale and ε₂ along xx, yy and zz, cut of the off-diagonal columns, which aren't used:

```
   3530.919305269075      0.218426698370      0.238860634704      0.264334857090
   3530.944074515577      0.255132915699      0.216745029175      0.294506152534
   3530.968843762079      0.291955445141      0.181437092290      0.277821341808
   3530.993613008582      0.332345365624      0.164469290511      0.242151782342
   3531.018382255084      0.388604088009      0.171446132620      0.219379787473
   3531.043151501586      0.453685122650      0.211463650428      0.235326212610
   3531.067920748088      0.461952406051      0.266230828662      0.280031021953
   3531.092689994590      0.366850155031      0.288497309727      0.305437922909
   3531.117459241093      0.239431214066      0.260299319041      0.279048976643
   3531.142228487595      0.165098810065      0.199059309975      0.206695141502
   3531.166997734097      0.147890861141      0.142475757831      0.132015350122
   3531.191766980599      0.155380856991      0.120242498981      0.109364812838
   3531.216536227101      0.164979238719      0.124063709236      0.149926527519
```

In the strongest row the mean of xx, yy and zz is 0.336, so before any further broadening σ = 3531.1 eV × (0.336/500000) × 2011 Å³/(ħc = 1973.3 eV Å) = 0.242 Mb, as 1 Å² is 100 Mb. The table's scale differs from the bands' by a constant, and on theirs that row is at 6.86 eV.

With the PAW file's arbitrary constant, the hole changes the energy by (-1088.567) − (-1071.759) = -16.808 eV, and the lowest empty level is at 3.080 eV. So on the scale with that constant, which isn't the photon's energy, the transitions begin at -13.728 eV. This site stands for K2.

A hole in Br2's 1s shell, on a 2×2×1 mesh. The settings with the hole are below, and then the last cycles without it and with it.

```
ENCUT = 450
LREAL = Auto
NBANDS = 251
ISMEAR = 0
SIGMA = 0.03
METAGGA = R2SCAN
ICORELEVEL = 2
CLNT = 2
CLN = 1
CLL = 0
CLZ = 1
NELECT = 484.0

       N       E                     dE             d eps       ncg     rms          rms(c)
DAV:   7    -0.106923864985E+04    0.38336E-03   -0.20974E-03  2235   0.841E-02    0.451E-01
DAV:   8    -0.106923861253E+04    0.37327E-04   -0.21511E-04  1560   0.265E-02
   1 F= -.10692386E+04 E0= -.10692386E+04  d E =-.368506E-34
the core state eigenenergies are
   3-  1s -13386.2978  2s  -1751.8082  2p  -1548.8161  3s   -241.9423  3p   -176.5916
       3d    -68.0082

       N       E                     dE             d eps       ncg     rms          rms(c)
DAV:  16    -0.776116501602E+03    0.18076E-03   -0.10600E-03  2340   0.694E-02    0.126E-01
DAV:  17    -0.776116502852E+03   -0.12500E-05   -0.16443E-04  1500   0.284E-02
   1 F= -.77611650E+03 E0= -.77611650E+03  d E =-.134449E-11
```

The transitions use 1380 bands on a 3×2×2 mesh, and are amplified 7e+06 times. These are VASP's rows round the strongest, with the energy in eV on its own scale and ε₂ along xx, yy and zz, cut of the off-diagonal columns, which aren't used:

```
  13321.014712337348      0.024608643451      0.167491876494      0.010780953847
  13321.039575897797      0.023456121457      0.129678677395      0.011763695200
  13321.064439458247      0.044363840056      0.073975854507      0.026309669560
  13321.089303018696      0.144250282550      0.062781194715      0.085002872136
  13321.114166579146      0.379651314112      0.103202740431      0.211833309677
  13321.139030139597      0.699825222531      0.153471512628      0.371423255183
  13321.163893700046      0.908609832759      0.166939017378      0.465511719182
  13321.188757260496      0.881411798230      0.134058380751      0.438681205017
  13321.213620820945      0.714911562429      0.083455481760      0.339253670902
  13321.238484381394      0.516592588402      0.042638073269      0.228062570391
  13321.263347941844      0.304257604612      0.017906515676      0.125692895941
  13321.288211502293      0.127611283183      0.005735686811      0.050511266469
  13321.313075062742      0.035116613242      0.001285031282      0.013581168933
```

In the strongest row the mean of xx, yy and zz is 0.514, so before any further broadening σ = 13321.2 eV × (0.514/7e+06) × 2011 Å³/(ħc = 1973.3 eV Å) = 0.0996 Mb, as 1 Å² is 100 Mb. The table's scale differs from the bands' by a constant, and on theirs that row is at 4.81 eV.

With the PAW file's arbitrary constant, the hole changes the energy by (-776.117) − (-1069.239) = 293.122 eV, and the lowest empty level is at 2.916 eV. So on the scale with that constant, which isn't the photon's energy, the transitions begin at 296.038 eV. This site stands for Br2, Br17.

A hole in Br4's 1s shell, on a 2×2×1 mesh. The settings with the hole are below, and then the last cycles without it and with it.

```
ENCUT = 450
LREAL = Auto
NBANDS = 251
ISMEAR = 0
SIGMA = 0.03
METAGGA = R2SCAN
ICORELEVEL = 2
CLNT = 2
CLN = 1
CLL = 0
CLZ = 1
NELECT = 484.0

       N       E                     dE             d eps       ncg     rms          rms(c)
DAV:   7    -0.106923874097E+04    0.35319E-03   -0.20900E-03  2265   0.838E-02    0.449E-01
DAV:   8    -0.106923870709E+04    0.33878E-04   -0.20009E-04  1560   0.257E-02
   1 F= -.10692387E+04 E0= -.10692387E+04  d E =-.339180E-34
the core state eigenenergies are
   3-  1s -13386.1334  2s  -1751.6387  2p  -1548.6472  3s   -241.7645  3p   -176.4135
       3d    -67.8293

       N       E                     dE             d eps       ncg     rms          rms(c)
DAV:  16    -0.776311392737E+03    0.15704E-03   -0.10529E-03  2220   0.626E-02    0.132E-01
DAV:  17    -0.776311409879E+03   -0.17142E-04   -0.12720E-04  1395   0.229E-02
   1 F= -.77631141E+03 E0= -.77631141E+03  d E =-.106165E-10
```

The transitions use 1380 bands on a 3×2×2 mesh, and are amplified 7e+06 times. These are VASP's rows round the strongest, with the energy in eV on its own scale and ε₂ along xx, yy and zz, cut of the off-diagonal columns, which aren't used:

```
  13320.990307012586      0.026138360600      0.211034228390      0.023237226848
  13321.015172894926      0.022366781134      0.196000589868      0.024132721313
  13321.040038777264      0.019638117710      0.168170158819      0.036021827273
  13321.064904659605      0.034216936095      0.254229040707      0.080423067797
  13321.089770541943      0.078682007673      0.512997870228      0.165680621856
  13321.114636424283      0.143099594398      0.820863490983      0.264433816076
  13321.139502306622      0.189853272054      0.937419538252      0.325450585349
  13321.164368188962      0.186090109863      0.775497104402      0.318606001069
  13321.189234071302      0.136037499424      0.482770511445      0.247667307994
  13321.214099953640      0.072650363573      0.228652598273      0.143844636040
  13321.238965835981      0.027146440795      0.079198343735      0.057783595476
  13321.263831718319      0.006792221342      0.018875500857      0.015194308470
  13321.288697600659      0.001101099740      0.002948873747      0.002536308827
```

In the strongest row the mean of xx, yy and zz is 0.484, so before any further broadening σ = 13321.1 eV × (0.484/7e+06) × 2011 Å³/(ħc = 1973.3 eV Å) = 0.0939 Mb, as 1 Å² is 100 Mb. The table's scale differs from the bands' by a constant, and on theirs that row is at 4.78 eV.

With the PAW file's arbitrary constant, the hole changes the energy by (-776.311) − (-1069.239) = 292.927 eV, and the lowest empty level is at 2.993 eV. So on the scale with that constant, which isn't the photon's energy, the transitions begin at 295.920 eV. This site stands for Br1, Br4.

A hole in Br7's 1s shell, on a 2×2×1 mesh. The settings with the hole are below, and then the last cycles without it and with it.

```
ENCUT = 450
LREAL = Auto
NBANDS = 251
ISMEAR = 0
SIGMA = 0.03
METAGGA = R2SCAN
ICORELEVEL = 2
CLNT = 2
CLN = 1
CLL = 0
CLZ = 1
NELECT = 484.0

       N       E                     dE             d eps       ncg     rms          rms(c)
DAV:   7    -0.106923927421E+04    0.35918E-03   -0.21034E-03  2265   0.842E-02    0.452E-01
DAV:   8    -0.106923923881E+04    0.35398E-04   -0.20486E-04  1560   0.260E-02
   1 F= -.10692392E+04 E0= -.10692392E+04  d E =-.151005E-34
the core state eigenenergies are
   3-  1s -13387.3324  2s  -1752.8456  2p  -1549.8530  3s   -242.9873  3p   -177.6368
       3d    -69.0539

       N       E                     dE             d eps       ncg     rms          rms(c)
DAV:  15    -0.775138619719E+03   -0.96290E-04   -0.26963E-03  1980   0.814E-02    0.113E-01
DAV:  16    -0.775138585902E+03    0.33817E-04   -0.17996E-04  1470   0.298E-02
   1 F= -.77513859E+03 E0= -.77513859E+03  d E =-.153066E-13
```

The transitions use 1380 bands on a 3×2×2 mesh, and are amplified 7e+06 times. These are VASP's rows round the strongest, with the energy in eV on its own scale and ε₂ along xx, yy and zz, cut of the off-diagonal columns, which aren't used:

```
  13320.660398763021      0.080817998365      0.255025959430      0.216844392868
  13320.685266372990      0.115463917909      0.368159327031      0.253714301882
  13320.710133982959      0.170108903350      0.471660457592      0.282396571144
  13320.735001592930      0.241263909816      0.527940380748      0.281251791519
  13320.759869202899      0.339280703939      0.599279766334      0.275845325189
  13320.784736812868      0.455567867200      0.729530110397      0.301588802573
  13320.809604422839      0.510137152322      0.784784634598      0.326413104776
  13320.834472032808      0.434243490569      0.631156886064      0.285975532648
  13320.859339642777      0.285157088979      0.370710416616      0.195188063334
  13320.884207252748      0.173248308164      0.183996624830      0.124671642155
  13320.909074862717      0.131510106282      0.109720777714      0.107012174175
  13320.933942472686      0.120231744564      0.091839277058      0.135612121659
  13320.958810082657      0.102916232694      0.089859084023      0.188871765050
```

In the strongest row the mean of xx, yy and zz is 0.54, so before any further broadening σ = 13320.8 eV × (0.54/7e+06) × 2011 Å³/(ħc = 1973.3 eV Å) = 0.105 Mb, as 1 Å² is 100 Mb. The table's scale differs from the bands' by a constant, and on theirs that row is at 4.45 eV.

With the PAW file's arbitrary constant, the hole changes the energy by (-775.139) − (-1069.239) = 294.101 eV, and the lowest empty level is at 2.611 eV. So on the scale with that constant, which isn't the photon's energy, the transitions begin at 296.712 eV. This site stands for Br7.

A hole in Br9's 1s shell, on a 2×2×1 mesh. The settings with the hole are below, and then the last cycles without it and with it.

```
ENCUT = 450
LREAL = Auto
NBANDS = 251
ISMEAR = 0
SIGMA = 0.03
METAGGA = R2SCAN
ICORELEVEL = 2
CLNT = 2
CLN = 1
CLL = 0
CLZ = 1
NELECT = 484.0

       N       E                     dE             d eps       ncg     rms          rms(c)
DAV:   7    -0.106923838500E+04    0.34047E-03   -0.20797E-03  2265   0.834E-02    0.447E-01
DAV:   8    -0.106923835279E+04    0.32212E-04   -0.19250E-04  1515   0.254E-02
   1 F= -.10692384E+04 E0= -.10692384E+04  d E =-.469224E-34
the core state eigenenergies are
   3-  1s -13387.1591  2s  -1752.6797  2p  -1549.6863  3s   -242.8292  3p   -177.4789
       3d    -68.8973

       N       E                     dE             d eps       ncg     rms          rms(c)
DAV:  17    -0.775160684100E+03    0.20552E-03   -0.12782E-03  2580   0.967E-02    0.866E-02
DAV:  18    -0.775160720389E+03   -0.36288E-04   -0.45724E-04  2040   0.361E-02
   1 F= -.77516072E+03 E0= -.77516072E+03  d E =-.358693E-40
```

The transitions use 1380 bands on a 3×2×2 mesh, and are amplified 7e+06 times. These are VASP's rows round the strongest, with the energy in eV on its own scale and ε₂ along xx, yy and zz, cut of the off-diagonal columns, which aren't used:

```
  13320.702599954988      0.173592691409      0.389584139512      0.079282947024
  13320.727468350504      0.169093617797      0.391885843296      0.065904927881
  13320.752336746022      0.172950547249      0.395690756437      0.071444529437
  13320.777205141540      0.216546431397      0.408621647411      0.100988281509
  13320.802073537056      0.309993236358      0.440978029530      0.163653744974
  13320.826941932573      0.415520461547      0.473681118349      0.245328952754
  13320.851810328091      0.448270830507      0.445214821428      0.288611962448
  13320.876678723609      0.366904481598      0.328349515968      0.259605589644
  13320.901547119125      0.237693599681      0.185481541897      0.197383288490
  13320.926415514643      0.142173443085      0.090119573493      0.143188689851
  13320.951283910161      0.095695070779      0.053212748420      0.102989257179
  13320.976152305679      0.078546987820      0.049749976062      0.079768557361
  13321.001020701195      0.071281978318      0.055550087399      0.071033050890
```

In the strongest row the mean of xx, yy and zz is 0.394, so before any further broadening σ = 13320.9 eV × (0.394/7e+06) × 2011 Å³/(ħc = 1973.3 eV Å) = 0.0764 Mb, as 1 Å² is 100 Mb. The table's scale differs from the bands' by a constant, and on theirs that row is at 4.49 eV.

With the PAW file's arbitrary constant, the hole changes the energy by (-775.161) − (-1069.238) = 294.078 eV, and the lowest empty level is at 2.568 eV. So on the scale with that constant, which isn't the photon's energy, the transitions begin at 296.646 eV. This site stands for Br9, Br12, Br34, Br35.

A hole in Br14's 1s shell, on a 2×2×1 mesh. The settings with the hole are below, and then the last cycles without it and with it.

```
ENCUT = 450
LREAL = Auto
NBANDS = 251
ISMEAR = 0
SIGMA = 0.03
METAGGA = R2SCAN
ICORELEVEL = 2
CLNT = 2
CLN = 1
CLL = 0
CLZ = 1
NELECT = 484.0

       N       E                     dE             d eps       ncg     rms          rms(c)
DAV:   7    -0.106923886308E+04    0.38536E-03   -0.21415E-03  2265   0.852E-02    0.461E-01
DAV:   8    -0.106923882757E+04    0.35503E-04   -0.21366E-04  1575   0.264E-02
   1 F= -.10692388E+04 E0= -.10692388E+04  d E =-.382971E-34
the core state eigenenergies are
   3-  1s -13386.8120  2s  -1752.3291  2p  -1549.3362  3s   -242.4732  3p   -177.1228
       3d    -68.5406

       N       E                     dE             d eps       ncg     rms          rms(c)
DAV:  17    -0.775492980341E+03    0.58626E-04   -0.94143E-04  2655   0.740E-02    0.744E-02
DAV:  18    -0.775493001943E+03   -0.21602E-04   -0.27809E-04  1980   0.273E-02
   1 F= -.77549300E+03 E0= -.77549300E+03  d E =-.148135E-20
```

The transitions use 1380 bands on a 3×2×2 mesh, and are amplified 7e+06 times. These are VASP's rows round the strongest, with the energy in eV on its own scale and ε₂ along xx, yy and zz, cut of the off-diagonal columns, which aren't used:

```
  13319.037116420368      0.000156147439      0.000111074111      0.001290499967
  13319.061985292408      0.001526212466      0.001076704250      0.012479095812
  13319.086854164449      0.009325849653      0.006493840431      0.074945722485
  13319.111723036489      0.036084104486      0.024578891305      0.281718491229
  13319.136591908529      0.090251098209      0.059133133007      0.670427493706
  13319.161460780570      0.150616814830      0.092046268215      1.026282993343
  13319.186329652610      0.175216809883      0.094820404016      1.031516847617
  13319.211198524650      0.149008920963      0.066345679888      0.697777614914
  13319.236067396690      0.095459972000      0.032387670343      0.327143452317
  13319.260936268731      0.045775702440      0.011294383291      0.110108719708
  13319.285805140771      0.015849633654      0.002851381604      0.027549990090
  13319.310674012811      0.003798535174      0.000518418503      0.005190455443
  13319.335542884852      0.000609325562      0.000066311764      0.000717416750
```

In the strongest row the mean of xx, yy and zz is 0.434, so before any further broadening σ = 13319.2 eV × (0.434/7e+06) × 2011 Å³/(ħc = 1973.3 eV Å) = 0.0841 Mb, as 1 Å² is 100 Mb. The table's scale differs from the bands' by a constant, and on theirs that row is at 2.83 eV.

With the PAW file's arbitrary constant, the hole changes the energy by (-775.493) − (-1069.239) = 293.746 eV, and the lowest empty level is at 2.441 eV. So on the scale with that constant, which isn't the photon's energy, the transitions begin at 296.186 eV. This site stands for Br5, Br6, Br8, Br10, Br11, Br13, Br14, Br19, Br20, Br21, Br22, Br23, Br24, Br25, Br26, Br27, Br28, Br33, Br36, Br37, Br38, Br39, Br40, Br41, Br42.

A hole in Br18's 1s shell, on a 2×2×1 mesh. The settings with the hole are below, and then the last cycles without it and with it.

```
ENCUT = 450
LREAL = Auto
NBANDS = 251
ISMEAR = 0
SIGMA = 0.03
METAGGA = R2SCAN
ICORELEVEL = 2
CLNT = 2
CLN = 1
CLL = 0
CLZ = 1
NELECT = 484.0

       N       E                     dE             d eps       ncg     rms          rms(c)
DAV:   7    -0.106923814318E+04    0.40438E-03   -0.21657E-03  2220   0.855E-02    0.457E-01
DAV:   8    -0.106923810789E+04    0.35290E-04   -0.23532E-04  1665   0.272E-02
   1 F= -.10692381E+04 E0= -.10692381E+04  d E =-.485133E-34
the core state eigenenergies are
   3-  1s -13386.3849  2s  -1751.9012  2p  -1548.9084  3s   -242.0408  3p   -176.6902
       3d    -68.1079

       N       E                     dE             d eps       ncg     rms          rms(c)
DAV:  15    -0.775887427876E+03    0.13499E-03   -0.72137E-04  2250   0.693E-02    0.548E-02
DAV:  16    -0.775887397207E+03    0.30670E-04   -0.43899E-04  2010   0.451E-02
   1 F= -.77588740E+03 E0= -.77588740E+03  d E =-.104801E-23
```

The transitions use 1380 bands on a 3×2×2 mesh, and are amplified 7e+06 times. These are VASP's rows round the strongest, with the energy in eV on its own scale and ε₂ along xx, yy and zz, cut of the off-diagonal columns, which aren't used:

```
  13318.906327842453      0.000249136496      0.000058110062      0.000312404574
  13318.931198448696      0.002868411014      0.000666624909      0.003596589976
  13318.956069054937      0.020264179641      0.004691323657      0.025405265643
  13318.980939661180      0.087852056836      0.020256349950      0.110120505686
  13319.005810267423      0.233739268592      0.053668588500      0.292918819710
  13319.030680873664      0.381644676012      0.087254321030      0.478138111576
  13319.055551479907      0.382393765809      0.087057550637      0.478906831140
  13319.080422086150      0.235303653504      0.053486849225      0.294335771665
  13319.105292692391      0.091009594525      0.021990642408      0.111430134498
  13319.130163298634      0.035072624327      0.016816554690      0.028803794952
  13319.155033904877      0.062670612618      0.051051100846      0.016837512648
  13319.179904511118      0.168193324419      0.143226153523      0.038176093237
  13319.204775117361      0.326698460328      0.282319812715      0.075193787624
```

In the strongest row the mean of xx, yy and zz is 0.316, so before any further broadening σ = 13319.1 eV × (0.316/7e+06) × 2011 Å³/(ħc = 1973.3 eV Å) = 0.0613 Mb, as 1 Å² is 100 Mb. The table's scale differs from the bands' by a constant, and on theirs that row is at 2.70 eV.

With the PAW file's arbitrary constant, the hole changes the energy by (-775.887) − (-1069.238) = 293.351 eV, and the lowest empty level is at 2.679 eV. So on the scale with that constant, which isn't the photon's energy, the transitions begin at 296.029 eV. This site stands for Br15, Br18.

A hole in Br31's 1s shell, on a 2×2×1 mesh. The settings with the hole are below, and then the last cycles without it and with it.

```
ENCUT = 450
LREAL = Auto
NBANDS = 251
ISMEAR = 0
SIGMA = 0.03
METAGGA = R2SCAN
ICORELEVEL = 2
CLNT = 2
CLN = 1
CLL = 0
CLZ = 1
NELECT = 484.0

       N       E                     dE             d eps       ncg     rms          rms(c)
DAV:   7    -0.106923785312E+04    0.32595E-03   -0.20036E-03  2265   0.819E-02    0.441E-01
DAV:   8    -0.106923781984E+04    0.33285E-04   -0.18686E-04  1485   0.251E-02
   1 F= -.10692378E+04 E0= -.10692378E+04  d E =-.265112E-34
the core state eigenenergies are
   3-  1s -13386.8281  2s  -1752.3303  2p  -1549.3392  3s   -242.4517  3p   -177.1005
       3d    -68.5159

       N       E                     dE             d eps       ncg     rms          rms(c)
DAV:  18    -0.775713638108E+03   -0.48820E-04   -0.68245E-04  2040   0.399E-02    0.689E-02
DAV:  19    -0.775713640435E+03   -0.23271E-05   -0.17157E-05  1200   0.764E-03
   1 F= -.77571364E+03 E0= -.77571364E+03  d E =-.160238E-14
```

The transitions use 1380 bands on a 3×2×2 mesh, and are amplified 7e+06 times. These are VASP's rows round the strongest, with the energy in eV on its own scale and ε₂ along xx, yy and zz, cut of the off-diagonal columns, which aren't used:

```
  13319.074534304766      0.209604685891      0.020802417080      0.540498707655
  13319.099403874197      0.215961269180      0.039122652021      0.609848231375
  13319.124273443629      0.141481735947      0.111735824878      0.442879427089
  13319.149143013063      0.062659394013      0.307482559533      0.233950716906
  13319.174012582494      0.026660377325      0.618099034427      0.145830191630
  13319.198882151928      0.020575599008      0.899128067439      0.146615446458
  13319.223751721360      0.021055648990      1.004902586312      0.150243254647
  13319.248621290792      0.019593669153      0.912492438220      0.129045506740
  13319.273490860225      0.017250946722      0.692062554965      0.094179191359
  13319.298360429657      0.015869127967      0.467695426927      0.061036779130
  13319.323229999090      0.013598851860      0.303385716567      0.036978536710
  13319.348099568522      0.008653927121      0.170276539434      0.019496075325
  13319.372969137956      0.003595647451      0.068503274079      0.007564699265
```

In the strongest row the mean of xx, yy and zz is 0.392, so before any further broadening σ = 13319.2 eV × (0.392/7e+06) × 2011 Å³/(ħc = 1973.3 eV Å) = 0.076 Mb, as 1 Å² is 100 Mb. The table's scale differs from the bands' by a constant, and on theirs that row is at 2.87 eV.

With the PAW file's arbitrary constant, the hole changes the energy by (-775.714) − (-1069.238) = 293.524 eV, and the lowest empty level is at 2.541 eV. So on the scale with that constant, which isn't the photon's energy, the transitions begin at 296.066 eV. This site stands for Br16, Br31.

A hole in Br32's 1s shell, on a 2×2×1 mesh. The settings with the hole are below, and then the last cycles without it and with it.

```
ENCUT = 450
LREAL = Auto
NBANDS = 251
ISMEAR = 0
SIGMA = 0.03
METAGGA = R2SCAN
ICORELEVEL = 2
CLNT = 2
CLN = 1
CLL = 0
CLZ = 1
NELECT = 484.0

       N       E                     dE             d eps       ncg     rms          rms(c)
DAV:   7    -0.106923974666E+04    0.39001E-03   -0.21301E-03  2250   0.846E-02    0.462E-01
DAV:   8    -0.106923970731E+04    0.39351E-04   -0.21445E-04  1575   0.266E-02
   1 F= -.10692397E+04 E0= -.10692397E+04  d E =-.311012E-34
the core state eigenenergies are
   3-  1s -13387.6392  2s  -1753.1247  2p  -1550.1355  3s   -243.2333  3p   -177.8816
       3d    -69.2941

       N       E                     dE             d eps       ncg     rms          rms(c)
DAV:  15    -0.775092364187E+03    0.30656E-04   -0.10212E-03  2460   0.639E-02    0.687E-02
DAV:  16    -0.775092350382E+03    0.13804E-04   -0.12577E-04  1290   0.314E-02
   1 F= -.77509235E+03 E0= -.77509235E+03  d E =-.181939E-22
```

The transitions use 1380 bands on a 3×2×2 mesh, and are amplified 7e+06 times. These are VASP's rows round the strongest, with the energy in eV on its own scale and ε₂ along xx, yy and zz, cut of the off-diagonal columns, which aren't used:

```
  13317.878563138402      0.000365516248      0.000026333677      0.000014321500
  13317.903430346756      0.006204415278      0.000446497550      0.000243146664
  13317.928297555112      0.064575793146      0.004641442277      0.002531401328
  13317.953164763469      0.412265191833      0.029592192057      0.016167088448
  13317.978031971825      1.615017096921      0.115757485990      0.063363269937
  13318.002899180181      3.883416616268      0.277916906796      0.152448003123
  13318.027766388535      5.733403878309      0.409642249520      0.225221189909
  13318.052633596892      5.198472753704      0.370789469133      0.204362770741
  13318.077500805248      2.895211324471      0.206142064748      0.113913073462
  13318.102368013604      0.990542221475      0.070400771380      0.039009306912
  13318.127235221960      0.208194534791      0.014770110001      0.008207236046
  13318.152102430315      0.026881438035      0.001903607994      0.001060810744
  13318.176969638671      0.002131937482      0.000150702080      0.000084224352
```

In the strongest row the mean of xx, yy and zz is 2.12, so before any further broadening σ = 13318.0 eV × (2.12/7e+06) × 2011 Å³/(ħc = 1973.3 eV Å) = 0.412 Mb, as 1 Å² is 100 Mb. The table's scale differs from the bands' by a constant, and on theirs that row is at 1.67 eV.

With the PAW file's arbitrary constant, the hole changes the energy by (-775.092) − (-1069.240) = 294.147 eV, and the lowest empty level is at 1.671 eV. So on the scale with that constant, which isn't the photon's energy, the transitions begin at 295.818 eV. This site stands for Br3, Br29, Br30, Br32.

A hole in Y1's 1s shell, on a 2×2×1 mesh. The settings with the hole are below, and then the last cycles without it and with it.

```
ENCUT = 450
LREAL = Auto
NBANDS = 251
ISMEAR = 0
SIGMA = 0.03
METAGGA = R2SCAN
ICORELEVEL = 2
CLNT = 3
CLN = 1
CLL = 0
CLZ = 1
NELECT = 484.0

       N       E                     dE             d eps       ncg     rms          rms(c)
DAV:   7    -0.106923294322E+04    0.33171E-03   -0.20295E-03  2265   0.823E-02    0.444E-01
DAV:   8    -0.106923291030E+04    0.32920E-04   -0.18529E-04  1485   0.251E-02
   1 F= -.10692329E+04 E0= -.10692329E+04  d E =-.517283E-34
the core state eigenenergies are
  45-  1s -16947.6378  2s  -2336.6337  2p  -2084.7642  3s   -377.2126  3p   -294.2184
       3d   -157.1988

       N       E                     dE             d eps       ncg     rms          rms(c)
DAV:  17    -0.823542667069E+03    0.49869E-04   -0.68507E-04  2175   0.630E-02    0.121E-01
DAV:  18    -0.823542688839E+03   -0.21770E-04   -0.25887E-04  1920   0.253E-02
   1 F= -.82354269E+03 E0= -.82354269E+03  d E =-.713331E-23
```

The transitions use 1380 bands on a 3×2×2 mesh, and are amplified 1e+07 times. These are VASP's rows round the strongest, with the energy in eV on its own scale and ε₂ along xx, yy and zz, cut of the off-diagonal columns, which aren't used:

```
  16872.210368732591      0.149367351273      0.129646686299      0.099814779625
  16872.235389898226      0.124187669021      0.126485595214      0.121491733240
  16872.260411063860      0.096818532041      0.123594073224      0.141332533925
  16872.285432229492      0.084286793774      0.118330881639      0.155017322377
  16872.310453395126      0.086089395671      0.127739016009      0.168362572667
  16872.335474560761      0.091785433522      0.159098227581      0.179535493617
  16872.360495726396      0.093148280720      0.183384691335      0.178194074010
  16872.385516892031      0.090564356067      0.177427959200      0.165360918330
  16872.410538057666      0.093102587071      0.160312855653      0.156794723791
  16872.435559223297      0.105422590145      0.154431159594      0.153499934801
  16872.460580388932      0.122709096961      0.155526545463      0.141713583998
  16872.485601554567      0.139115773476      0.157305948561      0.124549928159
  16872.510622720201      0.147412580681      0.160198921979      0.112138394514
```

In the strongest row the mean of xx, yy and zz is 0.152, so before any further broadening σ = 16872.4 eV × (0.152/1e+07) × 2011 Å³/(ħc = 1973.3 eV Å) = 0.0261 Mb, as 1 Å² is 100 Mb. The table's scale differs from the bands' by a constant, and on theirs that row is at 9.08 eV.

With the PAW file's arbitrary constant, the hole changes the energy by (-823.543) − (-1069.233) = 245.690 eV, and the lowest empty level is at 0.703 eV. So on the scale with that constant, which isn't the photon's energy, the transitions begin at 246.393 eV. This site stands for Y1.

A hole in Y5's 1s shell, on a 2×2×1 mesh. The settings with the hole are below, and then the last cycles without it and with it.

```
ENCUT = 450
LREAL = Auto
NBANDS = 251
ISMEAR = 0
SIGMA = 0.03
METAGGA = R2SCAN
ICORELEVEL = 2
CLNT = 3
CLN = 1
CLL = 0
CLZ = 1
NELECT = 484.0

       N       E                     dE             d eps       ncg     rms          rms(c)
DAV:   7    -0.106923294322E+04    0.33171E-03   -0.20295E-03  2265   0.823E-02    0.444E-01
DAV:   8    -0.106923291030E+04    0.32920E-04   -0.18529E-04  1485   0.251E-02
   1 F= -.10692329E+04 E0= -.10692329E+04  d E =-.517283E-34
the core state eigenenergies are
  45-  1s -16947.8949  2s  -2336.8858  2p  -2085.0170  3s   -377.4556  3p   -294.4613
       3d   -157.4417

       N       E                     dE             d eps       ncg     rms          rms(c)
DAV:  18    -0.823366666597E+03    0.61570E-04   -0.12127E-04  1365   0.309E-02    0.637E-02
DAV:  19    -0.823366643558E+03    0.23039E-04   -0.86883E-05  1215   0.227E-02
   1 F= -.82336664E+03 E0= -.82336664E+03  d E =-.298967E-15
```

The transitions use 1380 bands on a 3×2×2 mesh, and are amplified 1e+07 times. These are VASP's rows round the strongest, with the energy in eV on its own scale and ε₂ along xx, yy and zz, cut of the off-diagonal columns, which aren't used:

```
  16871.712474326690      0.077689838906      0.070944669015      0.074852139214
  16871.737495899077      0.088049598743      0.081368654489      0.083122909301
  16871.762517471463      0.098217368677      0.091634939835      0.092158823813
  16871.787539043846      0.112208457479      0.092066246874      0.107585273452
  16871.812560616232      0.136014148828      0.089523411141      0.143903976779
  16871.837582188618      0.165723609413      0.094542421480      0.200106601633
  16871.862603761005      0.181690852941      0.101630890332      0.236892672288
  16871.887625333387      0.169723194488      0.104065499309      0.229911520865
  16871.912646905774      0.142462488902      0.111368965522      0.219663953662
  16871.937668478160      0.119579820830      0.121827756699      0.237022085818
  16871.962690050546      0.104677893787      0.122298756133      0.245857909158
  16871.987711622929      0.096063626892      0.119439322076      0.211995419629
  16872.012733195315      0.093770602054      0.122973234410      0.155333727784
```

In the strongest row the mean of xx, yy and zz is 0.173, so before any further broadening σ = 16871.9 eV × (0.173/1e+07) × 2011 Å³/(ħc = 1973.3 eV Å) = 0.0298 Mb, as 1 Å² is 100 Mb. The table's scale differs from the bands' by a constant, and on theirs that row is at 8.58 eV.

With the PAW file's arbitrary constant, the hole changes the energy by (-823.367) − (-1069.233) = 245.866 eV, and the lowest empty level is at 0.657 eV. So on the scale with that constant, which isn't the photon's energy, the transitions begin at 246.523 eV. This site stands for Y5.

A hole in Y6's 1s shell, on a 2×2×1 mesh. The settings with the hole are below, and then the last cycles without it and with it.

```
ENCUT = 450
LREAL = Auto
NBANDS = 251
ISMEAR = 0
SIGMA = 0.03
METAGGA = R2SCAN
ICORELEVEL = 2
CLNT = 3
CLN = 1
CLL = 0
CLZ = 1
NELECT = 484.0

       N       E                     dE             d eps       ncg     rms          rms(c)
DAV:   7    -0.106923294322E+04    0.33170E-03   -0.20295E-03  2265   0.823E-02    0.444E-01
DAV:   8    -0.106923291030E+04    0.32920E-04   -0.18529E-04  1485   0.251E-02
   1 F= -.10692329E+04 E0= -.10692329E+04  d E =-.517283E-34
the core state eigenenergies are
  45-  1s -16947.5362  2s  -2336.5296  2p  -2084.6604  3s   -377.1050  3p   -294.1108
       3d   -157.0912

       N       E                     dE             d eps       ncg     rms          rms(c)
DAV:  16    -0.823698288811E+03    0.14433E-03   -0.80283E-04  2475   0.875E-02    0.434E-02
DAV:  17    -0.823698312961E+03   -0.24149E-04   -0.51047E-04  1980   0.378E-02
   1 F= -.82369831E+03 E0= -.82369831E+03  d E =-.625668E-11
```

The transitions use 1380 bands on a 3×2×2 mesh, and are amplified 1e+07 times. These are VASP's rows round the strongest, with the energy in eV on its own scale and ε₂ along xx, yy and zz, cut of the off-diagonal columns, which aren't used:

```
  16872.260837013375      0.127223998669      0.185767743930      0.151429104827
  16872.285853754613      0.127703212132      0.211017212467      0.165873446423
  16872.310870495850      0.118163362991      0.210602233760      0.161434275505
  16872.335887237092      0.120755557644      0.174490276338      0.161376437678
  16872.360903978330      0.139157451255      0.127169948280      0.188883003401
  16872.385920719567      0.154980023525      0.098689670786      0.237671647483
  16872.410937460805      0.151676082592      0.091716695205      0.269233619867
  16872.435954202043      0.133988084803      0.094169371054      0.257181007630
  16872.460970943281      0.122690837698      0.104489640112      0.221547695749
  16872.485987684518      0.127296894033      0.124073586099      0.187201945007
  16872.511004425760      0.137506246767      0.139854833469      0.152425400445
  16872.536021166998      0.146813620659      0.138075630921      0.121349812198
  16872.561037908235      0.159637726971      0.127835309818      0.108216655456
```

In the strongest row the mean of xx, yy and zz is 0.171, so before any further broadening σ = 16872.4 eV × (0.171/1e+07) × 2011 Å³/(ħc = 1973.3 eV Å) = 0.0294 Mb, as 1 Å² is 100 Mb. The table's scale differs from the bands' by a constant, and on theirs that row is at 9.13 eV.

With the PAW file's arbitrary constant, the hole changes the energy by (-823.698) − (-1069.233) = 245.535 eV, and the lowest empty level is at 0.908 eV. So on the scale with that constant, which isn't the photon's energy, the transitions begin at 246.442 eV. This site stands for Y6.

A hole in Y8's 1s shell, on a 2×2×1 mesh. The settings with the hole are below, and then the last cycles without it and with it.

```
ENCUT = 450
LREAL = Auto
NBANDS = 251
ISMEAR = 0
SIGMA = 0.03
METAGGA = R2SCAN
ICORELEVEL = 2
CLNT = 3
CLN = 1
CLL = 0
CLZ = 1
NELECT = 484.0

       N       E                     dE             d eps       ncg     rms          rms(c)
DAV:   7    -0.106923294322E+04    0.33171E-03   -0.20295E-03  2265   0.823E-02    0.444E-01
DAV:   8    -0.106923291030E+04    0.32920E-04   -0.18529E-04  1485   0.251E-02
   1 F= -.10692329E+04 E0= -.10692329E+04  d E =-.517283E-34
the core state eigenenergies are
  45-  1s -16947.7340  2s  -2336.7306  2p  -2084.8611  3s   -377.3086  3p   -294.3145
       3d   -157.2949

       N       E                     dE             d eps       ncg     rms          rms(c)
DAV:  16    -0.823469038861E+03   -0.49903E-05   -0.68254E-04  2235   0.514E-02    0.649E-02
DAV:  17    -0.823469043173E+03   -0.43126E-05   -0.71453E-05  1200   0.150E-02
   1 F= -.82346904E+03 E0= -.82346904E+03  d E =-.146099E-13
```

The transitions use 1380 bands on a 3×2×2 mesh, and are amplified 1e+07 times. These are VASP's rows round the strongest, with the energy in eV on its own scale and ε₂ along xx, yy and zz, cut of the off-diagonal columns, which aren't used:

```
  16869.907578926228      0.190828697603      0.132563277471      0.120479314807
  16869.932599339827      0.154194229988      0.138511016558      0.132431452544
  16869.957619753426      0.119398587020      0.153368316657      0.132307741457
  16869.982640167025      0.128358923292      0.171766885983      0.117950536849
  16870.007660580628      0.181301043243      0.208958476711      0.106698863564
  16870.032680994227      0.236563269522      0.265830130400      0.107216279209
  16870.057701407826      0.258819059839      0.299128715139      0.100201118545
  16870.082721821425      0.248204475250      0.275206071712      0.081140134009
  16870.107742235024      0.218888964915      0.204671534805      0.068498131124
  16870.132762648627      0.195682324427      0.133972007978      0.079256956794
  16870.157783062226      0.196692578435      0.103797830761      0.121730527471
  16870.182803475825      0.203465685520      0.110926215164      0.179553420034
  16870.207823889425      0.191361180060      0.124751319523      0.218201156509
```

In the strongest row the mean of xx, yy and zz is 0.219, so before any further broadening σ = 16870.1 eV × (0.219/1e+07) × 2011 Å³/(ħc = 1973.3 eV Å) = 0.0377 Mb, as 1 Å² is 100 Mb. The table's scale differs from the bands' by a constant, and on theirs that row is at 6.78 eV.

With the PAW file's arbitrary constant, the hole changes the energy by (-823.469) − (-1069.233) = 245.764 eV, and the lowest empty level is at 0.689 eV. So on the scale with that constant, which isn't the photon's energy, the transitions begin at 246.452 eV. This site stands for Y2, Y3, Y4, Y8, Y10, Y11.

A hole in Y9's 1s shell, on a 2×2×1 mesh. The settings with the hole are below, and then the last cycles without it and with it.

```
ENCUT = 450
LREAL = Auto
NBANDS = 251
ISMEAR = 0
SIGMA = 0.03
METAGGA = R2SCAN
ICORELEVEL = 2
CLNT = 3
CLN = 1
CLL = 0
CLZ = 1
NELECT = 484.0

       N       E                     dE             d eps       ncg     rms          rms(c)
DAV:   7    -0.106923294322E+04    0.33170E-03   -0.20295E-03  2265   0.823E-02    0.444E-01
DAV:   8    -0.106923291030E+04    0.32920E-04   -0.18529E-04  1485   0.251E-02
   1 F= -.10692329E+04 E0= -.10692329E+04  d E =-.517283E-34
the core state eigenenergies are
  45-  1s -16947.3488  2s  -2336.3420  2p  -2084.4728  3s   -376.9195  3p   -293.9253
       3d   -156.9055

       N       E                     dE             d eps       ncg     rms          rms(c)
DAV:  15    -0.823842011193E+03    0.14265E-04   -0.14043E-03  2085   0.665E-02    0.104E-01
DAV:  16    -0.823841969436E+03    0.41758E-04   -0.27816E-04  1800   0.357E-02
   1 F= -.82384197E+03 E0= -.82384197E+03  d E =-.601441E-39
```

The transitions use 1380 bands on a 3×2×2 mesh, and are amplified 1e+07 times. These are VASP's rows round the strongest, with the energy in eV on its own scale and ε₂ along xx, yy and zz, cut of the off-diagonal columns, which aren't used:

```
  16869.908322093113      0.084747346362      0.134785671732      0.168509167547
  16869.933337341849      0.082626071511      0.141269253713      0.226336536862
  16869.958352590584      0.062897802279      0.143867707747      0.248986224286
  16869.983367839315      0.054553538789      0.152412085288      0.246024549396
  16870.008383088050      0.083548259400      0.168468087589      0.225534544850
  16870.033398336785      0.139599480386      0.188880387704      0.183360534354
  16870.058413585517      0.186195196235      0.201664101893      0.135186344138
  16870.083428834252      0.200674325326      0.187081490437      0.101117443142
  16870.108444082987      0.185232592089      0.142268398577      0.094762886761
  16870.133459331722      0.152845129921      0.090505291483      0.111067568590
  16870.158474580454      0.121301339169      0.056954008497      0.122200339620
  16870.183489829189      0.103284978501      0.045794909730      0.111188926310
  16870.208505077924      0.095920885994      0.051403305446      0.096150303760
```

In the strongest row the mean of xx, yy and zz is 0.174, so before any further broadening σ = 16870.1 eV × (0.174/1e+07) × 2011 Å³/(ħc = 1973.3 eV Å) = 0.03 Mb, as 1 Å² is 100 Mb. The table's scale differs from the bands' by a constant, and on theirs that row is at 6.78 eV.

With the PAW file's arbitrary constant, the hole changes the energy by (-823.842) − (-1069.233) = 245.391 eV, and the lowest empty level is at 1.003 eV. So on the scale with that constant, which isn't the photon's energy, the transitions begin at 246.394 eV. This site stands for Y9.

A hole in Y12's 1s shell, on a 2×2×1 mesh. The settings with the hole are below, and then the last cycles without it and with it.

```
ENCUT = 450
LREAL = Auto
NBANDS = 251
ISMEAR = 0
SIGMA = 0.03
METAGGA = R2SCAN
ICORELEVEL = 2
CLNT = 3
CLN = 1
CLL = 0
CLZ = 1
NELECT = 484.0

       N       E                     dE             d eps       ncg     rms          rms(c)
DAV:   7    -0.106923294322E+04    0.33170E-03   -0.20295E-03  2265   0.823E-02    0.444E-01
DAV:   8    -0.106923291030E+04    0.32921E-04   -0.18529E-04  1485   0.251E-02
   1 F= -.10692329E+04 E0= -.10692329E+04  d E =-.517283E-34
the core state eigenenergies are
  45-  1s -16947.8934  2s  -2336.8876  2p  -2085.0185  3s   -377.4600  3p   -294.4658
       3d   -157.4463

       N       E                     dE             d eps       ncg     rms          rms(c)
DAV:  25    -0.823284931066E+03    0.23807E-03   -0.14292E-03  2145   0.597E-02    0.191E-01
DAV:  26    -0.823284929119E+03    0.19466E-05   -0.10719E-04  1425   0.212E-02
   1 F= -.82328493E+03 E0= -.82328493E+03  d E =-.455525E-12
```

The transitions use 1380 bands on a 3×2×2 mesh, and are amplified 1e+07 times. These are VASP's rows round the strongest, with the energy in eV on its own scale and ε₂ along xx, yy and zz, cut of the off-diagonal columns, which aren't used:

```
  16869.915528864942      0.125055566141      0.136283427523      0.091071210288
  16869.940553464294      0.102860997297      0.152966564521      0.100375350728
  16869.965578063646      0.101336327585      0.166859330160      0.112812757334
  16869.990602662998      0.108066122744      0.172077677343      0.131453485463
  16870.015627262346      0.119619283354      0.167575053136      0.176837425018
  16870.040651861698      0.135054602565      0.172533816063      0.258021537753
  16870.065676461050      0.141474448540      0.192848732757      0.321282935688
  16870.090701060402      0.137551389272      0.198139589554      0.301351367347
  16870.115725659754      0.143310689954      0.174379989248      0.222792229026
  16870.140750259106      0.166033674844      0.157347884315      0.168457868941
  16870.165774858458      0.183111522390      0.182002184161      0.166591923549
  16870.190799457810      0.178726232890      0.239022999284      0.169340781176
  16870.215824057163      0.163123867999      0.285284279740      0.139527620328
```

In the strongest row the mean of xx, yy and zz is 0.219, so before any further broadening σ = 16870.1 eV × (0.219/1e+07) × 2011 Å³/(ħc = 1973.3 eV Å) = 0.0376 Mb, as 1 Å² is 100 Mb. The table's scale differs from the bands' by a constant, and on theirs that row is at 6.79 eV.

With the PAW file's arbitrary constant, the hole changes the energy by (-823.285) − (-1069.233) = 245.948 eV, and the lowest empty level is at 0.496 eV. So on the scale with that constant, which isn't the photon's energy, the transitions begin at 246.444 eV. This site stands for Y7, Y12.

A hole in Ag1's 1s shell, on a 2×2×1 mesh. The settings with the hole are below, and then the last cycles without it and with it.

```
ENCUT = 450
LREAL = Auto
NBANDS = 255
ISMEAR = 0
SIGMA = 0.03
NELECT = 492.0
METAGGA = R2SCAN
ICORELEVEL = 2
CLNT = 4
CLN = 1
CLL = 0
CLZ = 1

       N       E                     dE             d eps       ncg     rms          rms(c)
DAV:   7    -0.106712083496E+04    0.22162E-03   -0.27510E-03  3015   0.183E-01    0.386E-01
DAV:   8    -0.106712083541E+04   -0.45693E-06   -0.11123E-04  1335   0.282E-02
   1 F= -.10671208E+04 E0= -.10671208E+04  d E =-.402500E-24
the core state eigenenergies are
  57-  1s -25429.2577  2s  -3762.6757  2p  -3380.3418  3s   -695.4808  3p   -568.6484
       3d   -368.5794

       N       E                     dE             d eps       ncg     rms          rms(c)
DAV:  16    -0.105429937918E+04    0.40862E-05   -0.78955E-04  2505   0.635E-02    0.563E-02
DAV:  17    -0.105429938755E+04   -0.83756E-05   -0.10389E-04  1365   0.223E-02
   1 F= -.10542994E+04 E0= -.10542994E+04  d E =-.373521E-15
```

The transitions use 1380 bands on a 3×2×2 mesh, and are amplified 2e+07 times. These are VASP's rows round the strongest, with the energy in eV on its own scale and ε₂ along xx, yy and zz, cut of the off-diagonal columns, which aren't used:

```
  25327.726587597910      0.297670719557      0.696090347738      0.142340080222
  25327.752152680852      0.339686447835      0.619675757246      0.118906989644
  25327.777717763798      0.380285845561      0.559061735563      0.120806865804
  25327.803282846740      0.441676965224      0.477215201313      0.138908394216
  25327.828847929683      0.558077053822      0.380835792135      0.156816838392
  25327.854413012628      0.761552820505      0.318507509989      0.170649153677
  25327.879978095571      0.948268142833      0.283256586727      0.191453608827
  25327.905543178513      0.924257235417      0.225030321670      0.240262895526
  25327.931108261459      0.712249706389      0.154340819666      0.333088970719
  25327.956673344401      0.509711659920      0.118950213672      0.434030179377
  25327.982238427343      0.380414280035      0.116042810973      0.452574763612
  25328.007803510289      0.270337258788      0.106052878732      0.363274915831
  25328.033368593231      0.175583820787      0.075841225117      0.264779869664
```

In the strongest row the mean of xx, yy and zz is 0.474, so before any further broadening σ = 25327.9 eV × (0.474/2e+07) × 2011 Å³/(ħc = 1973.3 eV Å) = 0.0612 Mb, as 1 Å² is 100 Mb. The table's scale differs from the bands' by a constant, and on theirs that row is at 6.16 eV.

With the PAW file's arbitrary constant, the hole changes the energy by (-1054.299) − (-1067.121) = 12.821 eV, and the lowest empty level is at 2.435 eV. So on the scale with that constant, which isn't the photon's energy, the transitions begin at 15.257 eV. This site stands for Ag1.

A hole in Ag2's 1s shell, on a 2×2×1 mesh. The settings with the hole are below, and then the last cycles without it and with it.

```
ENCUT = 450
LREAL = Auto
NBANDS = 255
ISMEAR = 0
SIGMA = 0.03
NELECT = 492.0
METAGGA = R2SCAN
ICORELEVEL = 2
CLNT = 4
CLN = 1
CLL = 0
CLZ = 1

       N       E                     dE             d eps       ncg     rms          rms(c)
DAV:   7    -0.106711881606E+04    0.55436E-03   -0.30669E-03  3045   0.292E-01    0.415E-01
DAV:   8    -0.106711881186E+04    0.41926E-05   -0.43541E-04  2445   0.633E-02
   1 F= -.10671188E+04 E0= -.10671188E+04  d E =-.405502E-15
the core state eigenenergies are
  57-  1s -25429.9704  2s  -3763.3990  2p  -3381.0648  3s   -696.2006  3p   -569.3683
       3d   -369.3002

       N       E                     dE             d eps       ncg     rms          rms(c)
DAV:  15    -0.105371755103E+04    0.17470E-05   -0.13317E-03  2220   0.774E-02    0.431E-02
DAV:  16    -0.105371754793E+04    0.31087E-05   -0.19401E-04  1650   0.353E-02
   1 F= -.10537175E+04 E0= -.10537175E+04  d E =-.152595E-22
```

The transitions use 1380 bands on a 3×2×2 mesh, and are amplified 2e+07 times. These are VASP's rows round the strongest, with the energy in eV on its own scale and ε₂ along xx, yy and zz, cut of the off-diagonal columns, which aren't used:

```
  25326.652351052893      0.025745886866      0.029944488241      0.053329388388
  25326.677920768518      0.072167938901      0.025277603653      0.081875297170
  25326.703490484142      0.174338458929      0.045446456485      0.137250778197
  25326.729060199767      0.314765373178      0.066579293337      0.233393672452
  25326.754629915391      0.463246743953      0.083641831220      0.340624308476
  25326.780199631012      0.607808171634      0.104370163416      0.420613752006
  25326.805769346636      0.665157951437      0.116663891988      0.436188971110
  25326.831339062261      0.555009135206      0.107407550500      0.346801500981
  25326.856908777885      0.385961979537      0.093282841334      0.200628909497
  25326.882478493510      0.311586536687      0.089880264551      0.105443575691
  25326.908048209130      0.329563053006      0.090650641046      0.083994465322
  25326.933617924755      0.332115093966      0.082070862095      0.087306159957
  25326.959187640379      0.277336527405      0.066363594874      0.084140719948
```

In the strongest row the mean of xx, yy and zz is 0.406, so before any further broadening σ = 25326.8 eV × (0.406/2e+07) × 2011 Å³/(ħc = 1973.3 eV Å) = 0.0524 Mb, as 1 Å² is 100 Mb. The table's scale differs from the bands' by a constant, and on theirs that row is at 5.09 eV.

With the PAW file's arbitrary constant, the hole changes the energy by (-1053.718) − (-1067.119) = 13.401 eV, and the lowest empty level is at 1.779 eV. So on the scale with that constant, which isn't the photon's energy, the transitions begin at 15.180 eV. This site stands for Ag2.

### KY6AgAuBr21, polymorph F2, ordering F2-2

Within 0.02 Å its space group is P1, and its cell of 60 atoms has these vectors in Å, which fix x, y and z: a₁ = (10.9075, -0.0536, 0.0177); a₂ = (3.0644, 11.8421, 0.0025); a₃ = (1.7704, 1.7214, 15.6069). Each atom's number in VASP's tables for this cell (a supercell has its own), its site and its fractional coordinates are:

(This output is printed above, under “Field gradients at the nuclei of KY6AgAuBr21, polymorph F2”.)

(This table is printed above, under “Field gradients at the nuclei of KY6AgAuBr21, polymorph F2”.)

Its holes are made in a supercell of 60 atoms, in which a hole's images lie at least 10.9 Å away. The electron leaves the cell, whose charge a uniform background cancels.

With this electronic permittivity, from r²SCAN for independent particles, the images' energy is 0.419 eV.

```
  frequency dependent      REAL DIELECTRIC FUNCTION (independent particle, no local field effects) density-density
     E(ev)        X           Y           Z
  ------------------------------------------------
    0.000000    3.730043    3.700839    3.755121
```

Only the diagonal is shown and used.

A hole in K1's 1s shell, on a 2×2×1 mesh. The settings with the hole are below, and then the last cycles without it and with it.

```
ENCUT = 450
LREAL = Auto
NBANDS = 252
ISMEAR = 0
SIGMA = 0.03
NELECT = 486.0
METAGGA = R2SCAN
ICORELEVEL = 2
CLNT = 1
CLN = 1
CLL = 0
CLZ = 1

       N       E                     dE             d eps       ncg     rms          rms(c)
DAV:   7    -0.107174109769E+04    0.33922E-03   -0.66136E-03  2280   0.137E-01    0.504E-01
DAV:   8    -0.107174113857E+04   -0.40878E-04   -0.58347E-04  2475   0.584E-02
   1 F= -.10717411E+04 E0= -.10717411E+04  d E =-.119332E-15
the core state eigenenergies are
   1-  1s  -3553.4546  2s   -357.9744  2p   -284.9267

       N       E                     dE             d eps       ncg     rms          rms(c)
DAV:  15    -0.108886741598E+04    0.69488E-04   -0.68972E-04  2475   0.619E-02    0.973E-02
DAV:  16    -0.108886739123E+04    0.24744E-04   -0.10140E-04  1230   0.259E-02
   1 F= -.10888674E+04 E0= -.10888674E+04  d E =-.807202E-26
```

The transitions use 1380 bands on a 3×2×2 mesh, and are amplified 500000 times. These are VASP's rows round the strongest, with the energy in eV on its own scale and ε₂ along xx, yy and zz, cut of the off-diagonal columns, which aren't used:

```
   3530.614215778415      0.172747697189      0.301754684350      0.132910298333
   3530.638982772862      0.179194863423      0.389861884491      0.141456488350
   3530.663749767309      0.152314272266      0.426044057024      0.158465365239
   3530.688516761756      0.147791654077      0.410132121147      0.198965439194
   3530.713283756202      0.194486729026      0.423373017550      0.264249316457
   3530.738050750649      0.260743622353      0.515506643607      0.345645371775
   3530.762817745096      0.295531693286      0.601459116773      0.399607362966
   3530.787584739543      0.270407607010      0.574791304918      0.365174468570
   3530.812351733989      0.210975113569      0.471446985772      0.269664378230
   3530.837118728436      0.179590865145      0.379833346731      0.207844071014
   3530.861885722883      0.190236948329      0.308637846062      0.191418626426
   3530.886652717330      0.202187489055      0.248670955351      0.167810384250
   3530.911419711776      0.210835697159      0.209326380182      0.139199789739
```

In the strongest row the mean of xx, yy and zz is 0.432, so before any further broadening σ = 3530.8 eV × (0.432/500000) × 2018 Å³/(ħc = 1973.3 eV Å) = 0.312 Mb, as 1 Å² is 100 Mb. The table's scale differs from the bands' by a constant, and on theirs that row is at 6.55 eV.

With the PAW file's arbitrary constant, the hole changes the energy by (-1088.867) − (-1071.741) = -17.126 eV, and the lowest empty level is at 3.108 eV. So on the scale with that constant, which isn't the photon's energy, the transitions begin at -14.019 eV. This site stands for K1.

A hole in K2's 1s shell, on a 2×2×1 mesh. The settings with the hole are below, and then the last cycles without it and with it.

```
ENCUT = 450
LREAL = Auto
NBANDS = 252
ISMEAR = 0
SIGMA = 0.03
NELECT = 486.0
METAGGA = R2SCAN
ICORELEVEL = 2
CLNT = 1
CLN = 1
CLL = 0
CLZ = 1

       N       E                     dE             d eps       ncg     rms          rms(c)
DAV:   7    -0.107174311459E+04    0.21200E-03   -0.60679E-03  2340   0.132E-01    0.533E-01
DAV:   8    -0.107174313952E+04   -0.24935E-04   -0.43037E-04  2280   0.509E-02
   1 F= -.10717431E+04 E0= -.10717431E+04  d E =-.330168E-39
the core state eigenenergies are
   1-  1s  -3553.6166  2s   -358.1364  2p   -285.0888

       N       E                     dE             d eps       ncg     rms          rms(c)
DAV:  17    -0.108873020106E+04    0.53676E-04   -0.60187E-04  2115   0.490E-02    0.374E-01
DAV:  18    -0.108873018494E+04    0.16116E-04   -0.11132E-04  1215   0.259E-02
   1 F= -.10887302E+04 E0= -.10887302E+04  d E =-.224769E-35
```

The transitions use 1380 bands on a 3×2×2 mesh, and are amplified 500000 times. These are VASP's rows round the strongest, with the energy in eV on its own scale and ε₂ along xx, yy and zz, cut of the off-diagonal columns, which aren't used:

```
   3530.520323458903      0.237190770089      0.397728479753      0.178697890173
   3530.545082263736      0.239920253751      0.373496988252      0.197295228108
   3530.569841068569      0.229348439518      0.362484981707      0.211370199791
   3530.594599873402      0.238506313485      0.383750483500      0.244099585843
   3530.619358678235      0.258192614061      0.397703849975      0.289358731808
   3530.644117483068      0.270047071016      0.395938479797      0.315084217632
   3530.668876287901      0.278373671018      0.399962058080      0.305487902364
   3530.693635092734      0.277888843682      0.396712375851      0.291333946703
   3530.718393897567      0.238881377297      0.368401367563      0.308599399310
   3530.743152702400      0.169272110580      0.318427815327      0.327309637876
   3530.767911507233      0.134949489904      0.269205545434      0.297072880395
   3530.792670312066      0.177127111829      0.254490016599      0.223443873175
   3530.817429116898      0.258406966981      0.293144656365      0.162464805737
```

In the strongest row the mean of xx, yy and zz is 0.328, so before any further broadening σ = 3530.7 eV × (0.328/500000) × 2018 Å³/(ħc = 1973.3 eV Å) = 0.237 Mb, as 1 Å² is 100 Mb. The table's scale differs from the bands' by a constant, and on theirs that row is at 6.46 eV.

With the PAW file's arbitrary constant, the hole changes the energy by (-1088.730) − (-1071.743) = -16.987 eV, and the lowest empty level is at 3.111 eV. So on the scale with that constant, which isn't the photon's energy, the transitions begin at -13.876 eV. This site stands for K2.

The K edge of Br4 gave nothing, since it stopped with an error.

A hole in Br7's 1s shell, on a 2×2×1 mesh. The settings with the hole are below, and then the last cycles without it and with it.

```
ENCUT = 450
LREAL = Auto
NBANDS = 251
ISMEAR = 0
SIGMA = 0.03
METAGGA = R2SCAN
ICORELEVEL = 2
CLNT = 2
CLN = 1
CLL = 0
CLZ = 1
NELECT = 484.0

       N       E                     dE             d eps       ncg     rms          rms(c)
DAV:   7    -0.106921969374E+04    0.34142E-03   -0.25914E-03  2160   0.884E-02    0.435E-01
DAV:   8    -0.106921968550E+04    0.82423E-05   -0.24414E-04  1695   0.267E-02
   1 F= -.10692197E+04 E0= -.10692197E+04  d E =-.970705E-15
the core state eigenenergies are
   3-  1s -13387.3849  2s  -1752.8956  2p  -1549.9034  3s   -243.0327  3p   -177.6821
       3d    -69.0988

       N       E                     dE             d eps       ncg     rms          rms(c)
DAV:  16    -0.775075274912E+03    0.14010E-03   -0.56912E-04  2340   0.727E-02    0.553E-02
DAV:  17    -0.775075287033E+03   -0.12121E-04   -0.41460E-04  1890   0.446E-02
   1 F= -.77507529E+03 E0= -.77507529E+03  d E =-.541056E-21
```

The transitions use 1380 bands on a 3×2×2 mesh, and are amplified 7e+06 times. These are VASP's rows round the strongest, with the energy in eV on its own scale and ε₂ along xx, yy and zz, cut of the off-diagonal columns, which aren't used:

```
  13320.566685031627      0.052747069892      0.354644435844      0.260848339206
  13320.591552748761      0.086985519059      0.381841256218      0.233883584485
  13320.616420465896      0.156921563234      0.423086304719      0.179461208372
  13320.641288183031      0.261455970449      0.504676398000      0.146267156114
  13320.666155900166      0.376933413844      0.605255851704      0.164135923697
  13320.691023617301      0.470836595386      0.673343986931      0.241739109542
  13320.715891334437      0.516912452264      0.678057118237      0.337138372011
  13320.740759051572      0.489770539935      0.616716481658      0.361022996279
  13320.765626768707      0.380450207985      0.487294543495      0.278652237503
  13320.790494485842      0.235000218545      0.319089780917      0.158392463146
  13320.815362202977      0.123931856697      0.178994608450      0.076933183598
  13320.840229920112      0.074548509199      0.103510835456      0.045747754133
  13320.865097637246      0.065681787064      0.072043368974      0.044807204113
```

In the strongest row the mean of xx, yy and zz is 0.511, so before any further broadening σ = 13320.7 eV × (0.511/7e+06) × 2018 Å³/(ħc = 1973.3 eV Å) = 0.0994 Mb, as 1 Å² is 100 Mb. The table's scale differs from the bands' by a constant, and on theirs that row is at 4.36 eV.

With the PAW file's arbitrary constant, the hole changes the energy by (-775.075) − (-1069.220) = 294.144 eV, and the lowest empty level is at 2.574 eV. So on the scale with that constant, which isn't the photon's energy, the transitions begin at 296.718 eV. This site stands for Br7, Br9, Br26, Br34.

A hole in Br12's 1s shell, on a 2×2×1 mesh. The settings with the hole are below, and then the last cycles without it and with it.

```
ENCUT = 450
LREAL = Auto
NBANDS = 251
ISMEAR = 0
SIGMA = 0.03
METAGGA = R2SCAN
ICORELEVEL = 2
CLNT = 2
CLN = 1
CLL = 0
CLZ = 1
NELECT = 484.0

       N       E                     dE             d eps       ncg     rms          rms(c)
DAV:   7    -0.106921922576E+04    0.33866E-03   -0.26138E-03  2160   0.887E-02    0.439E-01
DAV:   8    -0.106921921694E+04    0.88200E-05   -0.24435E-04  1695   0.266E-02
   1 F= -.10692192E+04 E0= -.10692192E+04  d E =-.104674E-14
the core state eigenenergies are
   3-  1s -13387.1364  2s  -1752.6539  2p  -1549.6609  3s   -242.7978  3p   -177.4473
       3d    -68.8652

       N       E                     dE             d eps       ncg     rms          rms(c)
DAV:  15    -0.775157386162E+03    0.16612E-03   -0.51797E-04  2085   0.684E-02    0.490E-02
DAV:  16    -0.775157350105E+03    0.36057E-04   -0.45691E-04  1950   0.536E-02
   1 F= -.77515735E+03 E0= -.77515735E+03  d E =-.579633E-18
```

The transitions use 1380 bands on a 3×2×2 mesh, and are amplified 7e+06 times. These are VASP's rows round the strongest, with the energy in eV on its own scale and ε₂ along xx, yy and zz, cut of the off-diagonal columns, which aren't used:

```
  13318.994041002637      0.261796886738      0.067556850533      0.028978115977
  13319.018905364475      0.521310737985      0.143267319611      0.058694129427
  13319.043769726315      0.650147623041      0.221010352549      0.075789371369
  13319.068634088155      0.543158270217      0.343733681523      0.071071898677
  13319.093498449995      0.385382483849      0.622210455444      0.068996948823
  13319.118362811834      0.321094701876      0.969163979134      0.081535433935
  13319.143227173674      0.272138074212      1.051624128190      0.083394496845
  13319.168091535514      0.172038148036      0.749420253454      0.058800598411
  13319.192955897353      0.072042397003      0.345029263574      0.026908040972
  13319.217820259191      0.019352558992      0.101771913900      0.007866224995
  13319.242684621031      0.003292766097      0.019116842962      0.001459189711
  13319.267548982871      0.000352166442      0.002276608516      0.000171082808
  13319.292413344710      0.000023562415      0.000171333897      0.000012649463
```

In the strongest row the mean of xx, yy and zz is 0.469, so before any further broadening σ = 13319.1 eV × (0.469/7e+06) × 2018 Å³/(ħc = 1973.3 eV Å) = 0.0913 Mb, as 1 Å² is 100 Mb. The table's scale differs from the bands' by a constant, and on theirs that row is at 2.78 eV.

With the PAW file's arbitrary constant, the hole changes the energy by (-775.157) − (-1069.219) = 294.062 eV, and the lowest empty level is at 2.678 eV. So on the scale with that constant, which isn't the photon's energy, the transitions begin at 296.740 eV. This site stands for Br12, Br20, Br35, Br37.

A hole in Br15's 1s shell, on a 2×2×1 mesh. The settings with the hole are below, and then the last cycles without it and with it.

```
ENCUT = 450
LREAL = Auto
NBANDS = 251
ISMEAR = 0
SIGMA = 0.03
METAGGA = R2SCAN
ICORELEVEL = 2
CLNT = 2
CLN = 1
CLL = 0
CLZ = 1
NELECT = 484.0

       N       E                     dE             d eps       ncg     rms          rms(c)
DAV:   7    -0.106921921474E+04    0.34168E-03   -0.26209E-03  2160   0.888E-02    0.436E-01
DAV:   8    -0.106921920762E+04    0.71262E-05   -0.24533E-04  1710   0.267E-02
   1 F= -.10692192E+04 E0= -.10692192E+04  d E =-.102577E-14
the core state eigenenergies are
   3-  1s -13386.6343  2s  -1752.1388  2p  -1549.1475  3s   -242.2625  3p   -176.9114
       3d    -68.3271

       N       E                     dE             d eps       ncg     rms          rms(c)
DAV:  15    -0.775761939801E+03    0.95028E-04   -0.18120E-03  2565   0.859E-02    0.937E-02
DAV:  16    -0.775761943332E+03   -0.35303E-05   -0.29936E-04  1980   0.294E-02
   1 F= -.77576194E+03 E0= -.77576194E+03  d E =-.102694E-15
```

The transitions use 1380 bands on a 3×2×2 mesh, and are amplified 7e+06 times. These are VASP's rows round the strongest, with the energy in eV on its own scale and ε₂ along xx, yy and zz, cut of the off-diagonal columns, which aren't used:

```
  13320.721692794294      0.019677547600      0.133408135289      0.020287221649
  13320.746558768029      0.028123529834      0.215169044799      0.023250173779
  13320.771424741763      0.046162809303      0.329405086581      0.022534035415
  13320.796290715498      0.083064970863      0.491879953210      0.019062349599
  13320.821156689233      0.143928277660      0.727900417972      0.015633137218
  13320.846022662969      0.218587495988      0.992850303935      0.014401828216
  13320.870888636702      0.270957593007      1.111344301334      0.013936459928
  13320.895754610438      0.261585270903      0.957639466971      0.011714017377
  13320.920620584173      0.193464666904      0.636068883829      0.008368072197
  13320.945486557906      0.117629838165      0.356980609920      0.006570083627
  13320.970352531642      0.073064657863      0.211864032630      0.007287983481
  13320.995218505377      0.050211191175      0.142960540516      0.008443781492
  13321.020084479111      0.031217605824      0.089265173028      0.009036672688
```

In the strongest row the mean of xx, yy and zz is 0.465, so before any further broadening σ = 13320.9 eV × (0.465/7e+06) × 2018 Å³/(ħc = 1973.3 eV Å) = 0.0906 Mb, as 1 Å² is 100 Mb. The table's scale differs from the bands' by a constant, and on theirs that row is at 4.51 eV.

With the PAW file's arbitrary constant, the hole changes the energy by (-775.762) − (-1069.219) = 293.457 eV, and the lowest empty level is at 2.716 eV. So on the scale with that constant, which isn't the photon's energy, the transitions begin at 296.174 eV. This site stands for Br15, Br18.

A hole in Br16's 1s shell, on a 2×2×1 mesh. The settings with the hole are below, and then the last cycles without it and with it.

```
ENCUT = 450
LREAL = Auto
NBANDS = 251
ISMEAR = 0
SIGMA = 0.03
METAGGA = R2SCAN
ICORELEVEL = 2
CLNT = 2
CLN = 1
CLL = 0
CLZ = 1
NELECT = 484.0

       N       E                     dE             d eps       ncg     rms          rms(c)
DAV:   7    -0.106921924885E+04    0.34849E-03   -0.25962E-03  2160   0.888E-02    0.431E-01
DAV:   8    -0.106921924395E+04    0.48964E-05   -0.25936E-04  1710   0.270E-02
   1 F= -.10692192E+04 E0= -.10692192E+04  d E =-.952919E-15
the core state eigenenergies are
   3-  1s -13386.9090  2s  -1752.4057  2p  -1549.4153  3s   -242.5203  3p   -177.1689
       3d    -68.5834

       N       E                     dE             d eps       ncg     rms          rms(c)
DAV:  16    -0.775683632987E+03    0.80007E-04   -0.39541E-04  1980   0.499E-02    0.969E-02
DAV:  17    -0.775683624209E+03    0.87783E-05   -0.15085E-04  1410   0.395E-02
   1 F= -.77568362E+03 E0= -.77568362E+03  d E =-.522448E-34
```

The transitions use 1380 bands on a 3×2×2 mesh, and are amplified 7e+06 times. These are VASP's rows round the strongest, with the energy in eV on its own scale and ε₂ along xx, yy and zz, cut of the off-diagonal columns, which aren't used:

```
  13318.913680415526      0.000071245595      0.000000345495      0.000208458509
  13318.938546986974      0.001072679758      0.000005749869      0.003137590755
  13318.963413558420      0.009909292804      0.000058746894      0.028970673926
  13318.988280129868      0.056194002137      0.000368537866      0.164178311947
  13319.013146701316      0.195716047600      0.001423727657      0.571318797403
  13319.038013272764      0.418855739916      0.003464271235      1.221394400752
  13319.062879844210      0.551108775783      0.006114778603      1.604980993196
  13319.087746415658      0.446309068892      0.012539114708      1.297522273260
  13319.112612987106      0.223875482781      0.035207706061      0.648187493604
  13319.137479558553      0.072999637221      0.081921333360      0.206684556195
  13319.162346130001      0.021015871838      0.124443870791      0.052134441494
  13319.187212701449      0.011105698873      0.118862579669      0.019297403747
  13319.212079272897      0.012165330369      0.074497571684      0.011325114083
```

In the strongest row the mean of xx, yy and zz is 0.721, so before any further broadening σ = 13319.1 eV × (0.721/7e+06) × 2018 Å³/(ħc = 1973.3 eV Å) = 0.14 Mb, as 1 Å² is 100 Mb. The table's scale differs from the bands' by a constant, and on theirs that row is at 2.70 eV.

With the PAW file's arbitrary constant, the hole changes the energy by (-775.684) − (-1069.219) = 293.536 eV, and the lowest empty level is at 2.700 eV. So on the scale with that constant, which isn't the photon's energy, the transitions begin at 296.235 eV. This site stands for Br16, Br31.

A hole in Br17's 1s shell, on a 2×2×1 mesh. The settings with the hole are below, and then the last cycles without it and with it.

```
ENCUT = 450
LREAL = Auto
NBANDS = 251
ISMEAR = 0
SIGMA = 0.03
METAGGA = R2SCAN
ICORELEVEL = 2
CLNT = 2
CLN = 1
CLL = 0
CLZ = 1
NELECT = 484.0

       N       E                     dE             d eps       ncg     rms          rms(c)
DAV:   7    -0.106921845073E+04    0.33732E-03   -0.25961E-03  2160   0.884E-02    0.434E-01
DAV:   8    -0.106921844292E+04    0.78041E-05   -0.24335E-04  1695   0.267E-02
   1 F= -.10692184E+04 E0= -.10692184E+04  d E =-.690558E-15
the core state eigenenergies are
   3-  1s -13386.3393  2s  -1751.8612  2p  -1548.8676  3s   -242.0106  3p   -176.6604
       3d    -68.0789

       N       E                     dE             d eps       ncg     rms          rms(c)
DAV:  16    -0.775865730148E+03    0.71826E-04   -0.33600E-04  1830   0.356E-02    0.768E-02
DAV:  17    -0.775865704943E+03    0.25205E-04   -0.16173E-04  1410   0.310E-02
   1 F= -.77586570E+03 E0= -.77586570E+03  d E =-.178523E-11
```

The transitions use 1380 bands on a 3×2×2 mesh, and are amplified 7e+06 times. These are VASP's rows round the strongest, with the energy in eV on its own scale and ε₂ along xx, yy and zz, cut of the off-diagonal columns, which aren't used:

```
  13318.883697765266      0.000008839604      0.000000078604      0.000041439644
  13318.908566095371      0.000157840462      0.000001398996      0.000738869632
  13318.933434425477      0.001722762466      0.000015199339      0.008052044543
  13318.958302755582      0.011494696624      0.000100809744      0.053638318555
  13318.983171085685      0.046889722097      0.000408334354      0.218433065261
  13319.008039415790      0.116953065593      0.001014055489      0.543849255964
  13319.032907745895      0.178398861724      0.001614051157      0.827936550772
  13319.057776076001      0.166682390315      0.002423970412      0.770752766193
  13319.082644406106      0.097099646287      0.008050437171      0.438830589861
  13319.107512736209      0.042964532235      0.034085954806      0.152992436000
  13319.132381066314      0.036624500216      0.107473639552      0.033455538198
  13319.157249396420      0.063331358532      0.243711182247      0.007205342265
  13319.182117726525      0.097253406675      0.408559728747      0.007341054642
```

In the strongest row the mean of xx, yy and zz is 0.336, so before any further broadening σ = 13319.0 eV × (0.336/7e+06) × 2018 Å³/(ħc = 1973.3 eV Å) = 0.0654 Mb, as 1 Å² is 100 Mb. The table's scale differs from the bands' by a constant, and on theirs that row is at 2.67 eV.

With the PAW file's arbitrary constant, the hole changes the energy by (-775.866) − (-1069.218) = 293.353 eV, and the lowest empty level is at 2.680 eV. So on the scale with that constant, which isn't the photon's energy, the transitions begin at 296.032 eV. This site stands for Br1, Br2, Br4, Br17.

A hole in Br21's 1s shell, on a 2×2×1 mesh. The settings with the hole are below, and then the last cycles without it and with it.

```
ENCUT = 450
LREAL = Auto
NBANDS = 251
ISMEAR = 0
SIGMA = 0.03
METAGGA = R2SCAN
ICORELEVEL = 2
CLNT = 2
CLN = 1
CLL = 0
CLZ = 1
NELECT = 484.0

       N       E                     dE             d eps       ncg     rms          rms(c)
DAV:   7    -0.106921914739E+04    0.34761E-03   -0.26116E-03  2160   0.888E-02    0.438E-01
DAV:   8    -0.106921913930E+04    0.80904E-05   -0.24859E-04  1710   0.268E-02
   1 F= -.10692191E+04 E0= -.10692191E+04  d E =-.799903E-15
the core state eigenenergies are
   3-  1s -13386.9363  2s  -1752.4531  2p  -1549.4602  3s   -242.5974  3p   -177.2470
       3d    -68.6648

       N       E                     dE             d eps       ncg     rms          rms(c)
DAV:  25    -0.775419193914E+03   -0.46626E-03   -0.11050E-04  1230   0.226E-02    0.140E+00
DAV:  26    -0.775419237275E+03   -0.43360E-04   -0.58630E-05  1260   0.276E-02
   1 F= -.77541924E+03 E0= -.77541924E+03  d E =-.549186E-15
```

The transitions use 1380 bands on a 3×2×2 mesh, and are amplified 7e+06 times. These are VASP's rows round the strongest, with the energy in eV on its own scale and ε₂ along xx, yy and zz, cut of the off-diagonal columns, which aren't used:

```
  13320.567066810772      0.149877601696      0.111642142666      0.359932715040
  13320.591936849885      0.178240600557      0.144197334231      0.322053474133
  13320.616806888997      0.232581720422      0.213608403153      0.284041425144
  13320.641676928110      0.310862735963      0.310179838102      0.266150387026
  13320.666546967223      0.391150038915      0.409623519844      0.263047671175
  13320.691417006334      0.439086068415      0.485250466297      0.265545735236
  13320.716287045447      0.429573086546      0.518937402334      0.260153682241
  13320.741157084558      0.379005041046      0.521763578220      0.233523503607
  13320.766027123671      0.316417053223      0.506834168531      0.188215101335
  13320.790897162784      0.258149784440      0.473207936253      0.145751891809
  13320.815767201895      0.218968396889      0.436027966266      0.123834113887
  13320.840637241008      0.197199321912      0.406382656710      0.122011858265
  13320.865507280119      0.171940080427      0.370395689383      0.128917486192
```

In the strongest row the mean of xx, yy and zz is 0.403, so before any further broadening σ = 13320.7 eV × (0.403/7e+06) × 2018 Å³/(ħc = 1973.3 eV Å) = 0.0784 Mb, as 1 Å² is 100 Mb. The table's scale differs from the bands' by a constant, and on theirs that row is at 4.36 eV.

With the PAW file's arbitrary constant, the hole changes the energy by (-775.419) − (-1069.219) = 293.800 eV, and the lowest empty level is at 2.438 eV. So on the scale with that constant, which isn't the photon's energy, the transitions begin at 296.238 eV. This site stands for Br5, Br6, Br8, Br10, Br11, Br13, Br14, Br19, Br21, Br22, Br23, Br24, Br25, Br27, Br28, Br33, Br36, Br38, Br39, Br40, Br41, Br42.

A hole in Br32's 1s shell, on a 2×2×1 mesh. The settings with the hole are below, and then the last cycles without it and with it.

```
ENCUT = 450
LREAL = Auto
NBANDS = 251
ISMEAR = 0
SIGMA = 0.03
METAGGA = R2SCAN
ICORELEVEL = 2
CLNT = 2
CLN = 1
CLL = 0
CLZ = 1
NELECT = 484.0

       N       E                     dE             d eps       ncg     rms          rms(c)
DAV:   7    -0.106921967267E+04    0.35354E-03   -0.25914E-03  2160   0.885E-02    0.438E-01
DAV:   8    -0.106921966437E+04    0.82999E-05   -0.24678E-04  1695   0.269E-02
   1 F= -.10692197E+04 E0= -.10692197E+04  d E =-.103281E-14
the core state eigenenergies are
   3-  1s -13387.5741  2s  -1753.0619  2p  -1550.0724  3s   -243.1743  3p   -177.8227
       3d    -69.2356

       N       E                     dE             d eps       ncg     rms          rms(c)
DAV:  16    -0.775140878068E+03    0.23980E-04   -0.62130E-04  2250   0.548E-02    0.391E-02
DAV:  17    -0.775140889346E+03   -0.11279E-04   -0.17589E-04  1575   0.239E-02
   1 F= -.77514089E+03 E0= -.77514089E+03  d E =-.837611E-18
```

The transitions use 1380 bands on a 3×2×2 mesh, and are amplified 7e+06 times. These are VASP's rows round the strongest, with the energy in eV on its own scale and ε₂ along xx, yy and zz, cut of the off-diagonal columns, which aren't used:

```
  13317.900690999142      0.001216332340      0.000100688226      0.000039772124
  13317.925556301199      0.016564970330      0.001369118453      0.000542291996
  13317.950421603255      0.138995634596      0.011467608889      0.004556610077
  13317.975286905310      0.719665704348      0.059253815300      0.023629874327
  13318.000152207367      2.302790732878      0.189167116663      0.075748585716
  13318.025017509422      4.560861514387      0.373715328583      0.150335129573
  13318.049882811478      5.599452927429      0.457564335250      0.184993445054
  13318.074748113533      4.266850640686      0.347661299547      0.141322718813
  13318.099613415590      2.020056580717      0.164101154459      0.067087905980
  13318.124478717646      0.594538419785      0.048152195674      0.019801486140
  13318.149344019701      0.108800594829      0.008785738954      0.003634296706
  13318.174209321758      0.012376364998      0.000996565854      0.000414627092
  13318.199074623813      0.000874489211      0.000070228839      0.000029381160
```

In the strongest row the mean of xx, yy and zz is 2.08, so before any further broadening σ = 13318.0 eV × (2.08/7e+06) × 2018 Å³/(ħc = 1973.3 eV Å) = 0.405 Mb, as 1 Å² is 100 Mb. The table's scale differs from the bands' by a constant, and on theirs that row is at 1.69 eV.

With the PAW file's arbitrary constant, the hole changes the energy by (-775.141) − (-1069.220) = 294.079 eV, and the lowest empty level is at 1.683 eV. So on the scale with that constant, which isn't the photon's energy, the transitions begin at 295.762 eV. This site stands for Br3, Br29, Br30, Br32.

A hole in Y1's 1s shell, on a 2×2×1 mesh. The settings with the hole are below, and then the last cycles without it and with it.

```
ENCUT = 450
LREAL = Auto
NBANDS = 251
ISMEAR = 0
SIGMA = 0.03
METAGGA = R2SCAN
ICORELEVEL = 2
CLNT = 3
CLN = 1
CLL = 0
CLZ = 1
NELECT = 484.0

       N       E                     dE             d eps       ncg     rms          rms(c)
DAV:   7    -0.106921356373E+04    0.32896E-03   -0.25719E-03  2160   0.880E-02    0.433E-01
DAV:   8    -0.106921355654E+04    0.71938E-05   -0.24014E-04  1695   0.265E-02
   1 F= -.10692136E+04 E0= -.10692136E+04  d E =-.101626E-14
the core state eigenenergies are
  45-  1s -16947.7730  2s  -2336.7675  2p  -2084.8983  3s   -377.3423  3p   -294.3481
       3d   -157.3286

       N       E                     dE             d eps       ncg     rms          rms(c)
DAV:  17    -0.823427153915E+03    0.89223E-04   -0.57881E-04  2385   0.695E-02    0.500E-02
DAV:  18    -0.823427182432E+03   -0.28517E-04   -0.35976E-04  1980   0.288E-02
   1 F= -.82342718E+03 E0= -.82342718E+03  d E =-.667025E-12
```

The transitions use 1380 bands on a 3×2×2 mesh, and are amplified 1e+07 times. These are VASP's rows round the strongest, with the energy in eV on its own scale and ε₂ along xx, yy and zz, cut of the off-diagonal columns, which aren't used:

```
  16872.117338689692      0.173207882721      0.138469816343      0.226533986954
  16872.142358112975      0.128369780276      0.167211031068      0.214647910145
  16872.167377536258      0.116397499331      0.194437840960      0.210321953622
  16872.192396959541      0.138418667617      0.213626696754      0.213429086795
  16872.217416382824      0.167930631746      0.232841278594      0.202729763198
  16872.242435806111      0.189152811380      0.257202096795      0.180649634613
  16872.267455229394      0.202859587005      0.274124657713      0.157804299591
  16872.292474652677      0.211977733679      0.253379894362      0.133321713740
  16872.317494075960      0.206663669439      0.189985115095      0.113771219277
  16872.342513499243      0.182162603575      0.131391632884      0.112751567073
  16872.367532922530      0.153829278397      0.120136739377      0.124163165178
  16872.392552345813      0.134469748545      0.150562155323      0.129055299467
  16872.417571769096      0.123438269922      0.183428083683      0.124119459099
```

In the strongest row the mean of xx, yy and zz is 0.212, so before any further broadening σ = 16872.3 eV × (0.212/1e+07) × 2018 Å³/(ħc = 1973.3 eV Å) = 0.0365 Mb, as 1 Å² is 100 Mb. The table's scale differs from the bands' by a constant, and on theirs that row is at 8.99 eV.

With the PAW file's arbitrary constant, the hole changes the energy by (-823.427) − (-1069.214) = 245.786 eV, and the lowest empty level is at 0.691 eV. So on the scale with that constant, which isn't the photon's energy, the transitions begin at 246.478 eV. This site stands for Y1.

A hole in Y2's 1s shell, on a 2×2×1 mesh. The settings with the hole are below, and then the last cycles without it and with it.

```
ENCUT = 450
LREAL = Auto
NBANDS = 251
ISMEAR = 0
SIGMA = 0.03
METAGGA = R2SCAN
ICORELEVEL = 2
CLNT = 3
CLN = 1
CLL = 0
CLZ = 1
NELECT = 484.0

       N       E                     dE             d eps       ncg     rms          rms(c)
DAV:   7    -0.106921356373E+04    0.32896E-03   -0.25719E-03  2160   0.880E-02    0.433E-01
DAV:   8    -0.106921355654E+04    0.71946E-05   -0.24014E-04  1695   0.265E-02
   1 F= -.10692136E+04 E0= -.10692136E+04  d E =-.101626E-14
the core state eigenenergies are
  45-  1s -16947.8496  2s  -2336.8446  2p  -2084.9754  3s   -377.4176  3p   -294.4234
       3d   -157.4040

       N       E                     dE             d eps       ncg     rms          rms(c)
DAV:  18    -0.823371463590E+03    0.68449E-04   -0.25245E-04  1830   0.293E-02    0.156E-01
DAV:  19    -0.823371442843E+03    0.20747E-04   -0.45348E-05  1200   0.134E-02
   1 F= -.82337144E+03 E0= -.82337144E+03  d E =-.145941E-40
```

The transitions use 1380 bands on a 3×2×2 mesh, and are amplified 1e+07 times. These are VASP's rows round the strongest, with the energy in eV on its own scale and ε₂ along xx, yy and zz, cut of the off-diagonal columns, which aren't used:

```
  16870.849624996590      0.082744431531      0.078226577090      0.069288145557
  16870.874644542127      0.087820335149      0.082206847468      0.077257956591
  16870.899664087661      0.095957106369      0.096659075069      0.086763804619
  16870.924683633199      0.113854583004      0.114474103215      0.111596047482
  16870.949703178736      0.136021004618      0.128541329286      0.150536824530
  16870.974722724273      0.141745594541      0.135711793876      0.196682535895
  16870.999742269811      0.126103235198      0.132833372130      0.243488145640
  16871.024761815348      0.109474453294      0.119269222795      0.266107419491
  16871.049781360885      0.107011251388      0.098204350835      0.239922137441
  16871.074800906419      0.121273355685      0.079354041006      0.184810412252
  16871.099820451956      0.149467497063      0.075073491218      0.150128817070
  16871.124839997494      0.169142723857      0.085184593629      0.150153824145
  16871.149859543031      0.156015220437      0.095772975571      0.153754541756
```

In the strongest row the mean of xx, yy and zz is 0.167, so before any further broadening σ = 16871.0 eV × (0.167/1e+07) × 2018 Å³/(ħc = 1973.3 eV Å) = 0.0289 Mb, as 1 Å² is 100 Mb. The table's scale differs from the bands' by a constant, and on theirs that row is at 7.72 eV.

With the PAW file's arbitrary constant, the hole changes the energy by (-823.371) − (-1069.214) = 245.842 eV, and the lowest empty level is at 0.669 eV. So on the scale with that constant, which isn't the photon's energy, the transitions begin at 246.512 eV. This site stands for Y2.

A hole in Y5's 1s shell, on a 2×2×1 mesh. The settings with the hole are below, and then the last cycles without it and with it.

```
ENCUT = 450
LREAL = Auto
NBANDS = 251
ISMEAR = 0
SIGMA = 0.03
METAGGA = R2SCAN
ICORELEVEL = 2
CLNT = 3
CLN = 1
CLL = 0
CLZ = 1
NELECT = 484.0

       N       E                     dE             d eps       ncg     rms          rms(c)
DAV:   7    -0.106921356373E+04    0.32896E-03   -0.25719E-03  2160   0.880E-02    0.433E-01
DAV:   8    -0.106921355654E+04    0.71948E-05   -0.24014E-04  1695   0.265E-02
   1 F= -.10692136E+04 E0= -.10692136E+04  d E =-.101626E-14
the core state eigenenergies are
  45-  1s -16947.9280  2s  -2336.9176  2p  -2085.0490  3s   -377.4852  3p   -294.4909
       3d   -157.4713

       N       E                     dE             d eps       ncg     rms          rms(c)
DAV:  17    -0.823331116674E+03    0.89016E-04   -0.80302E-04  2250   0.648E-02    0.148E-01
DAV:  18    -0.823331096896E+03    0.19778E-04   -0.29078E-04  1890   0.329E-02
   1 F= -.82333110E+03 E0= -.82333110E+03  d E =-.792938E-14
```

The transitions use 1380 bands on a 3×2×2 mesh, and are amplified 1e+07 times. These are VASP's rows round the strongest, with the energy in eV on its own scale and ε₂ along xx, yy and zz, cut of the off-diagonal columns, which aren't used:

```
  16871.851040984264      0.133811096663      0.077524136382      0.138330151449
  16871.876060539162      0.144916501809      0.083401548399      0.141758479765
  16871.901080094060      0.162239541791      0.103510045393      0.152334106044
  16871.926099648961      0.179703999179      0.120221666351      0.169595244717
  16871.951119203859      0.189430122131      0.127702822499      0.175243258275
  16871.976138758757      0.191122589717      0.135798862381      0.167632673626
  16872.001158313655      0.189017479781      0.144457597420      0.161219128994
  16872.026177868553      0.185918585671      0.141313669145      0.155556259185
  16872.051197423451      0.178969962974      0.127923156681      0.147490882414
  16872.076216978348      0.164307765720      0.119017574718      0.144934782849
  16872.101236533246      0.144229613321      0.119621841507      0.151586120819
  16872.126256088144      0.124390726167      0.123652193872      0.161893219354
  16872.151275643042      0.111391730694      0.131065826640      0.169556808212
```

In the strongest row the mean of xx, yy and zz is 0.165, so before any further broadening σ = 16872.0 eV × (0.165/1e+07) × 2018 Å³/(ħc = 1973.3 eV Å) = 0.0285 Mb, as 1 Å² is 100 Mb. The table's scale differs from the bands' by a constant, and on theirs that row is at 8.72 eV.

With the PAW file's arbitrary constant, the hole changes the energy by (-823.331) − (-1069.214) = 245.882 eV, and the lowest empty level is at 0.636 eV. So on the scale with that constant, which isn't the photon's energy, the transitions begin at 246.518 eV. This site stands for Y5.

A hole in Y6's 1s shell, on a 2×2×1 mesh. The settings with the hole are below, and then the last cycles without it and with it.

```
ENCUT = 450
LREAL = Auto
NBANDS = 251
ISMEAR = 0
SIGMA = 0.03
METAGGA = R2SCAN
ICORELEVEL = 2
CLNT = 3
CLN = 1
CLL = 0
CLZ = 1
NELECT = 484.0

       N       E                     dE             d eps       ncg     rms          rms(c)
DAV:   7    -0.106921356373E+04    0.32896E-03   -0.25719E-03  2160   0.880E-02    0.433E-01
DAV:   8    -0.106921355654E+04    0.71951E-05   -0.24014E-04  1695   0.265E-02
   1 F= -.10692136E+04 E0= -.10692136E+04  d E =-.101626E-14
the core state eigenenergies are
  45-  1s -16947.5300  2s  -2336.5233  2p  -2084.6541  3s   -377.1009  3p   -294.1067
       3d   -157.0870

       N       E                     dE             d eps       ncg     rms          rms(c)
DAV:  16    -0.823652663775E+03    0.11284E-03   -0.81820E-04  2265   0.799E-02    0.888E-02
DAV:  17    -0.823652693612E+03   -0.29837E-04   -0.49760E-04  1995   0.374E-02
   1 F= -.82365269E+03 E0= -.82365269E+03  d E =-.384854E-13
```

The transitions use 1380 bands on a 3×2×2 mesh, and are amplified 1e+07 times. These are VASP's rows round the strongest, with the energy in eV on its own scale and ε₂ along xx, yy and zz, cut of the off-diagonal columns, which aren't used:

```
  16870.083798498421      0.176576782523      0.113728852690      0.076223222447
  16870.108815600699      0.176559945768      0.107831847646      0.082171862864
  16870.133832702977      0.176018862543      0.124319341297      0.100784213056
  16870.158849805252      0.202487602584      0.145810989906      0.114026230056
  16870.183866907530      0.256613902817      0.160670229942      0.112957303277
  16870.208884009804      0.303985292412      0.169380217880      0.106573520043
  16870.233901112082      0.323740424706      0.173587854227      0.102574308150
  16870.258918214360      0.312259647122      0.168796704907      0.096950607907
  16870.283935316635      0.264623982957      0.155830342548      0.091208503084
  16870.308952418913      0.191100590680      0.141761713209      0.090430329236
  16870.333969521187      0.125109577489      0.125200123630      0.088260151714
  16870.358986623465      0.095716522761      0.105252421234      0.083831630845
  16870.384003725743      0.103461249032      0.090397282868      0.087373238761
```

In the strongest row the mean of xx, yy and zz is 0.2, so before any further broadening σ = 16870.2 eV × (0.2/1e+07) × 2018 Å³/(ħc = 1973.3 eV Å) = 0.0345 Mb, as 1 Å² is 100 Mb. The table's scale differs from the bands' by a constant, and on theirs that row is at 6.95 eV.

With the PAW file's arbitrary constant, the hole changes the energy by (-823.653) − (-1069.214) = 245.561 eV, and the lowest empty level is at 0.841 eV. So on the scale with that constant, which isn't the photon's energy, the transitions begin at 246.402 eV. This site stands for Y6.

A hole in Y7's 1s shell, on a 2×2×1 mesh. The settings with the hole are below, and then the last cycles without it and with it.

```
ENCUT = 450
LREAL = Auto
NBANDS = 251
ISMEAR = 0
SIGMA = 0.03
METAGGA = R2SCAN
ICORELEVEL = 2
CLNT = 3
CLN = 1
CLL = 0
CLZ = 1
NELECT = 484.0

       N       E                     dE             d eps       ncg     rms          rms(c)
DAV:   7    -0.106921356373E+04    0.32896E-03   -0.25719E-03  2160   0.880E-02    0.433E-01
DAV:   8    -0.106921355654E+04    0.71949E-05   -0.24014E-04  1695   0.265E-02
   1 F= -.10692136E+04 E0= -.10692136E+04  d E =-.101626E-14
the core state eigenenergies are
  45-  1s -16947.9538  2s  -2336.9492  2p  -2085.0799  3s   -377.5238  3p   -294.5296
       3d   -157.5101

       N       E                     dE             d eps       ncg     rms          rms(c)
DAV:  20    -0.823230063958E+03    0.18103E-03   -0.42508E-04  2055   0.448E-02    0.321E-01
DAV:  21    -0.823230112682E+03   -0.48723E-04   -0.93006E-05  1320   0.380E-02
   1 F= -.82323011E+03 E0= -.82323011E+03  d E =-.958404E-11
```

The transitions use 1380 bands on a 3×2×2 mesh, and are amplified 1e+07 times. These are VASP's rows round the strongest, with the energy in eV on its own scale and ε₂ along xx, yy and zz, cut of the off-diagonal columns, which aren't used:

```
  16869.886770199668      0.037835235483      0.056983009710      0.084227186636
  16869.911792894429      0.042139651444      0.052525140429      0.079222137561
  16869.936815589190      0.072797841937      0.059183035696      0.100368179213
  16869.961838283947      0.129183383619      0.071917592759      0.136243540860
  16869.986860978708      0.200523610524      0.099385665009      0.193557486971
  16870.011883673469      0.262576465880      0.142588324162      0.255229405516
  16870.036906368230      0.294080733992      0.177422422819      0.274547352885
  16870.061929062987      0.296868012476      0.192482495863      0.236961359549
  16870.086951757748      0.280075727771      0.203582508449      0.173869428180
  16870.111974452509      0.249833018376      0.213629338661      0.127438886650
  16870.136997147267      0.232197699831      0.211307948462      0.110073576114
  16870.162019842028      0.241073384461      0.208390885728      0.106599487183
  16870.187042536789      0.233906995756      0.216657598601      0.108847585939
```

In the strongest row the mean of xx, yy and zz is 0.249, so before any further broadening σ = 16870.0 eV × (0.249/1e+07) × 2018 Å³/(ħc = 1973.3 eV Å) = 0.0429 Mb, as 1 Å² is 100 Mb. The table's scale differs from the bands' by a constant, and on theirs that row is at 6.76 eV.

With the PAW file's arbitrary constant, the hole changes the energy by (-823.230) − (-1069.214) = 245.983 eV, and the lowest empty level is at 0.453 eV. So on the scale with that constant, which isn't the photon's energy, the transitions begin at 246.436 eV. This site stands for Y7, Y8, Y12.

A hole in Y9's 1s shell, on a 2×2×1 mesh. The settings with the hole are below, and then the last cycles without it and with it.

```
ENCUT = 450
LREAL = Auto
NBANDS = 251
ISMEAR = 0
SIGMA = 0.03
METAGGA = R2SCAN
ICORELEVEL = 2
CLNT = 3
CLN = 1
CLL = 0
CLZ = 1
NELECT = 484.0

       N       E                     dE             d eps       ncg     rms          rms(c)
DAV:   7    -0.106921356373E+04    0.32896E-03   -0.25719E-03  2160   0.880E-02    0.433E-01
DAV:   8    -0.106921355654E+04    0.71943E-05   -0.24014E-04  1695   0.265E-02
   1 F= -.10692136E+04 E0= -.10692136E+04  d E =-.101626E-14
the core state eigenenergies are
  45-  1s -16947.2347  2s  -2336.2295  2p  -2084.3599  3s   -376.8115  3p   -293.8173
       3d   -156.7974

       N       E                     dE             d eps       ncg     rms          rms(c)
DAV:  15    -0.823884288493E+03   -0.30697E-04   -0.80824E-04  1980   0.436E-02    0.584E-02
DAV:  16    -0.823884248482E+03    0.40011E-04   -0.41044E-05  1200   0.231E-02
   1 F= -.82388425E+03 E0= -.82388425E+03  d E =-.613113E-34
```

The transitions use 1380 bands on a 3×2×2 mesh, and are amplified 1e+07 times. These are VASP's rows round the strongest, with the energy in eV on its own scale and ε₂ along xx, yy and zz, cut of the off-diagonal columns, which aren't used:

```
  16870.194831048895      0.219422127675      0.080471893909      0.203283385320
  16870.219846465181      0.213819460779      0.103219455231      0.160863266511
  16870.244861881467      0.177376762462      0.145964092890      0.124579260226
  16870.269877297753      0.145091308720      0.197075398646      0.114571308693
  16870.294892714039      0.136209437970      0.224239576046      0.118155746975
  16870.319908130325      0.147023795035      0.221713379227      0.128518716365
  16870.344923546611      0.156453336007      0.216705940608      0.143210055094
  16870.369938962896      0.140971167087      0.208436290778      0.151842588326
  16870.394954379182      0.104393014391      0.175180325863      0.157683206065
  16870.419969795465      0.073833460185      0.130372568130      0.169782966847
  16870.444985211750      0.065376835710      0.102698458861      0.173249434570
  16870.470000628036      0.072956694811      0.092046794197      0.151953919321
  16870.495016044322      0.085087122275      0.085832852985      0.125153295110
```

In the strongest row the mean of xx, yy and zz is 0.172, so before any further broadening σ = 16870.3 eV × (0.172/1e+07) × 2018 Å³/(ħc = 1973.3 eV Å) = 0.0297 Mb, as 1 Å² is 100 Mb. The table's scale differs from the bands' by a constant, and on theirs that row is at 7.07 eV.

With the PAW file's arbitrary constant, the hole changes the energy by (-823.884) − (-1069.214) = 245.329 eV, and the lowest empty level is at 0.962 eV. So on the scale with that constant, which isn't the photon's energy, the transitions begin at 246.291 eV. This site stands for Y9.

A hole in Y10's 1s shell, on a 2×2×1 mesh. The settings with the hole are below, and then the last cycles without it and with it.

```
ENCUT = 450
LREAL = Auto
NBANDS = 251
ISMEAR = 0
SIGMA = 0.03
METAGGA = R2SCAN
ICORELEVEL = 2
CLNT = 3
CLN = 1
CLL = 0
CLZ = 1
NELECT = 484.0

       N       E                     dE             d eps       ncg     rms          rms(c)
DAV:   7    -0.106921356373E+04    0.32896E-03   -0.25719E-03  2160   0.880E-02    0.433E-01
DAV:   8    -0.106921355654E+04    0.71948E-05   -0.24014E-04  1695   0.265E-02
   1 F= -.10692136E+04 E0= -.10692136E+04  d E =-.101626E-14
the core state eigenenergies are
  45-  1s -16947.6065  2s  -2336.6037  2p  -2084.7341  3s   -377.1840  3p   -294.1899
       3d   -157.1702

       N       E                     dE             d eps       ncg     rms          rms(c)
DAV:  15    -0.823536259144E+03    0.75941E-04   -0.32965E-04  1875   0.483E-02    0.478E-02
DAV:  16    -0.823536260306E+03   -0.11621E-05   -0.19545E-04  1590   0.225E-02
   1 F= -.82353626E+03 E0= -.82353626E+03  d E =-.330965E-30
```

The transitions use 1380 bands on a 3×2×2 mesh, and are amplified 1e+07 times. These are VASP's rows round the strongest, with the energy in eV on its own scale and ε₂ along xx, yy and zz, cut of the off-diagonal columns, which aren't used:

```
  16869.867148941539      0.099057864538      0.068551171322      0.163735178930
  16869.892167648355      0.097556617487      0.063527701384      0.135823963185
  16869.917186355171      0.097442850659      0.054040354145      0.108028312392
  16869.942205061987      0.118875361759      0.055329991212      0.107228727284
  16869.967223768803      0.161392302298      0.088457746984      0.155339840134
  16869.992242475619      0.196162182912      0.142207854827      0.220543088681
  16870.017261182435      0.190680708125      0.168877060876      0.233875784904
  16870.042279889250      0.148834357985      0.143482598681      0.184078898477
  16870.067298596066      0.102380887720      0.101799495813      0.126898402711
  16870.092317302886      0.072465686807      0.098780339499      0.107087336331
  16870.117336009702      0.062795991953      0.159264678887      0.119274173719
  16870.142354716518      0.069757486956      0.258769213140      0.131813228968
  16870.167373423334      0.086309754373      0.323287427436      0.130619367480
```

In the strongest row the mean of xx, yy and zz is 0.198, so before any further broadening σ = 16870.0 eV × (0.198/1e+07) × 2018 Å³/(ħc = 1973.3 eV Å) = 0.0341 Mb, as 1 Å² is 100 Mb. The table's scale differs from the bands' by a constant, and on theirs that row is at 6.74 eV.

With the PAW file's arbitrary constant, the hole changes the energy by (-823.536) − (-1069.214) = 245.677 eV, and the lowest empty level is at 0.672 eV. So on the scale with that constant, which isn't the photon's energy, the transitions begin at 246.349 eV. This site stands for Y3, Y4, Y10, Y11.

A hole in Ag1's 1s shell, on a 2×2×1 mesh. The settings with the hole are below, and then the last cycles without it and with it.

```
ENCUT = 450
LREAL = Auto
NBANDS = 255
ISMEAR = 0
SIGMA = 0.03
NELECT = 492.0
METAGGA = R2SCAN
ICORELEVEL = 2
CLNT = 4
CLN = 1
CLL = 0
CLZ = 1

       N       E                     dE             d eps       ncg     rms          rms(c)
DAV:   7    -0.106710323693E+04    0.49258E-04   -0.19374E-03  2445   0.863E-02    0.411E-01
DAV:   8    -0.106710323366E+04    0.32790E-05   -0.85387E-05  1275   0.270E-02
   1 F= -.10671032E+04 E0= -.10671032E+04  d E =-.529794E-24
the core state eigenenergies are
  57-  1s -25429.6057  2s  -3763.0147  2p  -3380.6816  3s   -695.8144  3p   -568.9820
       3d   -368.9132

       N       E                     dE             d eps       ncg     rms          rms(c)
DAV:  14    -0.105395027924E+04   -0.92698E-04   -0.45921E-03  2100   0.110E-01    0.152E-01
DAV:  15    -0.105395027028E+04    0.89563E-05   -0.45525E-04  2475   0.498E-02
   1 F= -.10539503E+04 E0= -.10539503E+04  d E =-.118537E-64
```

The transitions use 1380 bands on a 3×2×2 mesh, and are amplified 2e+07 times. These are VASP's rows round the strongest, with the energy in eV on its own scale and ε₂ along xx, yy and zz, cut of the off-diagonal columns, which aren't used:

```
  25326.536821991067      0.008788195336      0.075649781527      0.025152230148
  25326.562389769315      0.007385590602      0.078822845603      0.020792669788
  25326.587957547559      0.013998227068      0.137300114165      0.013714963349
  25326.613525325807      0.041818324677      0.342409824309      0.014375676629
  25326.639093104051      0.096400105124      0.681744474681      0.033104231825
  25326.664660882299      0.159686019377      0.937477958905      0.074806132241
  25326.690228660547      0.198740912730      0.917893763320      0.129871712484
  25326.715796438792      0.196965214631      0.669218719984      0.180982115761
  25326.741364217040      0.173281939788      0.372151447345      0.224802892705
  25326.766931995284      0.154600761260      0.182354596599      0.272332039025
  25326.792499773532      0.139530377064      0.134000371775      0.337916307840
  25326.818067551776      0.118660809177      0.150416935445      0.417745506312
  25326.843635330024      0.096478202454      0.152176308414      0.459985134120
```

In the strongest row the mean of xx, yy and zz is 0.416, so before any further broadening σ = 25326.7 eV × (0.416/2e+07) × 2018 Å³/(ħc = 1973.3 eV Å) = 0.0538 Mb, as 1 Å² is 100 Mb. The table's scale differs from the bands' by a constant, and on theirs that row is at 4.97 eV.

With the PAW file's arbitrary constant, the hole changes the energy by (-1053.950) − (-1067.103) = 13.153 eV, and the lowest empty level is at 2.075 eV. So on the scale with that constant, which isn't the photon's energy, the transitions begin at 15.228 eV. This site stands for Ag1.

A hole in Ag2's 1s shell, on a 2×2×1 mesh. The settings with the hole are below, and then the last cycles without it and with it.

```
ENCUT = 450
LREAL = Auto
NBANDS = 255
ISMEAR = 0
SIGMA = 0.03
NELECT = 492.0
METAGGA = R2SCAN
ICORELEVEL = 2
CLNT = 4
CLN = 1
CLL = 0
CLZ = 1

       N       E                     dE             d eps       ncg     rms          rms(c)
DAV:   7    -0.106710073281E+04    0.45243E-03   -0.38620E-03  2970   0.290E-01    0.361E-01
DAV:   8    -0.106710075044E+04   -0.17630E-04   -0.39111E-04  2475   0.487E-02
   1 F= -.10671008E+04 E0= -.10671008E+04  d E =-.193776E-14
the core state eigenenergies are
  57-  1s -25429.9849  2s  -3763.4101  2p  -3381.0760  3s   -696.2133  3p   -569.3810
       3d   -369.3126

       N       E                     dE             d eps       ncg     rms          rms(c)
DAV:  15    -0.105370187809E+04    0.14575E-03   -0.99111E-04  2460   0.817E-02    0.775E-02
DAV:  16    -0.105370182262E+04    0.55473E-04   -0.36082E-04  1935   0.427E-02
   1 F= -.10537018E+04 E0= -.10537018E+04  d E =-.118207E-33
```

The transitions use 1380 bands on a 3×2×2 mesh, and are amplified 2e+07 times. These are VASP's rows round the strongest, with the energy in eV on its own scale and ε₂ along xx, yy and zz, cut of the off-diagonal columns, which aren't used:

```
  25326.914173561025      0.137622253561      0.137764459622      0.070814993916
  25326.939741534785      0.174441972369      0.147456223143      0.068270433202
  25326.965309508545      0.236021522979      0.163342005958      0.085919733086
  25326.990877482302      0.314730552811      0.173949702420      0.110672198148
  25327.016445456062      0.435787307137      0.186514881174      0.140396088575
  25327.042013429822      0.594213163191      0.212740410645      0.162870003067
  25327.067581403579      0.670243756464      0.235287564872      0.167013377181
  25327.093149377339      0.593802703640      0.224704153856      0.161792628943
  25327.118717351095      0.482617085076      0.188076534109      0.151153907975
  25327.144285324855      0.460063026893      0.161484293391      0.133417300539
  25327.169853298616      0.494843813037      0.165489515208      0.123459720760
  25327.195421272372      0.491935243172      0.182648052560      0.133684959568
  25327.220989246132      0.452679924290      0.185683268407      0.164164490590
```

In the strongest row the mean of xx, yy and zz is 0.358, so before any further broadening σ = 25327.1 eV × (0.358/2e+07) × 2018 Å³/(ħc = 1973.3 eV Å) = 0.0463 Mb, as 1 Å² is 100 Mb. The table's scale differs from the bands' by a constant, and on theirs that row is at 5.35 eV.

With the PAW file's arbitrary constant, the hole changes the energy by (-1053.702) − (-1067.101) = 13.399 eV, and the lowest empty level is at 1.805 eV. So on the scale with that constant, which isn't the photon's energy, the transitions begin at 15.204 eV. This site stands for Ag2.

### YBr3, a competing phase

Within 0.02 Å its space group is R-3, and its cell of 8 atoms has these vectors in Å, which fix x, y and z: a₁ = (3.5350, 6.1228, 0.0000); a₂ = (-3.5350, 6.1228, 0.0000); a₃ = (0.0000, -4.0819, 6.3443). Each atom's number in VASP's tables for this cell (a supercell has its own), its site and its fractional coordinates are:

```
  1 Br1   0.58269 0.93392 0.75057
  2 Br1   0.76603 0.41731 0.24943
  3 Br1   0.06609 0.76603 0.24943
  4 Br1   0.41731 0.06609 0.24943
  5 Br1   0.93392 0.23397 0.75057
  6 Br1   0.23397 0.58269 0.75057
  7 Y1    0.16634 0.16634 0.49903
  8 Y1    0.83366 0.83366 0.50097
```

| Site | Atoms in the cell | Neighbours (within 1.2 times either atom's nearest, as they are or scaled by covalent radii, with no atom but hydrogen between; a cation among anions lists only those) |
| --- | --- | --- |
| Br1 | 6 | 2 Y at 2.80 Å |
| Y1 | 2 | 6 Br at 2.80 Å |

Its holes are made in a supercell of 32 atoms, in which a hole's images lie at least 10.3 Å away. The electron leaves the cell, whose charge a uniform background cancels.

With this electronic permittivity, from r²SCAN for independent particles, the images' energy is 0.547 eV.

(This output is printed above, under “Core-level photoemission of KY6AgAuBr21, polymorph F2”.)

A hole in Br1's 1s shell, on a 2×2×2 mesh. The settings with the hole are below, and then the last cycles without it and with it.

```
ENCUT = 450
LREAL = Auto
NBANDS = 136
ISMEAR = 0
SIGMA = 0.03
METAGGA = R2SCAN
ICORELEVEL = 2
CLNT = 1
CLN = 1
CLL = 0
CLZ = 1
NELECT = 256.0

       N       E                     dE             d eps       ncg     rms          rms(c)
DAV:   6    -0.549756183216E+03    0.41834E-04   -0.10506E-03  2944   0.715E-02    0.238E-01
DAV:   7    -0.549756170048E+03    0.13168E-04   -0.56851E-05  1336   0.210E-02
   1 F= -.54975617E+03 E0= -.54975617E+03  d E =-.215868E-24
the core state eigenenergies are
   1-  1s -13386.8720  2s  -1752.3886  2p  -1549.3957  3s   -242.5318  3p   -177.1813
       3d    -68.5991

       N       E                     dE             d eps       ncg     rms          rms(c)
DAV:  14    -0.256103616019E+03   -0.33478E-04   -0.93205E-05  1568   0.239E-02    0.371E-02
DAV:  15    -0.256103616824E+03   -0.80513E-06   -0.27023E-05  1280   0.135E-02
   1 F= -.25610362E+03 E0= -.25610362E+03  d E =-.588441E-29
```

The transitions use 752 bands on a 3×3×3 mesh, and are amplified 7e+06 times. These are VASP's rows round the strongest, with the energy in eV on its own scale and ε₂ along xx, yy and zz, cut of the off-diagonal columns, which aren't used:

```
  13321.012409405230      0.689388735312      0.470942132756      0.571260634304
  13321.037271072488      0.876270396811      0.480718673887      0.516797814821
  13321.062132739746      0.956248265508      0.499164618253      0.463511032649
  13321.086994407004      0.976648508365      0.550947484229      0.403379867363
  13321.111856074262      1.111819126911      0.630445290476      0.327321479043
  13321.136717741520      1.509724900076      0.703666386659      0.235592356557
  13321.161579408776      1.961791515802      0.710672374526      0.151538760459
  13321.186441076034      1.950197532270      0.584170435048      0.092377066821
  13321.211302743292      1.357194961004      0.357124363985      0.053076932699
  13321.236164410549      0.645276343918      0.154457150660      0.025362295740
  13321.261026077807      0.207190241386      0.046034067855      0.008796105374
  13321.285887745065      0.044243466247      0.009257114469      0.002045458530
  13321.310749412323      0.006164365815      0.001270255655      0.000385179689
```

In the strongest row the mean of xx, yy and zz is 0.941, so before any further broadening σ = 13321.2 eV × (0.941/7e+06) × 1099 Å³/(ħc = 1973.3 eV Å) = 0.0997 Mb, as 1 Å² is 100 Mb. The table's scale differs from the bands' by a constant, and on theirs that row is at 4.80 eV.

With the PAW file's arbitrary constant, the hole changes the energy by (-256.104) − (-549.756) = 293.653 eV, and the lowest empty level is at 2.751 eV. So on the scale with that constant, which isn't the photon's energy, the transitions begin at 296.403 eV. This site stands for Br1.

A hole in Y1's 1s shell, on a 2×2×2 mesh. The settings with the hole are below, and then the last cycles without it and with it.

```
ENCUT = 450
LREAL = Auto
NBANDS = 136
ISMEAR = 0
SIGMA = 0.03
METAGGA = R2SCAN
ICORELEVEL = 2
CLNT = 2
CLN = 1
CLL = 0
CLZ = 1
NELECT = 256.0

       N       E                     dE             d eps       ncg     rms          rms(c)
DAV:   6    -0.549750157478E+03    0.33882E-04   -0.94411E-04  2896   0.693E-02    0.227E-01
DAV:   7    -0.549750147618E+03    0.98602E-05   -0.60261E-05  1320   0.222E-02
   1 F= -.54975015E+03 E0= -.54975015E+03  d E =-.223269E-24
the core state eigenenergies are
  25-  1s -16947.6862  2s  -2336.6828  2p  -2084.8133  3s   -377.2607  3p   -294.2666
       3d   -157.2470

       N       E                     dE             d eps       ncg     rms          rms(c)
DAV:  11    -0.304106595718E+03    0.21819E-03   -0.24501E-03  2752   0.119E-01    0.934E-02
DAV:  12    -0.304106619670E+03   -0.23952E-04   -0.28265E-04  2240   0.408E-02
   1 F= -.30410662E+03 E0= -.30410662E+03  d E =-.112761E-26
```

The transitions use 752 bands on a 3×3×3 mesh, and are amplified 1e+07 times. These are VASP's rows round the strongest, with the energy in eV on its own scale and ε₂ along xx, yy and zz, cut of the off-diagonal columns, which aren't used:

```
  16870.135280070732      0.294495253914      0.330204931259      0.480801888606
  16870.160297933682      0.314888115361      0.345959366404      0.441648532077
  16870.185315796632      0.349432408484      0.378576968197      0.352218469225
  16870.210333659579      0.397279351516      0.434849468998      0.305979316862
  16870.235351522530      0.460493001535      0.488336797647      0.306162994451
  16870.260369385480      0.541308912695      0.515238537387      0.299380995150
  16870.285387248430      0.591972530137      0.489619714842      0.290083467147
  16870.310405111377      0.576120372308      0.416843790720      0.317765783458
  16870.335422974327      0.517729836140      0.348752187483      0.382366844081
  16870.360440837278      0.439512709645      0.313630857095      0.435903462998
  16870.385458700228      0.372309483279      0.310419120704      0.433236507967
  16870.410476563175      0.337824726588      0.340120545900      0.382081265695
  16870.435494426125      0.298643327130      0.359754516248      0.316594032651
```

In the strongest row the mean of xx, yy and zz is 0.457, so before any further broadening σ = 16870.3 eV × (0.457/1e+07) × 1099 Å³/(ħc = 1973.3 eV Å) = 0.0429 Mb, as 1 Å² is 100 Mb. The table's scale differs from the bands' by a constant, and on theirs that row is at 7.01 eV.

With the PAW file's arbitrary constant, the hole changes the energy by (-304.107) − (-549.750) = 245.644 eV, and the lowest empty level is at 0.898 eV. So on the scale with that constant, which isn't the photon's energy, the transitions begin at 246.541 eV. This site stands for Y1.

### AgAuBr4, a competing phase

Within 0.02 Å its space group is C2/c, and its cell of 12 atoms has these vectors in Å, which fix x, y and z: a₁ = (0.0000, -4.1479, 0.0000); a₂ = (-6.6145, 2.0739, 0.0318); a₃ = (-0.4100, 2.0739, -12.0748). Each atom's number in VASP's tables for this cell (a supercell has its own), its site and its fractional coordinates are:

(This output is printed above, under “Field gradients at the nuclei of KY6AgAuBr21, polymorph F2”.)

(This table is printed above, under “Field gradients at the nuclei of KY6AgAuBr21, polymorph F2”.)

Its holes are made in a supercell of 60 atoms, in which a hole's images lie at least 12.3 Å away. The electron leaves the cell, whose charge a uniform background cancels.

With this electronic permittivity, from r²SCAN for independent particles, the images' energy is 0.233 eV.

(This output is printed above, under “Core-level photoemission of KY6AgAuBr21, polymorph F2”.)

A hole in Br1's 1s shell, on a 2×2×2 mesh. The hole pulls an empty level down to the valence top or below it, and the gap, which is negative if an empty level of one spin lies under a filled one of the other, goes from 0.37 to 0.05 eV. Electrons flow into that level, and the charge may spread. The settings with the hole are below, and then the last cycles without it and with it.

```
ENCUT = 450
LREAL = Auto
NBANDS = 259
ISMEAR = 0
SIGMA = 0.03
METAGGA = R2SCAN
ICORELEVEL = 2
CLNT = 1
CLN = 1
CLL = 0
CLZ = 1
NELECT = 500.0

       N       E                     dE             d eps       ncg     rms          rms(c)
DAV:   6    -0.126893709932E+04    0.33480E-03   -0.12507E-03  4605   0.655E-02    0.105E-01
DAV:   7    -0.126893708189E+04    0.17436E-04   -0.11675E-04  2580   0.350E-02
   1 F= -.12689371E+04 E0= -.12689371E+04  d E =-.529124E-15
the core state eigenenergies are
   1-  1s -13385.9471  2s  -1751.4306  2p  -1548.4417  3s   -241.5352  3p   -176.1834
       3d    -67.5952

       N       E                     dE             d eps       ncg     rms          rms(c)
DAV:  13    -0.976890340541E+03   -0.12534E-03   -0.49806E-04  4455   0.439E-02    0.490E-02
DAV:  14    -0.976890368159E+03   -0.27618E-04   -0.49989E-05  2880   0.202E-02
   1 F= -.97689037E+03 E0= -.97688883E+03  d E =-.307473E-02
```

The transitions use 1200 bands on a 3×3×2 mesh, and are amplified 7e+06 times. These are VASP's rows round the strongest, with the energy in eV on its own scale and ε₂ along xx, yy and zz, cut of the off-diagonal columns, which aren't used:

```
  13317.968952852725      0.011852699610      0.014145299308      0.005811860805
  13317.993327979275      0.062975487955      0.010995332969      0.019794367709
  13318.017703105825      0.278603352006      0.005434646119      0.082015724028
  13318.042078232374      0.881133026783      0.001735996839      0.258735417569
  13318.066453358924      1.966309922811      0.000455894707      0.579039971721
  13318.090828485474      3.039380969909      0.000238185577      0.897488766659
  13318.115203612024      3.162043239923      0.000208736442      0.935878721016
  13318.139578738574      2.156410381587      0.000141509965      0.639555936703
  13318.163953865122      0.946443490815      0.000062892394      0.281239871469
  13318.188328991671      0.264392264235      0.000017818393      0.078710052634
  13318.212704118221      0.046715542473      0.000003185992      0.013932002350
  13318.237079244771      0.005202023461      0.000000357762      0.001554053386
  13318.261454371321      0.000364280647      0.000000025166      0.000109003065
```

In the strongest row the mean of xx, yy and zz is 1.37, so before any further broadening σ = 13318.1 eV × (1.37/7e+06) × 1657 Å³/(ħc = 1973.3 eV Å) = 0.218 Mb, as 1 Å² is 100 Mb. The table's scale differs from the bands' by a constant, and on theirs that row is at 1.76 eV.

With the PAW file's arbitrary constant, the hole changes the energy by (-976.889) − (-1268.937) = 292.048 eV, and the lowest empty level is at 1.711 eV. So on the scale with that constant, which isn't the photon's energy, the transitions begin at 293.759 eV. This site stands for Br1.

A hole in Br2's 1s shell, on a 2×2×2 mesh. The hole pulls an empty level down to the valence top or below it, and the gap, which is negative if an empty level of one spin lies under a filled one of the other, goes from 0.37 to 0.02 eV. Electrons flow into that level, and the charge may spread. The settings with the hole are below, and then the last cycles without it and with it.

```
ENCUT = 450
LREAL = Auto
NBANDS = 259
ISMEAR = 0
SIGMA = 0.03
METAGGA = R2SCAN
ICORELEVEL = 2
CLNT = 1
CLN = 1
CLL = 0
CLZ = 1
NELECT = 500.0

       N       E                     dE             d eps       ncg     rms          rms(c)
DAV:   6    -0.126893652564E+04    0.33288E-03   -0.12412E-03  4620   0.652E-02    0.104E-01
DAV:   7    -0.126893650801E+04    0.17629E-04   -0.11687E-04  2580   0.350E-02
   1 F= -.12689365E+04 E0= -.12689365E+04  d E =-.534264E-15
the core state eigenenergies are
   1-  1s -13385.9072  2s  -1751.3898  2p  -1548.4012  3s   -241.4893  3p   -176.1374
       3d    -67.5491

       N       E                     dE             d eps       ncg     rms          rms(c)
DAV:  13    -0.976986269877E+03   -0.30782E-03   -0.69168E-04  4620   0.528E-02    0.563E-02
DAV:  14    -0.976986278647E+03   -0.87697E-05   -0.10147E-04  2880   0.246E-02
   1 F= -.97698628E+03 E0= -.97698383E+03  d E =-.490585E-02
```

The transitions use 1200 bands on a 3×3×2 mesh, and are amplified 7e+06 times. These are VASP's rows round the strongest, with the energy in eV on its own scale and ε₂ along xx, yy and zz, cut of the off-diagonal columns, which aren't used:

```
  13317.977559741661      0.003136717434      0.008763573831      0.014394994972
  13318.001931906472      0.012635213071      0.039454483871      0.061504074996
  13318.026304071282      0.047179476819      0.144362285608      0.229811490409
  13318.050676236091      0.135816367873      0.393923366806      0.654221556048
  13318.075048400902      0.293789737309      0.808521641396      1.400280217813
  13318.099420565712      0.459477355546      1.220394560298      2.177031191255
  13318.123792730521      0.493668139761      1.287570327860      2.334965145279
  13318.148164895332      0.350330366928      0.907081710411      1.658124347614
  13318.172537060142      0.160496280445      0.414790515676      0.760965415985
  13318.196909224953      0.046903874027      0.121285081708      0.222856533918
  13318.221281389762      0.008688644029      0.022500762652      0.041371127849
  13318.245653554572      0.001016396457      0.002636859819      0.004849391280
  13318.270025719383      0.000074890306      0.000194642867      0.000357976542
```

In the strongest row the mean of xx, yy and zz is 1.37, so before any further broadening σ = 13318.1 eV × (1.37/7e+06) × 1657 Å³/(ħc = 1973.3 eV Å) = 0.219 Mb, as 1 Å² is 100 Mb. The table's scale differs from the bands' by a constant, and on theirs that row is at 1.77 eV.

With the PAW file's arbitrary constant, the hole changes the energy by (-976.984) − (-1268.937) = 291.953 eV, and the lowest empty level is at 1.712 eV. So on the scale with that constant, which isn't the photon's energy, the transitions begin at 293.665 eV. This site stands for Br2.

A hole in Ag1's 1s shell, on a 2×2×2 mesh. The settings with the hole are below, and then the last cycles without it and with it.

```
ENCUT = 450
LREAL = Auto
NBANDS = 263
ISMEAR = 0
SIGMA = 0.03
NELECT = 508.0
METAGGA = R2SCAN
ICORELEVEL = 2
CLNT = 2
CLN = 1
CLL = 0
CLZ = 1

       N       E                     dE             d eps       ncg     rms          rms(c)
DAV:   6    -0.126681811952E+04    0.18751E-03   -0.18005E-03  4635   0.182E-01    0.103E-01
DAV:   7    -0.126681808888E+04    0.30638E-04   -0.18990E-04  2625   0.103E-01
   1 F= -.12668181E+04 E0= -.12668181E+04  d E =-.194457E-18
the core state eigenenergies are
  41-  1s -25428.0529  2s  -3761.4695  2p  -3379.1359  3s   -694.2723  3p   -567.4399
       3d   -367.3711

       N       E                     dE             d eps       ncg     rms          rms(c)
DAV:  10    -0.125547406902E+04   -0.17568E-03   -0.14645E-03  4140   0.960E-02    0.936E-02
DAV:  11    -0.125547412519E+04   -0.56174E-04   -0.27165E-04  3000   0.494E-02
   1 F= -.12554741E+04 E0= -.12554741E+04  d E =-.563660E-12
```

The transitions use 1200 bands on a 3×3×2 mesh, and are amplified 2e+07 times. These are VASP's rows round the strongest, with the energy in eV on its own scale and ε₂ along xx, yy and zz, cut of the off-diagonal columns, which aren't used:

```
  25329.688042008325      0.003300464645      0.108795917303      0.026580743996
  25329.713610880277      0.006272976904      0.215557824941      0.055670585767
  25329.739179752232      0.013708110275      0.501629937556      0.078060931767
  25329.764748624188      0.025869106566      1.007527040659      0.073477983820
  25329.790317496139      0.048886016727      1.648403734966      0.070052085838
  25329.815886368095      0.100582536630      2.095571296931      0.108613429105
  25329.841455240050      0.180481373240      1.971181832785      0.165657935431
  25329.867024112002      0.247058846425      1.452297880312      0.172513336508
  25329.892592983957      0.291746989713      1.159662557971      0.129545052024
  25329.918161855912      0.360359500546      1.273404161547      0.101252462679
  25329.943730727864      0.468508011110      1.471415854216      0.117833152201
  25329.969299599819      0.624588670898      1.467531676198      0.179493372630
  25329.994868471775      0.800874621585      1.150201188358      0.269671582196
```

In the strongest row the mean of xx, yy and zz is 0.772, so before any further broadening σ = 25329.8 eV × (0.772/2e+07) × 1657 Å³/(ħc = 1973.3 eV Å) = 0.0821 Mb, as 1 Å² is 100 Mb. The table's scale differs from the bands' by a constant, and on theirs that row is at 8.12 eV.

With the PAW file's arbitrary constant, the hole changes the energy by (-1255.474) − (-1266.818) = 11.344 eV, and the lowest empty level is at 2.037 eV. So on the scale with that constant, which isn't the photon's energy, the transitions begin at 13.380 eV. This site stands for Ag1.

### AgBr, a competing phase

Within 0.02 Å its space group is Fm-3m, and its cell of 2 atoms has these vectors in Å, which fix x, y and z: a₁ = (0.0000, 2.8698, 2.8698); a₂ = (2.8698, 0.0000, 2.8698); a₃ = (2.8698, 2.8698, 0.0000). Each atom's number in VASP's tables for this cell (a supercell has its own), its site and its fractional coordinates are:

```
  1 Br1   0.00000 0.00000 0.00000
  2 Ag1   0.50000 0.50000 0.50000
```

| Site | Atoms in the cell | Neighbours (within 1.2 times either atom's nearest, as they are or scaled by covalent radii, with no atom but hydrogen between; a cation among anions lists only those) |
| --- | --- | --- |
| Br1 | 1 | 6 Ag at 2.87 Å |
| Ag1 | 1 | 6 Br at 2.87 Å |

Its holes are made in a supercell of 26 atoms, in which a hole's images lie at least 9.1 Å away. The electron leaves the cell, whose charge a uniform background cancels.

With this electronic permittivity, from r²SCAN for independent particles, the images' energy is 0.452 eV.

(This output is printed above, under “Core-level photoemission of KY6AgAuBr21, polymorph F2”.)

A hole in Br1's 1s shell, on a 3×3×3 mesh. The settings with the hole are below, and then the last cycles without it and with it.

```
ENCUT = 450
LREAL = Auto
NBANDS = 125
ISMEAR = 0
SIGMA = 0.03
METAGGA = R2SCAN
ICORELEVEL = 2
CLNT = 1
CLN = 1
CLL = 0
CLZ = 1
NELECT = 234.0

       N       E                     dE             d eps       ncg     rms          rms(c)
DAV:   6    -0.461638233553E+03    0.18338E-03   -0.10482E-03  1568   0.734E-02    0.584E-02
DAV:   7    -0.461638216884E+03    0.16670E-04   -0.88940E-05  1184   0.490E-02
   1 F= -.46163822E+03 E0= -.46163822E+03  d E =-.373412E-20
the core state eigenenergies are
   1-  1s -13384.3387  2s  -1749.8282  2p  -1546.8386  3s   -239.9390  3p   -174.5874
       3d    -66.0004

       N       E                     dE             d eps       ncg     rms          rms(c)
DAV:  10    -0.171179954769E+03   -0.40808E-04   -0.44682E-04  1707   0.924E-02    0.294E-02
DAV:  11    -0.171179952434E+03    0.23347E-05   -0.58090E-05   960   0.426E-02
   1 F= -.17117995E+03 E0= -.17117995E+03  d E =-.230093E-12
```

The transitions use 464 bands on a 3×3×3 mesh, and are amplified 7e+06 times. These are VASP's rows round the strongest, with the energy in eV on its own scale and ε₂ along xx, yy and zz, cut of the off-diagonal columns, which aren't used:

```
  13327.317975689879      0.864815041612      0.864815041612      0.864815041612
  13327.342332044209      1.143566614054      1.143566614054      1.143566614054
  13327.366688398539      1.214186483169      1.214186483169      1.214186483169
  13327.391044752867      1.242295021263      1.242295021263      1.242295021263
  13327.415401107197      1.525749255833      1.525749255833      1.525749255833
  13327.439757461527      2.006426132882      2.006426132882      2.006426132882
  13327.464113815857      2.305358030286      2.305358030286      2.305358030286
  13327.488470170187      2.144235404923      2.144235404923      2.144235404923
  13327.512826524517      1.644452823633      1.644452823633      1.644452823633
  13327.537182878847      1.210032332703      1.210032332703      1.210032332703
  13327.561539233177      1.021172999087      1.021172999087      1.021172999087
  13327.585895587506      0.930870715784      0.930870715784      0.930870715784
  13327.610251941835      0.835823128252      0.835823128252      0.835823128252
```

In the strongest row the mean of xx, yy and zz is 2.31, so before any further broadening σ = 13327.5 eV × (2.31/7e+06) × 615 Å³/(ħc = 1973.3 eV Å) = 0.137 Mb, as 1 Å² is 100 Mb. The table's scale differs from the bands' by a constant, and on theirs that row is at 11.11 eV.

With the PAW file's arbitrary constant, the hole changes the energy by (-171.180) − (-461.638) = 290.458 eV, and the lowest empty level is at 4.477 eV. So on the scale with that constant, which isn't the photon's energy, the transitions begin at 294.935 eV. This site stands for Br1.

A hole in Ag1's 1s shell, on a 3×3×3 mesh. The settings with the hole are below, and then the last cycles without it and with it.

```
ENCUT = 450
LREAL = Auto
NBANDS = 129
ISMEAR = 0
SIGMA = 0.03
NELECT = 242.0
METAGGA = R2SCAN
ICORELEVEL = 2
CLNT = 2
CLN = 1
CLL = 0
CLZ = 1

       N       E                     dE             d eps       ncg     rms          rms(c)
DAV:   8    -0.459521204461E+03   -0.24791E-04   -0.27749E-04  2088   0.113E-01    0.295E-02
DAV:   9    -0.459521203060E+03    0.14011E-05   -0.97291E-06   888   0.336E-02
   1 F= -.45952120E+03 E0= -.45952120E+03  d E =-.939203E-44
the core state eigenenergies are
  14-  1s -25426.8554  2s  -3760.2675  2p  -3377.9341  3s   -693.0701  3p   -566.2377
       3d   -366.1687

       N       E                     dE             d eps       ncg     rms          rms(c)
DAV:  12    -0.449477325977E+03    0.25401E-04   -0.32875E-04  1848   0.774E-02    0.497E-02
DAV:  13    -0.449477322403E+03    0.35740E-05   -0.34930E-05   952   0.345E-02
   1 F= -.44947732E+03 E0= -.44947732E+03  d E =-.634250E-51
```

The transitions use 480 bands on a 3×3×3 mesh, and are amplified 2e+07 times. These are VASP's rows round the strongest, with the energy in eV on its own scale and ε₂ along xx, yy and zz, cut of the off-diagonal columns, which aren't used:

```
  25332.656755675973      0.997463531606      0.997463531606      0.997463531606
  25332.682323547062      0.781251779414      0.781251779414      0.781251779414
  25332.707891418151      0.564810092566      0.564810092566      0.564810092566
  25332.733459289244      0.653141504244      0.653141504244      0.653141504244
  25332.759027160333      0.995042563569      0.995042563569      0.995042563569
  25332.784595031422      1.360089499760      1.360089499760      1.360089499760
  25332.810162902511      1.439623226981      1.439623226981      1.439623226981
  25332.835730773601      1.168749680246      1.168749680246      1.168749680246
  25332.861298644690      0.945423049984      0.945423049984      0.945423049984
  25332.886866515782      0.989865728946      0.989865728946      0.989865728946
  25332.912434386872      0.985760403544      0.985760403544      0.985760403544
  25332.938002257961      0.773728784630      0.773728784630      0.773728784630
  25332.963570129050      0.644893131949      0.644893131949      0.644893131949
```

In the strongest row the mean of xx, yy and zz is 1.44, so before any further broadening σ = 25332.8 eV × (1.44/2e+07) × 615 Å³/(ħc = 1973.3 eV Å) = 0.0568 Mb, as 1 Å² is 100 Mb. The table's scale differs from the bands' by a constant, and on theirs that row is at 11.09 eV.

With the PAW file's arbitrary constant, the hole changes the energy by (-449.477) − (-459.521) = 10.044 eV, and the lowest empty level is at 4.393 eV. So on the scale with that constant, which isn't the photon's energy, the transitions begin at 14.436 eV. This site stands for Ag1.

### Au, a competing phase

Within 0.02 Å its space group is Fm-3m, and its cell of 1 atom has these vectors in Å, which fix x, y and z: a₁ = (0.0000, 2.0514, 2.0514); a₂ = (2.0514, 0.0000, 2.0514); a₃ = (2.0514, 2.0514, 0.0000). Each atom's number in VASP's tables for this cell (a supercell has its own), its site and its fractional coordinates are:

```
  1 Au1   0.50000 0.50000 0.50000
```

| Site | Atoms in the cell | Neighbours (within 1.2 times either atom's nearest, as they are or scaled by covalent radii, with no atom but hydrogen between; a cation among anions lists only those) |
| --- | --- | --- |
| Au1 | 1 | 12 Au at 2.90 Å |

Its holes are made in a supercell of 27 atoms, in which a hole's images lie at least 8.7 Å away. It has no gap, so the electron stays in the cell, at the Fermi level.

The K edge of Au1 gave nothing, since it stopped with an error.

### The spectra

Each is the mean over directions and sites, broadened by a Gaussian of 0.7 eV and a Lorentzian of 0.4 eV. Energies are counted from where the reference's curve first reaches half its greatest height. Two crystals' maxima need not be the same features. So the reference's whole curve is moved, in steps of 0.01 eV up to 4 either way, and scaled, until it fits the other best by least squares, leaving out the last 4 eV. The misfit is the root mean square of what is left, as a share of the curve's own, and the shift is given only where that is under 15%. Transitions are kept up to 20 eV above the lowest empty level, or until bands run out, so an edge with weak low states ends soon after its main peak. A charged cell's images would raise a tightly bound final state by their energy and lower a free one by as much, so they aren't corrected for. The error bar is the largest of the difference between two crystals' image energies, the fit's own uncertainty, taken as half the range of shifts whose misfit is within a tenth of the best, and the spectra's step of 0.05 eV. Au's edge in KY6AgAuBr21 wasn't calculated. Br's curve in F2-2 rests only on Br7, Br12, Br15, Br16, Br17, Br21 and Br32 (of 42 sites). No edge came from Br4, which may differ. In F2-1 these sites' edges stand in for their element's other sites: Br2, Br4, Br7, Br9, Br14, Br18, Br31 and Br32 (of 42 sites); Y1, Y5, Y6, Y8, Y9 and Y12 (of 12 sites). In F2-2 these sites' edges stand in for their element's other sites: Y1, Y2, Y5, Y6, Y7, Y9 and Y10 (of 12 sites). A hole on Br closes or all but closes the gap in AgAuBr4, so its charge may spread there.

#### K

The cross-sections are in Mb per atom.

| Energy (eV) | KY6AgAuBr21 (F2) |
| --- | --- |
| -6.20 | 0 |
| -5.95 | 0.000152 |
| -5.70 | 0.000224 |
| -5.45 | 0.000331 |
| -5.20 | 0.000447 |
| -4.95 | 0.000564 |
| -4.70 | 0.000679 |
| -4.45 | 0.000811 |
| -4.20 | 0.000979 |
| -3.95 | 0.0012 |
| -3.70 | 0.00153 |
| -3.45 | 0.00209 |
| -3.20 | 0.00304 |
| -2.95 | 0.00438 |
| -2.70 | 0.00587 |
| -2.45 | 0.00744 |
| -2.20 | 0.00947 |
| -1.95 | 0.0122 |
| -1.70 | 0.0152 |
| -1.45 | 0.0183 |
| -1.20 | 0.0224 |
| -0.95 | 0.0289 |
| -0.70 | 0.0381 |
| -0.45 | 0.0508 |
| -0.20 | 0.0696 |
| +0.05 | 0.0937 |
| +0.30 | 0.115 |
| +0.55 | 0.122 |
| +0.80 | 0.113 |
| +1.05 | 0.0983 |
| +1.30 | 0.0867 |
| +1.55 | 0.0819 |
| +1.80 | 0.0817 |
| +2.05 | 0.0837 |
| +2.30 | 0.0868 |
| +2.55 | 0.0898 |
| +2.80 | 0.0906 |
| +3.05 | 0.0884 |
| +3.30 | 0.0845 |
| +3.55 | 0.081 |
| +3.80 | 0.0785 |
| +4.05 | 0.0757 |
| +4.30 | 0.0725 |
| +4.55 | 0.0697 |
| +4.80 | 0.0678 |
| +5.05 | 0.0662 |
| +5.30 | 0.0643 |
| +5.55 | 0.0626 |
| +5.80 | 0.0615 |
| +6.05 | 0.0607 |
| +6.30 | 0.0601 |
| +6.55 | 0.0599 |
| +6.80 | 0.0599 |
| +7.05 | 0.0589 |
| +7.30 | 0.0567 |
| +7.55 | 0.0542 |
| +7.80 | 0.0517 |
| +8.05 | 0.0494 |
| +8.30 | 0.0472 |
| +8.55 | 0.045 |
| +8.80 | 0.0429 |
| +9.05 | 0.0412 |
| +9.30 | 0.0401 |
| +9.55 | 0.04 |
| +9.80 | 0.0407 |
| +10.05 | 0.0423 |
| +10.30 | 0.0449 |
| +10.55 | 0.0479 |
| +10.80 | 0.0511 |
| +11.05 | 0.0542 |
| +11.30 | 0.057 |
| +11.55 | 0.0594 |
| +11.80 | 0.0614 |
| +12.05 | 0.0631 |
| +12.30 | 0.0643 |
| +12.55 | 0.0655 |
| +12.80 | 0.0667 |
| +13.05 | 0.068 |
| +13.30 | 0.0691 |
| +13.55 | 0.0701 |
| +13.80 | 0.0702 |
| +14.05 | 0.0692 |
| +14.30 | 0.0682 |
| +14.55 | 0.068 |
| +14.80 | 0.0682 |
| +15.05 | 0.0678 |
| +15.30 | 0.0669 |
| +15.55 | 0.0657 |
| +15.80 |  |
| +16.05 |  |
| +16.30 |  |
| +16.55 |  |

#### Br

The curves' zero, the half height of YBr3's, lies at 296.63 eV on the scale with the file's constant. The cross-sections are in Mb per atom.

| Energy (eV) | KY6AgAuBr21 (F2) | YBr3 | AgAuBr4 | AgBr |
| --- | --- | --- | --- | --- |
| -5.95 | 0.0000281 | 0 | 0.000165 | 0 |
| -5.70 | 0.0000376 | 0 | 0.000196 | 0 |
| -5.45 | 0.000048 | 0.0000336 | 0.000238 | 0 |
| -5.20 | 0.0000572 | 0.0000404 | 0.000302 | 0 |
| -4.95 | 0.0000689 | 0.0000481 | 0.000397 | 0.0000488 |
| -4.70 | 0.000085 | 0.0000599 | 0.000533 | 0.0000721 |
| -4.45 | 0.00011 | 0.0000739 | 0.000736 | 0.0000945 |
| -4.20 | 0.00014 | 0.000105 | 0.00108 | 0.000115 |
| -3.95 | 0.000168 | 0.000137 | 0.00177 | 0.000142 |
| -3.70 | 0.000197 | 0.00016 | 0.00344 | 0.000168 |
| -3.45 | 0.000229 | 0.000185 | 0.00731 | 0.000194 |
| -3.20 | 0.00027 | 0.000216 | 0.0137 | 0.000223 |
| -2.95 | 0.000323 | 0.000253 | 0.0189 | 0.00026 |
| -2.70 | 0.000392 | 0.000297 | 0.0179 | 0.000311 |
| -2.45 | 0.000485 | 0.000354 | 0.0123 | 0.000372 |
| -2.20 | 0.000623 | 0.000431 | 0.00715 | 0.000449 |
| -1.95 | 0.000849 | 0.000542 | 0.00419 | 0.000557 |
| -1.70 | 0.00128 | 0.000706 | 0.00259 | 0.000715 |
| -1.45 | 0.00219 | 0.000964 | 0.00172 | 0.000974 |
| -1.20 | 0.00397 | 0.00145 | 0.00134 | 0.00144 |
| -0.95 | 0.00658 | 0.00251 | 0.00125 | 0.00222 |
| -0.70 | 0.00938 | 0.00486 | 0.00136 | 0.00323 |
| -0.45 | 0.0117 | 0.0088 | 0.0017 | 0.00442 |
| -0.20 | 0.0132 | 0.0126 | 0.00248 | 0.00616 |
| +0.05 | 0.0135 | 0.0137 | 0.00428 | 0.00921 |
| +0.30 | 0.013 | 0.0121 | 0.00803 | 0.0144 |
| +0.55 | 0.0129 | 0.0108 | 0.0141 | 0.0211 |
| +0.80 | 0.0144 | 0.0116 | 0.0206 | 0.0269 |
| +1.05 | 0.0177 | 0.0147 | 0.0243 | 0.029 |
| +1.30 | 0.0212 | 0.0199 | 0.0232 | 0.0277 |
| +1.55 | 0.0225 | 0.025 | 0.0186 | 0.0251 |
| +1.80 | 0.02 | 0.0256 | 0.0138 | 0.0226 |
| +2.05 | 0.0159 | 0.0207 | 0.0107 | 0.0196 |
| +2.30 | 0.0128 | 0.0151 | 0.0096 | 0.0166 |
| +2.55 | 0.0117 | 0.0122 | 0.00948 | 0.0152 |
| +2.80 | 0.012 | 0.011 | 0.00904 | 0.0164 |
| +3.05 | 0.0127 | 0.0106 | 0.0082 | 0.019 |
| +3.30 | 0.0138 | 0.0114 | 0.00768 | 0.0214 |
| +3.55 | 0.0156 | 0.0141 | 0.00828 | 0.0235 |
| +3.80 | 0.018 | 0.018 | 0.0102 | 0.0263 |
| +4.05 | 0.0202 | 0.0214 | 0.0127 | 0.0295 |
| +4.30 | 0.0214 | 0.0228 | 0.0148 | 0.0331 |
| +4.55 | 0.0218 | 0.0226 | 0.0163 | 0.0378 |
| +4.80 | 0.022 | 0.0222 | 0.0176 | 0.0424 |
| +5.05 | 0.0223 | 0.022 | 0.019 | 0.0421 |
| +5.30 | 0.0229 | 0.0222 | 0.0205 | 0.0353 |
| +5.55 | 0.0239 | 0.0233 | 0.0216 | 0.0261 |
| +5.80 | 0.0251 | 0.0253 | 0.0224 | 0.0195 |
| +6.05 | 0.0258 | 0.0271 | 0.0233 | 0.0159 |
| +6.30 | 0.0256 | 0.0274 | 0.0245 | 0.0137 |
| +6.55 | 0.0245 | 0.0269 | 0.0254 | 0.0118 |
| +6.80 | 0.0229 | 0.0263 | 0.026 | 0.0101 |
| +7.05 | 0.0212 | 0.0254 | 0.0258 | 0.00871 |
| +7.30 | 0.0194 | 0.0238 | 0.0247 | 0.00778 |
| +7.55 | 0.0178 | 0.0217 | 0.0228 | 0.0076 |
| +7.80 | 0.0164 | 0.0192 | 0.0206 | 0.00802 |
| +8.05 | 0.0152 | 0.0168 | 0.0185 | 0.00875 |
| +8.30 | 0.0143 | 0.0145 | 0.0167 | 0.00991 |
| +8.55 | 0.0136 | 0.0126 | 0.0155 | 0.0113 |
| +8.80 | 0.013 | 0.0111 | 0.0148 | 0.012 |
| +9.05 | 0.0126 | 0.0101 | 0.0143 | 0.0113 |
| +9.30 | 0.0123 | 0.00957 | 0.014 | 0.00969 |
| +9.55 | 0.0121 | 0.00937 | 0.0137 | 0.00805 |
| +9.80 | 0.0121 | 0.00946 | 0.0136 | 0.00694 |
| +10.05 | 0.0123 | 0.0098 | 0.0137 | 0.00638 |
| +10.30 | 0.0126 | 0.0103 | 0.014 | 0.00633 |
| +10.55 | 0.0129 | 0.011 | 0.0144 | 0.0066 |
| +10.80 | 0.0132 | 0.0119 | 0.0149 | 0.00678 |
| +11.05 | 0.0134 | 0.0128 | 0.0155 | 0.00667 |
| +11.30 | 0.0137 | 0.0134 | 0.016 | 0.00634 |
| +11.55 | 0.014 | 0.0136 | 0.016 | 0.00596 |
| +11.80 | 0.0144 | 0.0134 | 0.0156 | 0.00603 |
| +12.05 | 0.0148 | 0.0128 | 0.0152 | 0.00722 |
| +12.30 | 0.0153 | 0.0125 | 0.015 | 0.01 |
| +12.55 | 0.0158 | 0.013 | 0.0151 | 0.0142 |
| +12.80 | 0.0162 | 0.0141 | 0.0153 | 0.0185 |
| +13.05 | 0.0165 | 0.0154 | 0.0157 | 0.0208 |
| +13.30 | 0.0169 | 0.0163 | 0.016 | 0.0205 |
| +13.55 | 0.0173 | 0.0173 | 0.0164 | 0.0198 |
| +13.80 | 0.0179 | 0.0183 | 0.0167 | 0.0199 |
| +14.05 | 0.0186 | 0.0195 | 0.0171 | 0.0208 |
| +14.30 | 0.0196 | 0.0206 | 0.0175 | 0.022 |
| +14.55 | 0.0206 | 0.0215 | 0.0178 | 0.0228 |
| +14.80 | 0.0213 | 0.0222 | 0.018 | 0.0223 |
| +15.05 | 0.0216 | 0.023 | 0.0181 | 0.0209 |
| +15.30 | 0.0219 | 0.0242 | 0.0181 | 0.0198 |
| +15.55 | 0.0224 | 0.0253 | 0.0184 | 0.0199 |
| +15.80 | 0.0229 | 0.0259 | 0.0191 | 0.0212 |
| +16.05 | 0.0232 | 0.0257 |  | 0.0234 |
| +16.30 | 0.0235 | 0.0252 |  | 0.026 |
| +16.55 | 0.0236 | 0.0247 |  | 0.0269 |
| +16.80 | 0.0234 | 0.0241 |  | 0.025 |
| +17.05 | 0.0229 | 0.0234 |  | 0.0214 |
| +17.30 | 0.0223 | 0.0227 |  |  |
| +17.55 | 0.0216 | 0.0219 |  |  |
| +17.80 | 0.021 | 0.021 |  |  |
| +18.05 |  | 0.0199 |  |  |
| +18.30 |  | 0.0191 |  |  |
| +18.55 |  | 0.0185 |  |  |

#### Y

The curves' zero, the half height of YBr3's, lies at 252.20 eV on the scale with the file's constant. The cross-sections are in Mb per atom.

| Energy (eV) | KY6AgAuBr21 (F2) | YBr3 |
| --- | --- | --- |
| -8.90 | 0 | 0 |
| -8.65 | 0 | 0 |
| -8.40 | 0 | 0 |
| -8.15 | 0 | 0 |
| -7.90 | 0 | 0 |
| -7.65 | 0 | 0 |
| -7.40 | 0 | 0 |
| -7.15 | 0 | 0 |
| -6.90 | 0 | 0 |
| -6.65 | 0.0000235 | 0 |
| -6.40 | 0.0000416 | 0 |
| -6.15 | 0.0000766 | 0.0000299 |
| -5.90 | 0.000124 | 0.0000516 |
| -5.65 | 0.000153 | 0.0000726 |
| -5.40 | 0.000146 | 0.000083 |
| -5.15 | 0.000128 | 0.0000791 |
| -4.90 | 0.000135 | 0.0000767 |
| -4.65 | 0.00018 | 0.0000857 |
| -4.40 | 0.000246 | 0.000101 |
| -4.15 | 0.000292 | 0.000121 |
| -3.90 | 0.000296 | 0.000144 |
| -3.65 | 0.000297 | 0.000177 |
| -3.40 | 0.000339 | 0.000231 |
| -3.15 | 0.00042 | 0.000306 |
| -2.90 | 0.000515 | 0.00039 |
| -2.65 | 0.000608 | 0.000465 |
| -2.40 | 0.000708 | 0.000535 |
| -2.15 | 0.000855 | 0.000636 |
| -1.90 | 0.00112 | 0.000823 |
| -1.65 | 0.00159 | 0.00119 |
| -1.40 | 0.00231 | 0.0018 |
| -1.15 | 0.00318 | 0.00252 |
| -0.90 | 0.00413 | 0.00315 |
| -0.65 | 0.00536 | 0.00386 |
| -0.40 | 0.00733 | 0.00542 |
| -0.15 | 0.0103 | 0.00873 |
| +0.10 | 0.0136 | 0.0136 |
| +0.35 | 0.0161 | 0.0177 |
| +0.60 | 0.017 | 0.0186 |
| +0.85 | 0.0167 | 0.017 |
| +1.10 | 0.016 | 0.0154 |
| +1.35 | 0.0156 | 0.0145 |
| +1.60 | 0.0156 | 0.0139 |
| +1.85 | 0.0162 | 0.0135 |
| +2.10 | 0.0172 | 0.0144 |
| +2.35 | 0.0182 | 0.0169 |
| +2.60 | 0.0186 | 0.0197 |
| +2.85 | 0.0183 | 0.0216 |
| +3.10 | 0.0176 | 0.022 |
| +3.35 | 0.0168 | 0.0213 |
| +3.60 | 0.016 | 0.02 |
| +3.85 | 0.0153 | 0.0183 |
| +4.10 | 0.0148 | 0.0161 |
| +4.35 | 0.0144 | 0.014 |
| +4.60 | 0.0139 | 0.0121 |
| +4.85 | 0.0133 | 0.0105 |
| +5.10 | 0.0124 | 0.00905 |
| +5.35 | 0.0113 | 0.00793 |
| +5.60 | 0.0104 | 0.00729 |
| +5.85 | 0.00968 | 0.00713 |
| +6.10 | 0.00933 | 0.00733 |
| +6.35 | 0.00927 | 0.00768 |
| +6.60 | 0.00938 | 0.00814 |
| +6.85 | 0.00956 | 0.00896 |
| +7.10 | 0.00977 | 0.0102 |
| +7.35 | 0.00998 | 0.0115 |
| +7.60 | 0.0101 | 0.0123 |
| +7.85 | 0.0101 | 0.0127 |
| +8.10 | 0.00988 | 0.0127 |
| +8.35 | 0.00963 | 0.0122 |
| +8.60 | 0.00942 | 0.0113 |
| +8.85 | 0.00926 | 0.0105 |
| +9.10 | 0.00906 | 0.0101 |
| +9.35 | 0.00877 | 0.00971 |
| +9.60 | 0.00841 | 0.00913 |
| +9.85 | 0.00811 | 0.00843 |
| +10.10 | 0.00797 | 0.0079 |
| +10.35 | 0.00798 | 0.00764 |
| +10.60 | 0.0081 | 0.00758 |
| +10.85 | 0.00827 | 0.00757 |
| +11.10 | 0.00848 | 0.00763 |
| +11.35 | 0.00874 | 0.00795 |
| +11.60 | 0.00907 | 0.00856 |
| +11.85 | 0.00945 | 0.00921 |
| +12.10 | 0.00979 | 0.00951 |
| +12.35 | 0.00996 | 0.00936 |
| +12.60 | 0.00991 | 0.00899 |
| +12.85 | 0.00971 | 0.00858 |
| +13.10 |  | 0.00822 |
| +13.35 |  |  |

#### Ag

The curves' zero, the half height of AgAuBr4's, lies at 18.52 eV on the scale with the file's constant. The cross-sections are in Mb per atom.

| Energy (eV) | KY6AgAuBr21 (F2) | AgAuBr4 | AgBr |
| --- | --- | --- | --- |
| -8.15 | 0 | 0 | 0 |
| -7.90 | 0 | 0 | 0 |
| -7.65 | 0 | 0 | 0 |
| -7.40 | 0 | 0 | 0 |
| -7.15 | 0 | 0 | 0 |
| -6.90 | 0 | 0 | 0 |
| -6.65 | 0 | 0 | 0 |
| -6.40 | 0 | 0 | 0.0000259 |
| -6.15 | 0.0000327 | 0 | 0.0000326 |
| -5.90 | 0.0000483 | 0.0000365 | 0.0000394 |
| -5.65 | 0.0000696 | 0.0000633 | 0.0000475 |
| -5.40 | 0.0000964 | 0.000126 | 0.0000582 |
| -5.15 | 0.000123 | 0.000199 | 0.0000765 |
| -4.90 | 0.000151 | 0.000273 | 0.0000961 |
| -4.65 | 0.000184 | 0.000295 | 0.000119 |
| -4.40 | 0.000232 | 0.000268 | 0.000146 |
| -4.15 | 0.000317 | 0.000238 | 0.00018 |
| -3.90 | 0.000484 | 0.000232 | 0.000223 |
| -3.65 | 0.000764 | 0.000247 | 0.000286 |
| -3.40 | 0.00104 | 0.000278 | 0.000383 |
| -3.15 | 0.00113 | 0.000321 | 0.00052 |
| -2.90 | 0.00106 | 0.000377 | 0.000697 |
| -2.65 | 0.00112 | 0.000449 | 0.000945 |
| -2.40 | 0.00145 | 0.000548 | 0.00134 |
| -2.15 | 0.00199 | 0.000699 | 0.00197 |
| -1.90 | 0.00259 | 0.000945 | 0.0029 |
| -1.65 | 0.00322 | 0.00137 | 0.00409 |
| -1.40 | 0.00401 | 0.00206 | 0.00547 |
| -1.15 | 0.00525 | 0.00297 | 0.00702 |
| -0.90 | 0.00741 | 0.00408 | 0.00845 |
| -0.65 | 0.0109 | 0.00579 | 0.00925 |
| -0.40 | 0.0156 | 0.00883 | 0.00926 |
| -0.15 | 0.0204 | 0.0133 | 0.00921 |
| +0.10 | 0.024 | 0.0187 | 0.0101 |
| +0.35 | 0.0254 | 0.0243 | 0.0125 |
| +0.60 | 0.0238 | 0.0291 | 0.0154 |
| +0.85 | 0.0203 | 0.0317 | 0.0176 |
| +1.10 | 0.017 | 0.0304 | 0.0185 |
| +1.35 | 0.015 | 0.0251 | 0.0188 |
| +1.60 | 0.0141 | 0.0195 | 0.0191 |
| +1.85 | 0.0134 | 0.0164 | 0.0196 |
| +2.10 | 0.0129 | 0.0149 | 0.0206 |
| +2.35 | 0.0123 | 0.0139 | 0.0223 |
| +2.60 | 0.0119 | 0.0132 | 0.0229 |
| +2.85 | 0.0117 | 0.0125 | 0.0209 |
| +3.10 | 0.0113 | 0.0117 | 0.0168 |
| +3.35 | 0.0108 | 0.0111 | 0.0132 |
| +3.60 | 0.0101 | 0.0107 | 0.0112 |
| +3.85 | 0.00937 | 0.0101 | 0.01 |
| +4.10 | 0.00883 | 0.00929 | 0.00902 |
| +4.35 | 0.0084 | 0.00851 | 0.00799 |
| +4.60 | 0.00809 | 0.00787 | 0.00697 |
| +4.85 | 0.00791 | 0.00738 | 0.00613 |
| +5.10 | 0.00784 | 0.00699 | 0.00577 |
| +5.35 | 0.00784 | 0.00669 | 0.0059 |
| +5.60 | 0.00787 | 0.00652 | 0.0063 |
| +5.85 | 0.00785 | 0.00654 | 0.00701 |
| +6.10 | 0.00777 | 0.00669 | 0.0082 |
| +6.35 | 0.00767 | 0.00687 | 0.00954 |
| +6.60 | 0.00765 | 0.00704 | 0.0103 |
| +6.85 | 0.00782 | 0.00729 | 0.0101 |
| +7.10 | 0.00823 | 0.00756 | 0.00944 |
| +7.35 | 0.00876 | 0.00784 | 0.00875 |
| +7.60 | 0.00922 | 0.00808 | 0.00818 |
| +7.85 | 0.00945 | 0.00827 | 0.00799 |
| +8.10 | 0.00944 | 0.00856 | 0.00821 |
| +8.35 | 0.00931 | 0.00903 | 0.00833 |
| +8.60 | 0.00916 | 0.00935 | 0.00802 |
| +8.85 | 0.00899 | 0.00922 | 0.0076 |
| +9.10 | 0.00874 | 0.00864 | 0.00736 |
| +9.35 | 0.00841 | 0.00789 | 0.00735 |
| +9.60 | 0.00806 | 0.00731 | 0.00764 |
| +9.85 | 0.00774 | 0.00708 | 0.00827 |
| +10.10 | 0.00751 | 0.00721 | 0.00887 |
| +10.35 | 0.00745 | 0.00746 | 0.00898 |
| +10.60 | 0.00754 | 0.00756 | 0.00863 |
| +10.85 | 0.00776 | 0.00743 | 0.00823 |
| +11.10 | 0.00807 | 0.00725 | 0.00798 |
| +11.35 | 0.00841 | 0.00719 | 0.00766 |
| +11.60 | 0.00869 | 0.00723 | 0.00709 |
| +11.85 | 0.00884 | 0.00735 | 0.00651 |
| +12.10 | 0.00885 | 0.00751 | 0.00619 |
| +12.35 | 0.00876 | 0.00764 | 0.00605 |
| +12.60 | 0.00865 | 0.00777 | 0.00577 |
| +12.85 | 0.00858 | 0.00798 | 0.00528 |
| +13.10 | 0.0086 | 0.00819 | 0.00487 |
| +13.35 | 0.00864 | 0.00831 | 0.0047 |
| +13.60 | 0.00863 | 0.00837 | 0.00487 |
| +13.85 | 0.00856 |  | 0.00556 |
| +14.10 | 0.00846 |  | 0.00684 |
| +14.35 | 0.00832 |  | 0.00834 |
| +14.60 | 0.00815 |  | 0.00945 |
| +14.85 | 0.00801 |  |  |
| +15.10 | 0.00795 |  |  |
| +15.35 | 0.00795 |  |  |

| Element | Phase | Fitted shift (eV) | The fit's uncertainty (eV) | Difference of image energies (eV) |
| --- | --- | --- | --- | --- |
| K | KY6AgAuBr21 (F2) | -0.21 | 0.15 | 0.05 |
| Br | KY6AgAuBr21 (F2) | -0.23 | 0.11 | 0.13 |
| Ag | KY6AgAuBr21 (F2) | -0.48 | 0.10 | 0.19 |

| Element | Phase | Reference | Up to five most prominent maxima, in eV (height in Mb) | Misfit to the reference (%) | Shift that aligns them (eV) |
| --- | --- | --- | --- | --- | --- |
| Br | KY6AgAuBr21 (F2) | YBr3 | +1.5 (0.0225), +6.1 (0.0259), +16.5 (0.0236) | 9.8 | -0.23 ± 0.13 |
| Br | YBr3 | YBr3 | +0.0 (0.0137), +1.7 (0.0261), +6.2 (0.0274), +11.5 (0.0136), +15.8 (0.0259) | the reference |  |
| Br | AgAuBr4 | YBr3 | -2.9 (0.0193), +1.1 (0.0245), +6.9 (0.026), +11.4 (0.016) | 35.9 | shapes differ |
| Br | AgBr | YBr3 | +1.1 (0.029), +4.9 (0.0431), +8.8 (0.012), +14.6 (0.0228), +16.5 (0.0269) | 37.7 | shapes differ |
| Y | KY6AgAuBr21 (F2) | YBr3 | +0.6 (0.017), +2.6 (0.0186), +7.7 (0.0101) | 16.2 | shapes differ |
| Y | YBr3 | YBr3 | +0.5 (0.0187), +3.0 (0.022), +8.0 (0.0127), +12.1 (0.00951) | the reference |  |
| Ag | KY6AgAuBr21 (F2) | AgAuBr4 | +0.4 (0.0254), +7.9 (0.00947), +12.0 (0.00886) | 13.3 | -0.48 ± 0.19 |
| Ag | AgAuBr4 | AgAuBr4 | +0.9 (0.0319), +8.6 (0.00937) | the reference |  |
| Ag | AgBr | AgAuBr4 | +2.5 (0.023), +6.6 (0.0103), +10.2 (0.009) | 34.3 | shapes differ |

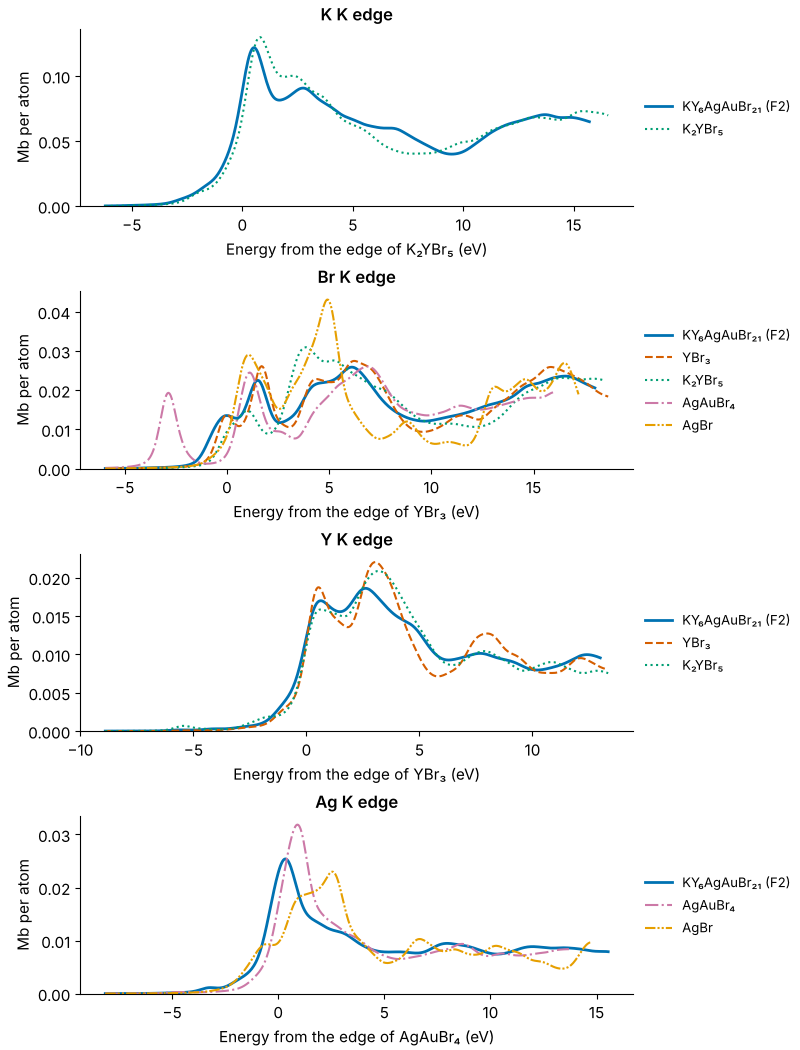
The K edges of a powder of KY6AgAuBr21 (F2) and of its competing phases, with a whole core hole, in r²SCAN. Lines are broadened by a Gaussian of 0.7 eV and a Lorentzian of 0.4 eV. The hole's lifetime isn't included, and would blur a heavy element's edge much more.

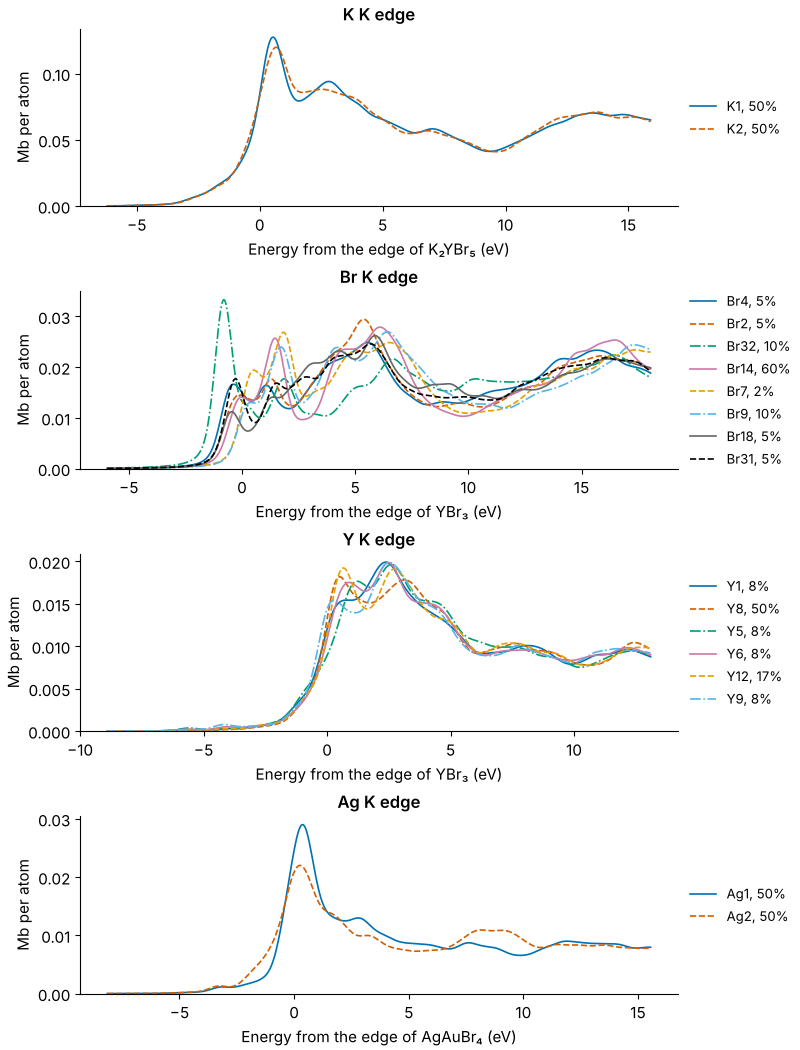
The K edges of single sites of KY6AgAuBr21 (F2-1), each with the share of the element's atoms that it stands for.

### Wall times

Each is the whole time from the start to the converged result. Like runs can differ several times over from one machine to another.

```
VASP, r²SCAN, ground state, a hole in K1's 1s and its K edge, KY6AgAuBr21 (F2-1), 60 atoms, 450 eV, 2×2×1 k-points, then 1380 bands on 3×2×2: 33.7 min on 60 virtual CPU cores (AMD EPYC)
VASP, r²SCAN, ground state, a hole in K2's 1s and its K edge, KY6AgAuBr21 (F2-1), 60 atoms, 450 eV, 2×2×1 k-points, then 1380 bands on 3×2×2: 13.6 min on 60 virtual CPU cores (AMD EPYC)
VASP, r²SCAN, ground state, a hole in Br2's 1s and its K edge, KY6AgAuBr21 (F2-1), 60 atoms, 450 eV, 2×2×1 k-points, then 1380 bands on 3×2×2: 17.8 min on 60 virtual CPU cores (AMD EPYC)
VASP, r²SCAN, ground state, a hole in Br4's 1s and its K edge, KY6AgAuBr21 (F2-1), 60 atoms, 450 eV, 2×2×1 k-points, then 1380 bands on 3×2×2: 32.9 min on 60 virtual CPU cores (AMD EPYC)
VASP, r²SCAN, ground state, a hole in Br7's 1s and its K edge, KY6AgAuBr21 (F2-1), 60 atoms, 450 eV, 2×2×1 k-points, then 1380 bands on 3×2×2: 30.8 min on 60 virtual CPU cores (AMD EPYC)
VASP, r²SCAN, ground state, a hole in Br9's 1s and its K edge, KY6AgAuBr21 (F2-1), 60 atoms, 450 eV, 2×2×1 k-points, then 1380 bands on 3×2×2: 16.2 min on 60 virtual CPU cores (Intel(R) Xeon(R) Processor)
VASP, r²SCAN, ground state, a hole in Br14's 1s and its K edge, KY6AgAuBr21 (F2-1), 60 atoms, 450 eV, 2×2×1 k-points, then 1380 bands on 3×2×2: 58.1 min on 60 virtual CPU cores (AMD EPYC)
VASP, r²SCAN, ground state, a hole in Br18's 1s and its K edge, KY6AgAuBr21 (F2-1), 60 atoms, 450 eV, 2×2×1 k-points, then 1380 bands on 3×2×2: 18.1 min on 60 virtual CPU cores (AMD EPYC)
VASP, r²SCAN, ground state, a hole in Br31's 1s and its K edge, KY6AgAuBr21 (F2-1), 60 atoms, 450 eV, 2×2×1 k-points, then 1380 bands on 3×2×2: 33.4 min on 60 virtual CPU cores (AMD EPYC)
VASP, r²SCAN, ground state, a hole in Br32's 1s and its K edge, KY6AgAuBr21 (F2-1), 60 atoms, 450 eV, 2×2×1 k-points, then 1380 bands on 3×2×2: 19.2 min on 60 virtual CPU cores (Intel(R) Xeon(R) Processor)
VASP, r²SCAN, ground state, a hole in Y1's 1s and its K edge, KY6AgAuBr21 (F2-1), 60 atoms, 450 eV, 2×2×1 k-points, then 1380 bands on 3×2×2: 23.4 min on 60 virtual CPU cores (AMD EPYC)
VASP, r²SCAN, ground state, a hole in Y5's 1s and its K edge, KY6AgAuBr21 (F2-1), 60 atoms, 450 eV, 2×2×1 k-points, then 1380 bands on 3×2×2: 15.1 min on 60 virtual CPU cores (AMD EPYC)
VASP, r²SCAN, ground state, a hole in Y6's 1s and its K edge, KY6AgAuBr21 (F2-1), 60 atoms, 450 eV, 2×2×1 k-points, then 1380 bands on 3×2×2: 21.6 min on 60 virtual CPU cores (AMD EPYC)
VASP, r²SCAN, ground state, a hole in Y8's 1s and its K edge, KY6AgAuBr21 (F2-1), 60 atoms, 450 eV, 2×2×1 k-points, then 1380 bands on 3×2×2: 14.1 min on 60 virtual CPU cores (AMD EPYC)
VASP, r²SCAN, ground state, a hole in Y9's 1s and its K edge, KY6AgAuBr21 (F2-1), 60 atoms, 450 eV, 2×2×1 k-points, then 1380 bands on 3×2×2: 35.2 min on 60 virtual CPU cores (AMD EPYC)
VASP, r²SCAN, ground state, a hole in Y12's 1s and its K edge, KY6AgAuBr21 (F2-1), 60 atoms, 450 eV, 2×2×1 k-points, then 1380 bands on 3×2×2: 24.0 min on 60 virtual CPU cores (AMD EPYC)
VASP, r²SCAN, ground state, a hole in Ag1's 1s and its K edge, KY6AgAuBr21 (F2-1), 60 atoms, 450 eV, 2×2×1 k-points, then 1380 bands on 3×2×2: 35.1 min on 60 virtual CPU cores (AMD EPYC)
VASP, r²SCAN, ground state, a hole in Ag2's 1s and its K edge, KY6AgAuBr21 (F2-1), 60 atoms, 450 eV, 2×2×1 k-points, then 1380 bands on 3×2×2: 13.7 min on 60 virtual CPU cores (AMD EPYC)
VASP, r²SCAN, ground state, a hole in K1's 1s and its K edge, KY6AgAuBr21 (F2-2), 60 atoms, 450 eV, 2×2×1 k-points, then 1380 bands on 3×2×2: 12.8 min on 60 virtual CPU cores (AMD EPYC)
VASP, r²SCAN, ground state, a hole in K2's 1s and its K edge, KY6AgAuBr21 (F2-2), 60 atoms, 450 eV, 2×2×1 k-points, then 1380 bands on 3×2×2: 15.5 min on 60 virtual CPU cores (AMD EPYC)
VASP, r²SCAN, ground state, a hole in Br4's 1s and its K edge (the edge failed), KY6AgAuBr21 (F2-2), 60 atoms, 450 eV, 2×2×1 k-points: 235.3 min on 60 virtual CPU cores (AMD EPYC)
VASP, r²SCAN, ground state, a hole in Br7's 1s and its K edge, KY6AgAuBr21 (F2-2), 60 atoms, 450 eV, 2×2×1 k-points, then 1380 bands on 3×2×2: 19.6 min on 60 virtual CPU cores (AMD EPYC)
VASP, r²SCAN, ground state, a hole in Br12's 1s and its K edge, KY6AgAuBr21 (F2-2), 60 atoms, 450 eV, 2×2×1 k-points, then 1380 bands on 3×2×2: 11.8 min on 60 virtual CPU cores (AMD EPYC)
VASP, r²SCAN, ground state, a hole in Br15's 1s and its K edge, KY6AgAuBr21 (F2-2), 60 atoms, 450 eV, 2×2×1 k-points, then 1380 bands on 3×2×2: 17.2 min on 60 virtual CPU cores (Intel(R) Xeon(R) Processor)
VASP, r²SCAN, ground state, a hole in Br16's 1s and its K edge, KY6AgAuBr21 (F2-2), 60 atoms, 450 eV, 2×2×1 k-points, then 1380 bands on 3×2×2: 26.1 min on 60 virtual CPU cores (Intel(R) Xeon(R) Processor)
VASP, r²SCAN, ground state, a hole in Br17's 1s and its K edge, KY6AgAuBr21 (F2-2), 60 atoms, 450 eV, 2×2×1 k-points, then 1380 bands on 3×2×2: 22.1 min on 60 virtual CPU cores (AMD EPYC)
VASP, r²SCAN, ground state, a hole in Br21's 1s and its K edge, KY6AgAuBr21 (F2-2), 60 atoms, 450 eV, 2×2×1 k-points, then 1380 bands on 3×2×2: 17.9 min on 60 virtual CPU cores (AMD EPYC)
VASP, r²SCAN, ground state, a hole in Br32's 1s and its K edge, KY6AgAuBr21 (F2-2), 60 atoms, 450 eV, 2×2×1 k-points, then 1380 bands on 3×2×2: 18.9 min on 60 virtual CPU cores (AMD EPYC)
VASP, r²SCAN, ground state, a hole in Y1's 1s and its K edge, KY6AgAuBr21 (F2-2), 60 atoms, 450 eV, 2×2×1 k-points, then 1380 bands on 3×2×2: 15.7 min on 60 virtual CPU cores (AMD EPYC)
VASP, r²SCAN, ground state, a hole in Y2's 1s and its K edge, KY6AgAuBr21 (F2-2), 60 atoms, 450 eV, 2×2×1 k-points, then 1380 bands on 3×2×2: 15.1 min on 60 virtual CPU cores (AMD EPYC)
VASP, r²SCAN, ground state, a hole in Y5's 1s and its K edge, KY6AgAuBr21 (F2-2), 60 atoms, 450 eV, 2×2×1 k-points, then 1380 bands on 3×2×2: 25.7 min on 60 virtual CPU cores (AMD EPYC)
VASP, r²SCAN, ground state, a hole in Y6's 1s and its K edge, KY6AgAuBr21 (F2-2), 60 atoms, 450 eV, 2×2×1 k-points, then 1380 bands on 3×2×2: 16.5 min on 60 virtual CPU cores (AMD EPYC)
VASP, r²SCAN, ground state, a hole in Y7's 1s and its K edge, KY6AgAuBr21 (F2-2), 60 atoms, 450 eV, 2×2×1 k-points, then 1380 bands on 3×2×2: 21.0 min on 60 virtual CPU cores (AMD EPYC)
VASP, r²SCAN, ground state, a hole in Y9's 1s and its K edge, KY6AgAuBr21 (F2-2), 60 atoms, 450 eV, 2×2×1 k-points, then 1380 bands on 3×2×2: 21.3 min on 60 virtual CPU cores (AMD EPYC)
VASP, r²SCAN, ground state, a hole in Y10's 1s and its K edge, KY6AgAuBr21 (F2-2), 60 atoms, 450 eV, 2×2×1 k-points, then 1380 bands on 3×2×2: 14.3 min on 60 virtual CPU cores (AMD EPYC)
VASP, r²SCAN, ground state, a hole in Ag1's 1s and its K edge, KY6AgAuBr21 (F2-2), 60 atoms, 450 eV, 2×2×1 k-points, then 1380 bands on 3×2×2: 17.1 min on 60 virtual CPU cores (AMD EPYC)
VASP, r²SCAN, ground state, a hole in Ag2's 1s and its K edge, KY6AgAuBr21 (F2-2), 60 atoms, 450 eV, 2×2×1 k-points, then 1380 bands on 3×2×2: 22.6 min on 60 virtual CPU cores (AMD EPYC)
VASP, r²SCAN, ground state, a hole in Br1's 1s and its K edge, YBr3, 32 atoms, 450 eV, 2×2×2 k-points, then 752 bands on 3×3×3: 28.8 min on 16 virtual CPU cores (AMD EPYC)
VASP, r²SCAN, ground state, a hole in Y1's 1s and its K edge, YBr3, 32 atoms, 450 eV, 2×2×2 k-points, then 752 bands on 3×3×3: 30.7 min on 16 virtual CPU cores (AMD EPYC)
VASP, r²SCAN, ground state, a hole in Br1's 1s and its K edge, AgAuBr4, 60 atoms, 450 eV, 2×2×2 k-points, then 1200 bands on 3×3×2: 14.0 min on 60 virtual CPU cores (AMD EPYC)
VASP, r²SCAN, ground state, a hole in Br2's 1s and its K edge, AgAuBr4, 60 atoms, 450 eV, 2×2×2 k-points, then 1200 bands on 3×3×2: 16.7 min on 60 virtual CPU cores (AMD EPYC)
VASP, r²SCAN, ground state, a hole in Ag1's 1s and its K edge, AgAuBr4, 60 atoms, 450 eV, 2×2×2 k-points, then 1200 bands on 3×3×2: 20.1 min on 60 virtual CPU cores (Intel(R) Xeon(R) Processor)
VASP, r²SCAN, ground state, a hole in Br1's 1s and its K edge, AgBr, 26 atoms, 450 eV, 3×3×3 k-points, then 464 bands on 3×3×3: 9.3 min on 16 virtual CPU cores (AMD EPYC)
VASP, r²SCAN, ground state, a hole in Ag1's 1s and its K edge, AgBr, 26 atoms, 450 eV, 3×3×3 k-points, then 480 bands on 3×3×3: 8.2 min on 16 virtual CPU cores (AMD EPYC)
VASP, r²SCAN, ground state, a hole in Au1's 1s and its K edge (the edge failed), Au, 27 atoms, 450 eV, 5×5×5 k-points: 182.2 min on 16 virtual CPU cores (AMD EPYC)
```

